# Simulated properties of NiH2BrN, polymorph S53 (part 1 of 2)

The nominal charges in NiH2BrN are Ni +2, H +1, Br -1 and N -3. A structure search gave the polymorphs and their orderings their names. “The learned potential” is the interatomic potential of that search. PET-MAD and PET-OMat are open learned potentials, and are named wherever they're used. Our DFT code, like VASP, is a plane-wave DFT code. These logs supplement a report on the compound, whose other calculations supply the inputs that aren't derived here.

S53, an ordered state, as relaxed in r²SCAN+rVV10 with no U, in fractional coordinates:
I4/mmm; a 8.109, b 8.109, c 7.521, α 90.0, β 90.0, γ 90.0
Ni 8j 0.000 0.264 0.500
H 16m 0.206 0.206 0.894
Br 4d 0.500 0.000 0.250
Br 4e 0.000 0.000 0.737
N 8h 0.761 0.239 0.500
Ni has 6 Br/N at 1.95–2.78 Å; H has 1 N at 1.02 Å.
By those neighbours, the Ni polyhedra share corners, edges and faces with one another and form a three-dimensional network; the H polyhedra share corners with one another and form isolated groups. All the bonds between cations and anions together form a three-dimensional network.

A calculation below may use another cell or other axes, or relax the structure again.

## Magnetism of NiH2BrN, polymorph S53

The report has this polymorph's magnetic study, which fixed its Hubbard U as follows.

Our DFT code, linear response in r²SCAN+U, polymorph S53, in a first state, with U in = Ni 4.0 eV, cell repeated 1×1×1
Crystal: 20 atoms, lattice volume = 247.251 Å³
Ni (atom 12 and its equivalents): n₀ = 8.2602, χ₀ = -0.0868 eV⁻¹, χ = -0.0631 eV⁻¹, U = 4.316 eV

Our DFT code, linear response in r²SCAN+U, polymorph S53, in the lowest state of that study, with U in = Ni 4.32 eV, cell repeated 1×1×1
Crystal: 20 atoms, lattice volume = 247.251 Å³
Ni (atom 12 and its equivalents): n₀ = 8.2527, χ₀ = -0.0834 eV⁻¹, χ = -0.0614 eV⁻¹, U = 4.288 eV

U by element, polymorph S53. The U used comes from the state before the last search, as the mean over that element's sites, and the last column is how far it moves when recalculated in that search's lowest state
element  U used (eV)  from             change (eV)
Ni       4.32         linear response  -0.03

## The Hubbard U of NiH2BrN, polymorph S53

Semilocal functionals spread the electrons of a partly filled d or f shell too far, because each electron partly repels itself. DFT+U adds a penalty on fractional occupations of that shell, and its strength U has to come from somewhere. Here it is calculated in two ways, in VASP 6.6.1 with r²SCAN.

The structure is polymorph S53. These are its lattice vectors in Å, and its atoms with their fractional coordinates:

```
  -4.0544    4.0544    3.7603
   4.0544   -4.0544    3.7603
   4.0544    4.0544   -3.7603
1 H 0.0995 0.0995 0.4116
2 H 0.3121 0.3121 0.4116
3 H 0.3121 0.9005 0.0000
4 H 0.6879 0.6879 0.5884
5 H 0.9005 0.3121 0.0000
6 H 0.9005 0.9005 0.5884
7 H 0.6879 0.0995 0.0000
8 H 0.0995 0.6879 0.0000
9 N 0.7392 0.2608 0.0000
10 N 0.2608 0.2608 0.5216
11 N 0.2608 0.7392 0.0000
12 N 0.7392 0.7392 0.4784
13 Ni 0.7638 0.5000 0.2638
14 Ni 0.2362 0.5000 0.7362
15 Ni 0.5000 0.7638 0.2638
16 Ni 0.5000 0.2362 0.7362
17 Br 0.2500 0.7500 0.5000
18 Br 0.7365 0.7365 0.0000
19 Br 0.7500 0.2500 0.5000
20 Br 0.2635 0.2635 0.0000
```

### The U that matches a hybrid functional

A hybrid functional removes part of the same self-interaction error as a U does, with no parameter for each element. So one way to fix U is to ask at which value r²SCAN+U leaves the same moment on the open shell as HSE06 does. That moment measures how far the shell's electrons are shared with its neighbours. All these runs have the cell of 20 atoms, a 3×3×2 k-mesh and a cutoff of 500 eV, so that they can be compared directly. The U has Dudarev's form, in which it stands for U − J. Every run starts from the orbitals at U = 4 eV, directly or through its neighbours in U, and is restarted if it doesn't settle, sometimes from free atoms. The inputs shown are excerpts, and the cycles shown are the last start's last. HSE06 has PRECFOCK = Fast. In the tables of moments, ion 13 is Ni, ion 14 is Ni, ion 15 is Ni, ion 16 is Ni.

#### r²SCAN+U at U = 0 eV

```
DAV:   7    -0.176082989118E+03   -0.13217E-03   -0.76260E-04  5070   0.118E+00    0.798E-02
DAV:   8    -0.176082975153E+03    0.13964E-04   -0.10596E-04  3390   0.330E-01
   1 F= -.17608298E+03 E0= -.17608298E+03  d E =-.105020E-53  mag=     8.0000

 magnetization (x)
# of ion       s       p       d       f       tot
   13        0.038   0.003   1.558  -0.000   1.599
   14        0.038   0.003   1.558  -0.000   1.599
   15        0.038   0.003   1.558  -0.000   1.599
   16        0.038   0.003   1.558  -0.000   1.599
```

| Spin | Highest filled level (eV) | Lowest empty level (eV) |
| --- | --- | --- |
| 1 | 2.5181 | 6.1599 |
| 2 | 1.5153 | 3.1767 |

The gap is 3.1767 − (2.5181) = 0.6586 eV.

#### r²SCAN+U at U = 2 eV

```
DAV:   9    -0.172918209274E+03    0.21367E-04   -0.28008E-05  2325   0.182E-01    0.273E-02
DAV:  10    -0.172918196268E+03    0.13006E-04   -0.60618E-05  2670   0.200E-01
   1 F= -.17291820E+03 E0= -.17291820E+03  d E =-.135918E-14  mag=     8.0000

 magnetization (x)
# of ion       s       p       d       f       tot
   13        0.036   0.004   1.632  -0.000   1.673
   14        0.036   0.004   1.632  -0.000   1.673
   15        0.036   0.004   1.632  -0.000   1.673
   16        0.036   0.004   1.632  -0.000   1.673
```

| Spin | Highest filled level (eV) | Lowest empty level (eV) |
| --- | --- | --- |
| 1 | 2.3017 | 6.1308 |
| 2 | 1.1109 | 4.0547 |

The gap is 4.0547 − (2.3017) = 1.7530 eV.

#### r²SCAN+U at U = 4 eV

```
ENCUT = 500
LASPH = True
LMAXMIX = 6
EDIFF = 1.9999999999999998e-05
ISMEAR = 0
SIGMA = 0.03
ISPIN = 2
LDAU = True
LDAUTYPE = 2
LDAUL = -1 -1 2 -1
LDAUU = 0 0 4 0
LDAUJ = 0 0 0 0
METAGGA = R2SCAN
ISTART = 0
ICHARG = 2
```

```
DAV:  17    -0.170092561687E+03    0.41339E-04   -0.71506E-05  3315   0.211E-01    0.987E-03
DAV:  18    -0.170092552153E+03    0.95332E-05   -0.96150E-06  2010   0.788E-02
   1 F= -.17009255E+03 E0= -.17009255E+03  d E =-.510409E-31  mag=     8.0000

 magnetization (x)
# of ion       s       p       d       f       tot
   13        0.034   0.006   1.695  -0.000   1.734
   14        0.034   0.006   1.695  -0.000   1.734
   15        0.034   0.006   1.695  -0.000   1.734
   16        0.034   0.006   1.695  -0.000   1.734
```

| Spin | Highest filled level (eV) | Lowest empty level (eV) |
| --- | --- | --- |
| 1 | 2.1761 | 6.1098 |
| 2 | 1.0373 | 4.6963 |

The gap is 4.6963 − (2.1761) = 2.5202 eV.

#### r²SCAN+U at U = 6 eV

```
DAV:   9    -0.167551498230E+03   -0.55169E-04   -0.26640E-04  4620   0.265E-01    0.192E-02
DAV:  10    -0.167551491761E+03    0.64689E-05   -0.20725E-05  2670   0.903E-02
   1 F= -.16755149E+03 E0= -.16755149E+03  d E =-.116679E-15  mag=     8.0000

 magnetization (x)
# of ion       s       p       d       f       tot
   13        0.032   0.007   1.746  -0.000   1.785
   14        0.032   0.007   1.746  -0.000   1.785
   15        0.032   0.007   1.746  -0.000   1.785
   16        0.032   0.007   1.746  -0.000   1.785
```

| Spin | Highest filled level (eV) | Lowest empty level (eV) |
| --- | --- | --- |
| 1 | 2.0898 | 6.0942 |
| 2 | 1.0557 | 5.1073 |

The gap is 5.1073 − (2.0898) = 3.0175 eV.

#### r²SCAN+U at U = 8 eV

```
DAV:   9    -0.165249015362E+03    0.77119E-05   -0.12446E-03  4305   0.994E-01    0.224E-02
DAV:  10    -0.165249003145E+03    0.12216E-04   -0.12282E-04  3735   0.339E-01
   1 F= -.16524900E+03 E0= -.16524900E+03  d E =-.170239E-19  mag=     8.0000

 magnetization (x)
# of ion       s       p       d       f       tot
   13        0.031   0.008   1.786  -0.000   1.824
   14        0.031   0.008   1.786  -0.000   1.824
   15        0.031   0.008   1.786  -0.000   1.824
   16        0.031   0.008   1.786  -0.000   1.824
```

| Spin | Highest filled level (eV) | Lowest empty level (eV) |
| --- | --- | --- |
| 1 | 2.0271 | 6.0816 |
| 2 | 1.0984 | 5.3629 |

The gap is 5.3629 − (2.0271) = 3.3358 eV.

#### r²SCAN+U at U = 10 eV

```
DAV:   9    -0.163144570283E+03    0.78796E-05   -0.26817E-04  4365   0.362E-01    0.152E-02
DAV:  10    -0.163144562723E+03    0.75598E-05   -0.65648E-05  2940   0.316E-01
   1 F= -.16314456E+03 E0= -.16314456E+03  d E =-.768494E-50  mag=     8.0000

 magnetization (x)
# of ion       s       p       d       f       tot
   13        0.029   0.009   1.817   0.000   1.855
   14        0.029   0.009   1.817   0.000   1.855
   15        0.029   0.009   1.817   0.000   1.855
   16        0.029   0.009   1.817   0.000   1.855
```

| Spin | Highest filled level (eV) | Lowest empty level (eV) |
| --- | --- | --- |
| 1 | 1.9790 | 6.0718 |
| 2 | 1.1433 | 5.5452 |

The gap is 5.5452 − (1.9790) = 3.5662 eV.

#### HSE06

```
ENCUT = 500
LASPH = True
LMAXMIX = 6
EDIFF = 7.999999999999999e-05
ISMEAR = 0
SIGMA = 0.03
ISPIN = 2
GGA = PE
LHFCALC = True
HFSCREEN = 0.20787
PRECFOCK = Fast
ISTART = 1
ICHARG = 0
```

```
DAV:   6    -0.114240421743E+03    0.18128E-03   -0.21255E-03  4485   0.481E-01    0.176E-01
DAV:   7    -0.114240357535E+03    0.64209E-04   -0.37630E-04  3105   0.259E-01
   1 F= -.11424036E+03 E0= -.11424036E+03  d E =-.181629E-14  mag=     8.0000

 magnetization (x)
# of ion       s       p       d       f       tot
   13        0.033   0.002   1.639   0.000   1.675
   14        0.033   0.002   1.639   0.000   1.675
   15        0.033   0.002   1.639   0.000   1.675
   16        0.033   0.002   1.639   0.000   1.675
```

| Spin | Highest filled level (eV) | Lowest empty level (eV) |
| --- | --- | --- |
| 1 | 1.7131 | 6.3790 |
| 2 | 0.4997 | 4.4723 |

The gap is 4.4723 − (1.7131) = 2.7592 eV.

#### Matching

The gap matches HSE06's at U = 4 + 2 × (2.7592 − 2.5202) / (3.0175 − 2.5202) = 4.96 eV. Between those runs, 0.1 eV of gap is worth 0.40 eV of U.

The gap reaches half of HSE06's at U = 0 + 2 × (1.3796 − 0.6586) / (1.7530 − 0.6586) = 1.32 eV. No shell that gets a U is given a lower one, so that the crystal stays clearly an insulator, as it is in HSE06.

Ni's mean moment is 1.6390 μB in HSE06, and 1.6320 and 1.6950 at U = 2 and 4 eV. So U = 2 + 2 × (1.6390 − 1.6320) / (1.6950 − 1.6320) = 2.22 eV. Atom by atom the same working gives 2.22, 2.22, 2.22, 2.22, and those that match have a standard deviation of 0.00 eV. The moment changes by 0.0315 μB per eV there, so its last printed digit is worth 0.03 eV. In quadrature these give ± 0.03 eV, which is numerical only.

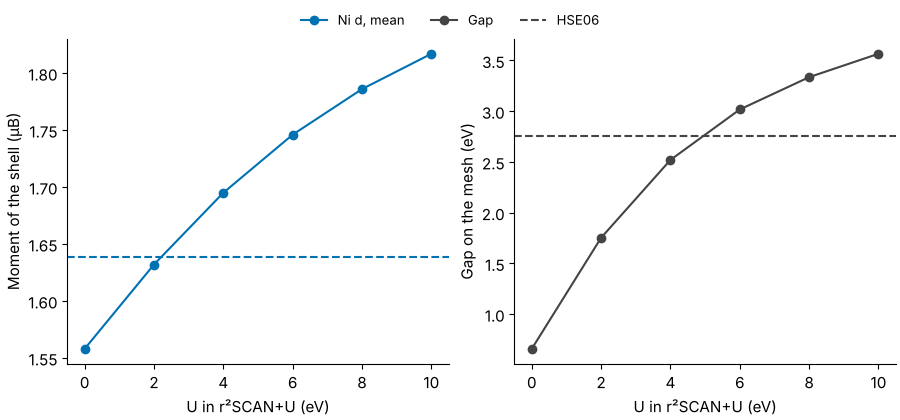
The open shell's moment (left) and the gap (right) in r²SCAN+U against U. The dashed lines are HSE06's values on the same cell and k-mesh.

### Linear response

The exact energy is straight between whole numbers of electrons, and a semilocal functional's is curved. DFT+U assumes that the same should hold for one shell. Linear response measures that curvature. The levels of one atom's shell are lowered by a small amount α, and the shell's electrons N are counted. With the density held the answer is χ₀ = dN/dα, which comes from the orbitals mixing anew, and in a metal also from their refilling. Once the density is self-consistent it is χ, which the electrons' repulsion has made smaller. Then U = 1/χ − 1/χ₀. In VASP the shift is LDAUTYPE = 3, whose LDAUU and LDAUJ lower the two spins' levels. It can't be joined with a U, so the state that answers is plain r²SCAN's. A meta-GGA's potential depends on the kinetic-energy density too, so that is held along with the density. The occupation matrices are held with them, which is why the bare count is read from the table of charges. Only the shifted atom's own answer is inverted, and not the matrix over all sites.

#### Ni (atom 13), in a cell of 20 atoms

The cell is the primitive one, which puts the shifted atom's nearest image 6.86 Å away, and the k-mesh is 3×3×3. The shifted atom is made a species of its own, so these outputs number the ions anew, with it as ion 1. Of the other Ni, ion 18 lies 3.83 Å from it, ion 19 lies 3.03 Å from it, ion 20 lies 3.03 Å from it.

The main lines of the ground state's input and its cycles, both from its last start if it needed several, the shell's occupation matrix for each spin, and the charges and moments:

```
ENCUT = 500
LASPH = True
LMAXMIX = 6
EDIFF = 4e-07
ISMEAR = 0
SIGMA = 0.03
ISPIN = 2
METAGGA = R2SCAN
LDAU = True
LDAUTYPE = 3
LDAUL = 2 -1 -1 -1 2
LDAUU = 0 0 0 0 0
LDAUJ = 0 0 0 0 0
ISTART = 0
ICHARG = 2
```

```
       N       E                     dE             d eps       ncg     rms          rms(c)
DAV:   1     0.246127989926E+04    0.24613E+04   -0.60811E+04  4548   0.288E+03
DAV:   2     0.233110428067E+03   -0.22282E+04   -0.20834E+04  4976   0.113E+03
DAV:   3    -0.173544949969E+03   -0.40666E+03   -0.37297E+03  5504   0.630E+02
DAV:   4    -0.229922880526E+03   -0.56378E+02   -0.53556E+02  5448   0.306E+02
DAV:   5    -0.235663991253E+03   -0.57411E+01   -0.54754E+01  5392   0.995E+01
DAV:   6    -0.236518605093E+03   -0.85461E+00   -0.81788E+00  5336   0.231E+01    0.486E+01
DAV:   7    -0.176903811024E+03    0.59615E+02   -0.21036E+02  4712   0.362E+02    0.224E+01
DAV:   8    -0.175668809460E+03    0.12350E+01   -0.17043E+01  4776   0.122E+02    0.117E+01
DAV:   9    -0.175913099406E+03   -0.24429E+00   -0.67669E+00  5168   0.444E+01    0.726E+00
DAV:  10    -0.176023208363E+03   -0.11011E+00   -0.18751E+00  5472   0.189E+01    0.492E+00
DAV:  11    -0.176061150407E+03   -0.37942E-01   -0.67732E-01  5272   0.199E+01    0.177E+00
DAV:  12    -0.176095614295E+03   -0.34464E-01   -0.19083E-01  4656   0.130E+01    0.608E-01
DAV:  13    -0.176095502055E+03    0.11224E-03   -0.32937E-02  5400   0.364E+00    0.374E-01
DAV:  14    -0.176097416764E+03   -0.19147E-02   -0.10296E-02  5120   0.132E+00    0.147E-01
DAV:  15    -0.176098327603E+03   -0.91084E-03   -0.15578E-03  5248   0.101E+00    0.853E-02
DAV:  16    -0.176098534387E+03   -0.20678E-03   -0.77910E-04  4872   0.704E-01    0.485E-02
DAV:  17    -0.176098529741E+03    0.46461E-05   -0.15172E-04  5248   0.341E-01    0.244E-02
DAV:  18    -0.176098508921E+03    0.20820E-04   -0.36926E-05  4872   0.210E-01    0.895E-03
DAV:  19    -0.176098495150E+03    0.13770E-04   -0.88435E-06  4392   0.558E-02    0.440E-03
DAV:  20    -0.176098496612E+03   -0.14614E-05   -0.89651E-07  2568   0.210E-02    0.220E-03
DAV:  21    -0.176098498462E+03   -0.18506E-05   -0.40239E-07  2360   0.183E-02    0.918E-04
DAV:  22    -0.176098498586E+03   -0.12311E-06   -0.38161E-07  2280   0.174E-02
   1 F= -.17609850E+03 E0= -.17609850E+03  d E =-.999550E-20  mag=     8.0000
```

```
spin component  1
  0.9309  0.0000 -0.0000 -0.0000  0.0000
  0.0000  0.9438 -0.0000  0.0000  0.0000
 -0.0000 -0.0000  0.9212  0.0000 -0.0016
 -0.0000  0.0000  0.0000  0.9255  0.0000
  0.0000  0.0000 -0.0016  0.0000  0.9261
spin component  2
  0.9123 -0.0000 -0.0000 -0.0000 -0.0000
 -0.0000  0.0959 -0.0000  0.0000 -0.0000
 -0.0000 -0.0000  0.7524  0.0000  0.2836
 -0.0000  0.0000  0.0000  0.9153  0.0000
 -0.0000 -0.0000  0.2836  0.0000  0.4110
```

```
 total charge
# of ion       s       p       d       f       tot
    1        2.195   6.252   7.708   0.007  16.162
   18        2.195   6.252   7.708   0.007  16.162
   19        2.195   6.252   7.708   0.007  16.162
   20        2.195   6.252   7.708   0.007  16.162

 magnetization (x)
# of ion       s       p       d       f       tot
    1        0.038   0.003   1.558  -0.000   1.600
   18        0.038   0.003   1.558  -0.000   1.600
   19        0.038   0.003   1.558  -0.000   1.600
   20        0.038   0.003   1.558  -0.000   1.600
```

The two traces add to 4.6475 + 3.0869 = 7.7344 d electrons. The table of charges is a slightly different projection, and has 7.708. A run with the density held has this input, and a self-consistent one ICHARG = 1 in place of 11:

```
ENCUT = 500
LASPH = True
LMAXMIX = 6
EDIFF = 4e-07
ISMEAR = 0
SIGMA = 0.03
ISPIN = 2
METAGGA = R2SCAN
LDAU = True
LDAUTYPE = 3
LDAUL = 2 -1 -1 -1 2
LDAUU = 0.2 0.0 0.0 0.0 0.0
LDAUJ = 0.2 0.0 0.0 0.0 0.0
ISTART = 1
ICHARG = 11
```

With the density held, and LDAUU = 0 and LDAUJ = 0, which should give back the ground state:

```
DAV:   5    -0.176098498821E+03   -0.12271E-07   -0.12163E-07  2024   0.967E-03
DAV:   6    -0.176098498831E+03   -0.10059E-07   -0.10161E-07  2008   0.719E-03
   1 F= -.17609850E+03 E0= -.17609850E+03  d E =-.243541E-16  mag=     8.0000

 total charge
# of ion       s       p       d       f       tot
    1        2.195   6.252   7.708   0.007  16.162
   18        2.195   6.252   7.708   0.007  16.162
   19        2.195   6.252   7.708   0.007  16.162
   20        2.195   6.252   7.708   0.007  16.162

 magnetization (x)
# of ion       s       p       d       f       tot
    1        0.038   0.003   1.558  -0.000   1.600
   18        0.038   0.003   1.558  -0.000   1.600
   19        0.038   0.003   1.558  -0.000   1.600
   20        0.038   0.003   1.558  -0.000   1.600
```

With the density held, and LDAUU = 0.2 and LDAUJ = 0.2:

```
DAV:   5    -0.177648677802E+03   -0.85958E-07   -0.86083E-07  2064   0.192E-02
DAV:   6    -0.177648677852E+03   -0.49935E-07   -0.49903E-07  2008   0.143E-02
   1 F= -.17764868E+03 E0= -.17764868E+03  d E =-.321313E-19  mag=     8.0000

 total charge
# of ion       s       p       d       f       tot
    1        2.194   6.252   7.741   0.007  16.194
   18        2.195   6.252   7.707   0.007  16.161
   19        2.195   6.252   7.706   0.007  16.160
   20        2.195   6.252   7.706   0.007  16.160

 magnetization (x)
# of ion       s       p       d       f       tot
    1        0.038   0.003   1.538  -0.000   1.580
   18        0.038   0.003   1.559  -0.000   1.600
   19        0.038   0.003   1.560  -0.000   1.601
   20        0.038   0.003   1.560  -0.000   1.601
```

With the density held, and LDAUU = -0.2 and LDAUJ = -0.2:

```
DAV:   5    -0.174554893431E+03   -0.10991E-06   -0.11004E-06  2040   0.210E-02
DAV:   6    -0.174554893489E+03   -0.58331E-07   -0.58286E-07  2000   0.152E-02
   1 F= -.17455489E+03 E0= -.17455489E+03  d E =-.748550E-14  mag=     8.0000

 total charge
# of ion       s       p       d       f       tot
    1        2.196   6.252   7.675   0.007  16.130
   18        2.195   6.252   7.708   0.007  16.162
   19        2.195   6.253   7.709   0.007  16.163
   20        2.195   6.253   7.709   0.007  16.163

 magnetization (x)
# of ion       s       p       d       f       tot
    1        0.038   0.003   1.577  -0.000   1.618
   18        0.038   0.003   1.558  -0.000   1.599
   19        0.038   0.003   1.557  -0.000   1.598
   20        0.038   0.003   1.557  -0.000   1.598
```

Self-consistent, with LDAUU = 0.2 and LDAUJ = 0.2:

```
DAV:   9    -0.177646554525E+03    0.44328E-06   -0.31424E-07  2048   0.138E-02    0.631E-04
DAV:  10    -0.177646554594E+03   -0.69704E-07   -0.20510E-07  2000   0.136E-02
   1 F= -.17764655E+03 E0= -.17764655E+03  d E =-.345980E-16  mag=     8.0000

spin component  1
  0.9311  0.0000 -0.0000 -0.0000 -0.0000
  0.0000  0.9439 -0.0000  0.0000  0.0000
 -0.0000 -0.0000  0.9217  0.0000 -0.0018
 -0.0000  0.0000  0.0000  0.9257  0.0000
 -0.0000  0.0000 -0.0018  0.0000  0.9267
spin component  2
  0.9130  0.0000 -0.0000 -0.0000 -0.0000
  0.0000  0.0993 -0.0000  0.0000 -0.0000
 -0.0000 -0.0000  0.7543  0.0000  0.2812
 -0.0000  0.0000  0.0000  0.9158  0.0000
 -0.0000 -0.0000  0.2812  0.0000  0.4156
```

The traces are 4.6491 + 3.0980 = 7.7471.

Self-consistent, with LDAUU = -0.2 and LDAUJ = -0.2:

```
DAV:   9    -0.174552974390E+03   -0.21422E-06   -0.40431E-07  2096   0.128E-02    0.597E-04
DAV:  10    -0.174552974235E+03    0.15518E-06   -0.25058E-07  2000   0.128E-02
   1 F= -.17455297E+03 E0= -.17455297E+03  d E =-.693827E-13  mag=     8.0000

spin component  1
  0.9306  0.0000 -0.0000 -0.0000  0.0000
  0.0000  0.9436 -0.0000  0.0000  0.0000
 -0.0000 -0.0000  0.9207  0.0000 -0.0014
 -0.0000  0.0000  0.0000  0.9252  0.0000
  0.0000  0.0000 -0.0014  0.0000  0.9255
spin component  2
  0.9116 -0.0000 -0.0000 -0.0000 -0.0000
 -0.0000  0.0926 -0.0000  0.0000 -0.0000
 -0.0000 -0.0000  0.7505  0.0000  0.2858
 -0.0000  0.0000  0.0000  0.9149  0.0000
 -0.0000 -0.0000  0.2858  0.0000  0.4066
```

The traces are 4.6456 + 3.0762 = 7.7218.

With the density held, and LDAUU = 0.1 and LDAUJ = 0.1:

```
DAV:   5    -0.176872754251E+03   -0.10528E-06   -0.10525E-06  2000   0.227E-02
DAV:   6    -0.176872754329E+03   -0.77242E-07   -0.77098E-07  2000   0.176E-02
   1 F= -.17687275E+03 E0= -.17687275E+03  d E =-.901024E-18  mag=     8.0000

 total charge
# of ion       s       p       d       f       tot
    1        2.195   6.252   7.724   0.007  16.178
   18        2.195   6.252   7.707   0.007  16.161
   19        2.195   6.252   7.707   0.007  16.161
   20        2.195   6.252   7.707   0.007  16.161

 magnetization (x)
# of ion       s       p       d       f       tot
    1        0.038   0.003   1.549  -0.000   1.590
   18        0.038   0.003   1.558  -0.000   1.600
   19        0.038   0.003   1.559  -0.000   1.600
   20        0.038   0.003   1.559  -0.000   1.600
```

With the density held, and LDAUU = -0.1 and LDAUJ = -0.1:

```
DAV:   5    -0.175325885468E+03   -0.92885E-07   -0.93032E-07  2000   0.216E-02
DAV:   6    -0.175325885536E+03   -0.68183E-07   -0.68066E-07  2000   0.161E-02
   1 F= -.17532589E+03 E0= -.17532589E+03  d E =-.405113E-15  mag=     8.0000

 total charge
# of ion       s       p       d       f       tot
    1        2.195   6.252   7.691   0.007  16.146
   18        2.195   6.252   7.708   0.007  16.162
   19        2.195   6.252   7.708   0.007  16.163
   20        2.195   6.252   7.708   0.007  16.163

 magnetization (x)
# of ion       s       p       d       f       tot
    1        0.038   0.003   1.568  -0.000   1.609
   18        0.038   0.003   1.558  -0.000   1.599
   19        0.038   0.003   1.558  -0.000   1.599
   20        0.038   0.003   1.558  -0.000   1.599
```

Self-consistent, with LDAUU = 0.1 and LDAUJ = 0.1:

```
DAV:   9    -0.176872208010E+03   -0.12248E-06   -0.13113E-07  2000   0.838E-03    0.342E-04
DAV:  10    -0.176872208017E+03   -0.66102E-08   -0.97379E-08  2000   0.100E-02
   1 F= -.17687221E+03 E0= -.17687221E+03  d E =-.823544E-16  mag=     8.0000

spin component  1
  0.9310  0.0000 -0.0000 -0.0000 -0.0000
  0.0000  0.9438 -0.0000  0.0000  0.0000
 -0.0000 -0.0000  0.9214  0.0000 -0.0017
 -0.0000  0.0000  0.0000  0.9256  0.0000
 -0.0000  0.0000 -0.0017  0.0000  0.9264
spin component  2
  0.9126 -0.0000 -0.0000 -0.0000 -0.0000
 -0.0000  0.0976 -0.0000  0.0000 -0.0000
 -0.0000 -0.0000  0.7533  0.0000  0.2824
 -0.0000  0.0000  0.0000  0.9155  0.0000
 -0.0000 -0.0000  0.2824  0.0000  0.4133
```

The traces are 4.6482 + 3.0923 = 7.7405.

Self-consistent, with LDAUU = -0.1 and LDAUJ = -0.1:

```
DAV:   9    -0.175325420195E+03    0.36289E-06   -0.18200E-07  2000   0.141E-02    0.318E-04
DAV:  10    -0.175325420225E+03   -0.30243E-07   -0.10536E-07  2000   0.927E-03
   1 F= -.17532542E+03 E0= -.17532542E+03  d E =-.381492E-14  mag=     8.0000

spin component  1
  0.9307  0.0000 -0.0000 -0.0000  0.0000
  0.0000  0.9437 -0.0000  0.0000  0.0000
 -0.0000 -0.0000  0.9210  0.0000 -0.0015
 -0.0000  0.0000  0.0000  0.9253  0.0000
  0.0000  0.0000 -0.0015  0.0000  0.9258
spin component  2
  0.9119 -0.0000 -0.0000 -0.0000 -0.0000
 -0.0000  0.0942 -0.0000  0.0000 -0.0000
 -0.0000 -0.0000  0.7514  0.0000  0.2847
 -0.0000  0.0000  0.0000  0.9151  0.0000
 -0.0000 -0.0000  0.2847  0.0000  0.4088
```

The traces are 4.6465 + 3.0814 = 7.7279.

With the density held, and LDAUU = 0.2 and LDAUJ = -0.2:

```
DAV:   5    -0.176413826432E+03   -0.10920E-06   -0.10943E-06  2040   0.203E-02
DAV:   6    -0.176413826490E+03   -0.57556E-07   -0.57576E-07  2000   0.155E-02
   1 F= -.17641383E+03 E0= -.17641383E+03  d E =-.260192E-19  mag=     8.0000

 total charge
# of ion       s       p       d       f       tot
    1        2.195   6.252   7.689   0.007  16.143
   18        2.195   6.252   7.708   0.007  16.162
   19        2.195   6.252   7.709   0.007  16.163
   20        2.195   6.252   7.709   0.007  16.163

 magnetization (x)
# of ion       s       p       d       f       tot
    1        0.037   0.003   1.590  -0.000   1.631
   18        0.038   0.003   1.558  -0.000   1.599
   19        0.038   0.003   1.557  -0.000   1.598
   20        0.038   0.003   1.557  -0.000   1.598
```

With the density held, and LDAUU = -0.2 and LDAUJ = 0.2:

```
DAV:   5    -0.175789744800E+03   -0.86664E-07   -0.86692E-07  2064   0.200E-02
DAV:   6    -0.175789744851E+03   -0.50706E-07   -0.50613E-07  2008   0.140E-02
   1 F= -.17578974E+03 E0= -.17578974E+03  d E =-.890073E-14  mag=     8.0000

 total charge
# of ion       s       p       d       f       tot
    1        2.195   6.252   7.727   0.007  16.181
   18        2.195   6.252   7.707   0.007  16.161
   19        2.195   6.252   7.706   0.007  16.160
   20        2.195   6.252   7.706   0.007  16.160

 magnetization (x)
# of ion       s       p       d       f       tot
    1        0.039   0.003   1.525  -0.000   1.567
   18        0.038   0.003   1.559  -0.000   1.600
   19        0.038   0.003   1.560  -0.000   1.601
   20        0.038   0.003   1.560  -0.000   1.601
```

Self-consistent, with LDAUU = 0.2 and LDAUJ = -0.2:

```
DAV:   9    -0.176413652958E+03    0.39771E-06   -0.29363E-07  2024   0.221E-02    0.429E-04
DAV:  10    -0.176413653097E+03   -0.13899E-06   -0.17947E-07  2000   0.106E-02
   1 F= -.17641365E+03 E0= -.17641365E+03  d E =-.289808E-17  mag=     8.0000

spin component  1
  0.9327  0.0000 -0.0000 -0.0000  0.0000
  0.0000  0.9451 -0.0000  0.0000  0.0000
 -0.0000 -0.0000  0.9239  0.0000 -0.0022
 -0.0000  0.0000  0.0000  0.9274  0.0000
  0.0000  0.0000 -0.0022  0.0000  0.9293
spin component  2
  0.9106 -0.0000 -0.0000 -0.0000 -0.0000
 -0.0000  0.0903 -0.0000  0.0000 -0.0000
 -0.0000 -0.0000  0.7486  0.0000  0.2873
 -0.0000  0.0000  0.0000  0.9141  0.0000
 -0.0000 -0.0000  0.2873  0.0000  0.4032
```

The traces are 4.6584 + 3.0668 = 7.7252.

Self-consistent, with LDAUU = -0.2 and LDAUJ = 0.2:

```
DAV:   9    -0.175789726827E+03    0.16643E-06   -0.25806E-07  2040   0.180E-02    0.683E-04
DAV:  10    -0.175789727069E+03   -0.24214E-06   -0.19080E-07  2000   0.147E-02
   1 F= -.17578973E+03 E0= -.17578973E+03  d E =-.959603E-11  mag=     8.0000

spin component  1
  0.9289  0.0000 -0.0000 -0.0000 -0.0000
  0.0000  0.9424 -0.0000  0.0000  0.0000
 -0.0000 -0.0000  0.9183  0.0000 -0.0009
 -0.0000  0.0000  0.0000  0.9234  0.0000
 -0.0000  0.0000 -0.0009  0.0000  0.9227
spin component  2
  0.9139  0.0000 -0.0000 -0.0000 -0.0000
  0.0000  0.1021 -0.0000  0.0000 -0.0000
 -0.0000 -0.0000  0.7562  0.0000  0.2795
 -0.0000  0.0000  0.0000  0.9165  0.0000
 -0.0000 -0.0000  0.2795  0.0000  0.4192
```

The traces are 4.6357 + 3.1079 = 7.7436.

For shifts of ±0.2 eV, χ₀ = (7.741 − 7.675) / 0.4 = 0.16500 and χ = (7.7471 − 7.7218) / 0.4 = 0.06325 electrons per eV. So U = 1/χ − 1/χ₀ = 15.81 − 6.06 = 9.75 eV, which the rounding of the printed numbers leaves uncertain by 0.09.

The energy falls by Nα + χα²/2, so the last cycles' energies give the same quantities by another road: χ₀ = (2 × (-176.0984988) − (-177.6486779) − (-174.5548935)) / 0.2² = 0.16434, and χ = (2 × (-176.0984986) − (-177.6465546) − (-174.5529742)) / 0.2² = 0.06329. From these U = 9.72 eV.

For shifts of ±0.1 eV, χ₀ = (7.724 − 7.691) / 0.2 = 0.16500 and χ = (7.7405 − 7.7279) / 0.2 = 0.06300 electrons per eV. So U = 1/χ − 1/χ₀ = 15.87 − 6.06 = 9.81 eV, which the rounding of the printed numbers leaves uncertain by 0.18.

The energy falls by Nα + χα²/2, so the last cycles' energies give the same quantities by another road: χ₀ = (2 × (-176.0984988) − (-176.8727543) − (-175.3258855)) / 0.1² = 0.16422, and χ = (2 × (-176.0984986) − (-176.8722080) − (-175.3254202)) / 0.1² = 0.06311. From these U = 9.76 eV.

For Hund's J the two spins are counted apart. With the density held they are half the sum and half the difference of the charge and the moment.

| Run | Lowering of ↑ (eV) | Of ↓ (eV) | ↑ electrons | ↓ electrons |
| --- | --- | --- | --- | --- |
| bare | 0.2 | 0.2 | 4.6395 | 3.1015 |
| bare | -0.2 | -0.2 | 4.6260 | 3.0490 |
| bare | 0.2 | -0.2 | 4.6395 | 3.0495 |
| bare | -0.2 | 0.2 | 4.6260 | 3.1010 |
| screened | 0.2 | 0.2 | 4.6491 | 3.0980 |
| screened | -0.2 | -0.2 | 4.6456 | 3.0762 |
| screened | 0.2 | -0.2 | 4.6584 | 3.0668 |
| screened | -0.2 | 0.2 | 4.6357 | 3.1079 |

Half the sum of the two kinds of shift's slopes is the answer to ↑ alone, and half their difference that to ↓ alone. With a row for each spin that answers and a column for each that is shifted, χ₀ = [[0.0338, 0.0000], [0.0012, 0.1300]] and χ = [[0.0328, -0.0240], [-0.0241, 0.0786]]. Then f = χ⁻¹ − χ₀⁻¹ = [[9.76, 12.02], [12.37, 8.72]] eV, and J = (f↑↓ + f↓↑ − f↑↑ − f↓↓) / 4 = 1.48 eV. With no numerical error f↑↓ and f↓↑ would be equal. That formula weighs the two spins equally. Under opposite shifts they really change by a = 0.0568 and b = -0.1027 per eV, and with those weights J = −((f↑↑ − f↓↑)a + (f↑↓ − f↓↓)b) / (2(a − b)) = 1.53 eV. The latter is the one quoted, and moving the printed numbers at random by their rounding moves it by 0.093 eV.

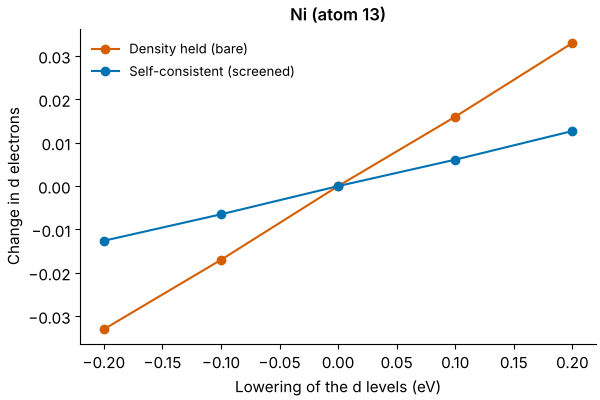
The electrons that one atom's shell gains as its levels are lowered, in the cell of 20 atoms. U is the inverse slope of the screened line less that of the bare one.

#### Results of the linear response

Ni (atom 13) has U = 9.75 eV in the cell of 20 atoms, from the counts. Its errors are 0.09 eV from the printed digits, 0.03 eV from the difference between counts and energies, 0.04 eV from halving the shift (by the energies), or 0.10 eV in quadrature. Its J is 1.53 ± 0.11 eV, with 0.09 from the printed digits, 0.05 from the weighting of the spins.

### The U that is adopted

All of this crystal's polymorphs share one U for each element, so that their results can be compared. It was fixed on polymorph S53, and is rounded to 0.1 eV. Ni takes the U that matches HSE06's moment, since a d shell's sharing of electrons with its neighbours sets bond lengths and magnetic couplings.

| Element | U (eV) | Fixed by |
| --- | --- | --- |
| Ni | 2.2 | HSE06's moment |


```
```

### Limits

The open shells' moments start parallel. That need not be the lowest spin order, so gaps in another order or on another k-mesh will differ. There is no spin–orbit coupling, and the atoms are held where r²SCAN+rVV10 put them. The runs leave out rVV10. A U belongs to the projectors on which it acts, here those of VASP's Ni_sv_GW, and doesn't carry over to another code or another PAW file. Only the atoms named were shifted. Any other kind of site may answer differently, which the errors leave out. A matched U is a fit to HSE06, and the linear response's is a curvature of r²SCAN's energy, so the two need not agree, and neither's error covers their difference. The response is from one cell only, whose size is untested, for Ni (atom 13).

## Charges and bonding of NiH2BrN in polymorph S53

It is one ordered structure, in space group I4/mmm.

Bader's analysis divides space at the surfaces across which the electron density has no gradient, so that each nucleus has a basin. The basins were found in the density of all electrons, rebuilt from the projector-augmented waves, with the weights of Yu and Trinkle in critic2. The smooth valence density was then added up in them, since a grid can't resolve the cusps at the nuclei.

The cell has 20 atoms, and these vectors in Å, which fix the axes x, y and z and all fractional coordinates: a₁ = (-4.0544, 4.0544, 3.7603); a₂ = (4.0544, -4.0544, 3.7603); a₃ = (4.0544, 4.0544, -3.7603). The density is that of r²SCAN+rVV10 in VASP at 600 eV, on a 4×4×4 mesh of k-points, and is tabulated on a grid of 120×120×120 points. A Hubbard U − J of 2.2 eV on the d shell of Ni is added, as calculated in VASP for this composition, chosen within the range tried to match HSE06's moment, and the structure is kept as it was relaxed, without a U and with the relaxation's own spins. The spins are in the lowest collinear order that was found for a cell of 20 atoms, with opposed sublattices.

```
       N       E                     dE             d eps       ncg     rms          rms(c)
DAV:   1     0.272588137696E+04    0.27259E+04   -0.63779E+04 19740   0.367E+03
DAV:   2     0.369856817860E+03   -0.23560E+04   -0.22049E+04 21740   0.125E+03
DAV:   3    -0.133899050436E+03   -0.50376E+03   -0.46345E+03 23960   0.739E+02
DAV:   4    -0.209600460166E+03   -0.75701E+02   -0.70808E+02 23756   0.350E+02
DAV:   5    -0.219519429611E+03   -0.99190E+01   -0.94277E+01 23976   0.169E+02
DAV:   6    -0.221033960103E+03   -0.15145E+01   -0.14434E+01 24056   0.507E+01    0.423E+01
DAV:   7    -0.167695779949E+03    0.53338E+02   -0.14720E+02 22136   0.359E+02    0.165E+01
DAV:   8    -0.168175371679E+03   -0.47959E+00   -0.13073E+01 22752   0.753E+01    0.110E+01
DAV:   9    -0.168572044587E+03   -0.39667E+00   -0.74682E+00 24080   0.502E+01    0.629E+00
DAV:  10    -0.168898693652E+03   -0.32665E+00   -0.14736E+00 23848   0.353E+01    0.336E+00
DAV:  11    -0.168963381745E+03   -0.64688E-01   -0.54806E-01 23512   0.166E+01    0.133E+00
DAV:  12    -0.168983530546E+03   -0.20149E-01   -0.89675E-02 22544   0.152E+01    0.574E-01
DAV:  13    -0.168992426775E+03   -0.88962E-02   -0.16773E-02 23912   0.325E+00    0.241E-01
DAV:  14    -0.168993415203E+03   -0.98843E-03   -0.56406E-03 23768   0.215E+00    0.113E-01
DAV:  15    -0.168993462125E+03   -0.46922E-04   -0.64543E-04 22600   0.122E+00    0.628E-02
DAV:  16    -0.168993611122E+03   -0.14900E-03   -0.37463E-04 23128   0.471E-01    0.282E-02
DAV:  17    -0.168993604990E+03    0.61324E-05   -0.68261E-05 16488   0.357E-01    0.111E-02
DAV:  18    -0.168993573950E+03    0.31040E-04   -0.24242E-05 12376   0.980E-02    0.613E-03
DAV:  19    -0.168993575092E+03   -0.11424E-05   -0.39379E-06 10360   0.860E-02
   1 F= -.16899358E+03 E0= -.16899358E+03  d E =-.138959E-60  mag=    -0.0000
```

This is critic2's table, with the atoms in order of atomic number. Volumes are in bohr³, each of 0.14818 Å³. The last column has the valence electrons in each basin, and the columns cp, ncp and mult, which label the sites, aren't used. Nor are Pop and Lap, the sums of the whole density and its Laplacian, which the cusps spoil.

```
* Integrated atomic properties
# Integrable properties 1 to 4
# Id   cp   ncp   Name  Z   mult     Volume            Pop             Lap          electrons
  1    1    1      H    1   --   2.32130195E+01  6.01729661E-01  5.50284281E-01  6.00168403E-01
  2    2    1      H    1   --   2.32115887E+01  6.01746189E-01  1.08310352E+00  6.00184982E-01
  3    3    1      H    1   --   2.32099321E+01  6.01756972E-01  5.59804216E-01  6.00196107E-01
  4    4    1      H    1   --   2.32114871E+01  6.01744219E-01  1.08178352E+00  6.00182838E-01
  5    5    1      H    1   --   2.32099175E+01  6.01757577E-01  5.59797344E-01  6.00196670E-01
  6    6    1      H    1   --   2.32129898E+01  6.01729349E-01  5.49639158E-01  6.00167858E-01
  7    7    1      H    1   --   2.32099817E+01  6.01757524E-01  5.59963741E-01  6.00196833E-01
  8    8    1      H    1   --   2.32098986E+01  6.01757697E-01  5.59710345E-01  6.00196660E-01
  9    9    2      N    7   --   9.55866700E+01  8.29721822E+00  1.02047445E+01  6.30442845E+00
  10   10   2      N    7   --   9.55842863E+01  8.29726616E+00  4.54748953E+01  6.30447798E+00
  11   11   2      N    7   --   9.55866284E+01  8.29721854E+00  1.02039861E+01  6.30442897E+00
  12   12   2      N    7   --   9.55842831E+01  8.29726868E+00  4.54902350E+01  6.30448128E+00
  13   13   3      Ni   28  --   7.47818724E+01  2.65905792E+01 -1.23557341E+02  1.69044647E+01
  14   14   3      Ni   28  --   7.47819584E+01  2.65905831E+01 -1.23581468E+02  1.69044665E+01
  15   15   3      Ni   28  --   7.47819776E+01  2.65905879E+01 -1.23586230E+02  1.69044673E+01
  16   16   3      Ni   28  --   7.47822479E+01  2.65905991E+01 -1.23553400E+02  1.69044740E+01
  17   17   4      Br   35  --   1.97038911E+02  7.56283777E+01  1.83166216E+02  7.57308061E+00
  18   18   5      Br   35  --   2.03649988E+02  3.49684594E+01  5.53301790E+00  7.60832740E+00
  19   19   4      Br   35  --   1.97039128E+02  7.56283808E+01  1.83169381E+02  7.57308466E+00
  20   20   5      Br   35  --   2.03649903E+02  3.49684579E+01  5.53187731E+00  7.60832565E+00
------------------------------------------------------------------------------------------------
  Sum                            1.66853667E+03  3.65558976E+02  1.80362392E-11  1.27999998E+02
```

critic2 took 9.1 s, reading the grids included, with 16 threads (AMD EPYC).

The basins hold 128.000 of the cell's 128 valence electrons, and fill 247.25 of its 247.25 Å³. An atom's charge is the valence count that the calculation gives it, less the electrons N in its basin. Its radius is that of a sphere of the basin's volume.

The moments are sums of VASP's spin density in soft-edged spheres round the atoms, as large as can be without overlapping (radii Ni 0.88 Å). They miss the spin between the spheres, so they can lie below VASP's projected moments.

| Site | Atoms | Fractional position | Valence | N | Charge (e) | Volume (Å³) | Radius (Å) | Moment in a sphere (μB) |
| --- | --- | --- | --- | --- | --- | --- | --- | --- |
| Ni | 4 | 0.764 0.500 0.264 | 18 | 16.904 | +1.096 | 11.08 | 1.38 | +1.59, +1.59, -1.59, -1.59 |
| H | 8 | 0.100 0.100 0.412 | 1 | 0.600 | +0.400 | 3.44 | 0.94 | 0.00, 0.00, 0.00, 0.00, 0.00, 0.00, 0.00, 0.00 |
| Br1 | 2 | 0.250 0.750 0.500 | 7 | 7.573 | -0.573 | 29.20 | 1.91 | 0.00, 0.00 |
| Br2 | 2 | 0.737 0.737 0.000 | 7 | 7.608 | -0.608 | 30.18 | 1.93 | 0.00, 0.00 |
| N | 4 | 0.739 0.261 0.000 | 5 | 6.304 | -1.304 | 14.16 | 1.50 | 0.00, 0.00, 0.00, 0.00 |

For an error bar the charges were found again in r²SCAN+U with lighter settings: 500 eV, a 2×2×2 mesh, a grid of 96×96×96 points and no rVV10.

```
* Integrated atomic properties
# Integrable properties 1 to 4
# Id   cp   ncp   Name  Z   mult     Volume            Pop             Lap          electrons
  1    1    1      H    1   --   2.26565414E+01  5.84286353E-01 -3.74269588E-01  5.82627382E-01
  2    2    1      H    1   --   2.26530652E+01  5.84226808E-01  2.81281093E+00  5.82567598E-01
  3    3    1      H    1   --   2.26560094E+01  5.84258342E-01  6.04343465E+00  5.82599142E-01
  4    4    1      H    1   --   2.26530652E+01  5.84226808E-01  2.81281093E+00  5.82567598E-01
  5    5    1      H    1   --   2.26560094E+01  5.84258342E-01  6.04343465E+00  5.82599142E-01
  6    6    1      H    1   --   2.26565414E+01  5.84286353E-01 -3.74269588E-01  5.82627382E-01
  7    7    1      H    1   --   2.26560094E+01  5.84258342E-01  6.04343465E+00  5.82599142E-01
  8    8    1      H    1   --   2.26560094E+01  5.84258342E-01  6.04343465E+00  5.82599142E-01
  9    9    2      N    7   --   9.66570611E+01  8.45683970E+00 -1.37805420E+01  6.33553226E+00
  10   10   2      N    7   --   9.66533690E+01  8.45678002E+00  1.13242822E+01  6.33547250E+00
  11   11   2      N    7   --   9.66570611E+01  8.45683970E+00 -1.37805420E+01  6.33553226E+00
  12   12   2      N    7   --   9.66533690E+01  8.45678002E+00  1.13242822E+01  6.33547250E+00
  13   13   3      Ni   28  --   7.47213269E+01  2.65925242E+01 -1.85327366E+01  1.69040362E+01
  14   14   3      Ni   28  --   7.47213269E+01  2.65925242E+01 -1.85327365E+01  1.69040362E+01
  15   15   3      Ni   28  --   7.47213269E+01  2.65925242E+01 -1.85327366E+01  1.69040362E+01
  16   16   3      Ni   28  --   7.47213269E+01  2.65925242E+01 -1.85327365E+01  1.69040362E+01
  17   17   4      Br   35  --   1.97339678E+02  1.15360712E+02  6.29254336E+01  7.57831975E+00
  18   18   5      Br   35  --   2.03553947E+02  3.60871034E+01 -3.79291114E+01  7.61220828E+00
  19   19   4      Br   35  --   1.97339678E+02  1.15360712E+02  6.29254336E+01  7.57831975E+00
  20   20   5      Br   35  --   2.03553947E+02  3.60871034E+01 -3.79291114E+01  7.61220828E+00
------------------------------------------------------------------------------------------------
  Sum                            1.66853667E+03  4.47767027E+02  3.24860139E-11  1.27999997E+02
```

critic2 took 4.5 s, reading the grids included, with 16 threads (AMD EPYC).

Then they were found with those settings in the hybrid HSE06, with no U.

```
       N       E                     dE             d eps       ncg     rms          rms(c)
DAV:   1    -0.114186958579E+03   -0.11419E+03   -0.14396E+00  2156   0.248E+01    0.773E-01
DAV:   2    -0.114201434994E+03   -0.14476E-01   -0.17300E-01  2184   0.958E+00    0.443E-01
DAV:   3    -0.114202486307E+03   -0.10513E-02   -0.18254E-02  2136   0.384E+00    0.304E-01
DAV:   4    -0.114201677541E+03    0.80877E-03   -0.16860E-03  1172   0.129E+00    0.220E-01
DAV:   5    -0.114201117119E+03    0.56042E-03   -0.94089E-04   988   0.756E-01    0.159E-01
DAV:   6    -0.114201091851E+03    0.25268E-04   -0.25875E-03  1148   0.626E-01    0.108E-01
DAV:   7    -0.114201184542E+03   -0.92692E-04   -0.97629E-04   828   0.535E-01    0.794E-02
DAV:   8    -0.114201217273E+03   -0.32731E-04   -0.27113E-04   720   0.448E-01    0.591E-02
DAV:   9    -0.114201240891E+03   -0.23618E-04   -0.21902E-04   672   0.413E-01    0.441E-02
DAV:  10    -0.114201261253E+03   -0.20362E-04   -0.18618E-04   672   0.426E-01    0.333E-02
DAV:  11    -0.114201281393E+03   -0.20140E-04   -0.18026E-04   668   0.358E-01    0.248E-02
DAV:  12    -0.114201298373E+03   -0.16980E-04   -0.14982E-04   660   0.410E-01    0.194E-02
DAV:  13    -0.114201313274E+03   -0.14902E-04   -0.13447E-04   676   0.318E-01    0.143E-02
DAV:  14    -0.114201326154E+03   -0.12879E-04   -0.11417E-04   648   0.362E-01
   1 F= -.11420133E+03 E0= -.11420133E+03  d E =-.353245-100  mag=    -0.0000
```

```
* Integrated atomic properties
# Integrable properties 1 to 4
# Id   cp   ncp   Name  Z   mult     Volume            Pop             Lap          electrons
  1    1    1      H    1   --   2.24940306E+01  5.81612401E-01 -6.46948390E-01  5.80019970E-01
  2    2    1      H    1   --   2.25003200E+01  5.81618456E-01  2.51898403E+00  5.80025618E-01
  3    3    1      H    1   --   2.24998715E+01  5.81628184E-01  5.84758630E+00  5.80035463E-01
  4    4    1      H    1   --   2.25003050E+01  5.81618018E-01  2.52061437E+00  5.80025191E-01
  5    5    1      H    1   --   2.24999296E+01  5.81629952E-01  5.84784073E+00  5.80037177E-01
  6    6    1      H    1   --   2.24940323E+01  5.81612530E-01 -6.45508985E-01  5.80020066E-01
  7    7    1      H    1   --   2.24998886E+01  5.81628873E-01  5.84756644E+00  5.80036188E-01
  8    8    1      H    1   --   2.24998838E+01  5.81628435E-01  5.84782578E+00  5.80035706E-01
  9    9    2      N    7   --   9.66174197E+01  8.45551248E+00 -6.57515537E+00  6.33422410E+00
  10   10   2      N    7   --   9.66133938E+01  8.45545220E+00  1.58786373E+01  6.33416410E+00
  11   11   2      N    7   --   9.66174543E+01  8.45551441E+00 -6.57495858E+00  6.33422628E+00
  12   12   2      N    7   --   9.66133929E+01  8.45545289E+00  1.58781875E+01  6.33416436E+00
  13   13   3      Ni   28  --   7.50929849E+01  2.66012637E+01 -7.81786304E+00  1.69127254E+01
  14   14   3      Ni   28  --   7.50930158E+01  2.66012651E+01 -7.81862293E+00  1.69127257E+01
  15   15   3      Ni   28  --   7.50930862E+01  2.66012663E+01 -7.82220732E+00  1.69127257E+01
  16   16   3      Ni   28  --   7.50930975E+01  2.66012665E+01 -7.82291604E+00  1.69127256E+01
  17   17   4      Br   35  --   1.97166235E+02  1.15356538E+02  3.27846104E+01  7.57468504E+00
  18   18   5      Br   35  --   2.03691051E+02  3.60863300E+01 -4.00163603E+01  7.61135543E+00
  19   19   4      Br   35  --   1.97166210E+02  1.15356537E+02  3.27845864E+01  7.57468505E+00
  20   20   5      Br   35  --   2.03691066E+02  3.60863341E+01 -4.00158982E+01  7.61135477E+00
------------------------------------------------------------------------------------------------
  Sum                            1.66853667E+03  4.47765710E+02 -9.86943860E-11  1.27999997E+02
```

The error bar is the root of the sum of the squares of the two changes in each element's mean. It covers the settings and the choice between these two functionals, and not the choice of how to divide space.

| Element | First run (e) | Lighter settings (e) | HSE06 (e) | ± |
| --- | --- | --- | --- | --- |
| Ni | +1.096 | +1.096 | +1.087 | 0.009 |
| H | +0.400 | +0.417 | +0.420 | 0.018 |
| Br | -0.591 | -0.595 | -0.593 | 0.005 |
| N | -1.304 | -1.335 | -1.334 | 0.031 |

Hirshfeld's rule divides space otherwise. It shares the density at each point among the atoms in proportion to their free, neutral densities, and usually gives smaller charges. Here it was applied to the smooth valence density of the first run.

```
* Integrated atomic properties
# Integrable properties 1 to 4
# Id   cp   ncp   Name  Z   mult     Volume            Pop             Lap          electrons
  1    1    1      H    1   --   3.85649707E+01  9.47988948E-01  1.09434484E+00  9.42692489E-01
  2    2    1      H    1   --   3.85649707E+01  9.47989082E-01  1.09346740E+00  9.42692537E-01
  3    3    1      H    1   --   3.85649707E+01  9.47987333E-01  1.09631864E+00  9.42690964E-01
  4    4    1      H    1   --   3.85649707E+01  9.47988757E-01  1.09346923E+00  9.42692034E-01
  5    5    1      H    1   --   3.85649707E+01  9.47987806E-01  1.09631829E+00  9.42691325E-01
  6    6    1      H    1   --   3.85649707E+01  9.47989268E-01  1.09434556E+00  9.42692602E-01
  7    7    1      H    1   --   3.85649707E+01  9.47987362E-01  1.09631806E+00  9.42691236E-01
  8    8    1      H    1   --   3.85649707E+01  9.47988083E-01  1.09631863E+00  9.42691477E-01
  9    9    2      N    7   --   6.35566669E+01  7.29210231E+00 -2.33362162E+00  5.31275336E+00
  10   10   2      N    7   --   6.35566669E+01  7.29209748E+00 -2.32692691E+00  5.31274985E+00
  11   11   2      N    7   --   6.35566669E+01  7.29210288E+00 -2.33362163E+00  5.31275413E+00
  12   12   2      N    7   --   6.35566669E+01  7.29209883E+00 -2.32692911E+00  5.31275170E+00
  13   13   3      Ni   28  --   1.16514870E+02  2.74927071E+01  1.31377814E+00  1.77842210E+01
  14   14   3      Ni   28  --   1.16514870E+02  2.74927095E+01  1.31377347E+00  1.77842212E+01
  15   15   3      Ni   28  --   1.16514870E+02  2.74927155E+01  1.31377528E+00  1.77842231E+01
  16   16   3      Ni   28  --   1.16514870E+02  2.74927222E+01  1.31376041E+00  1.77842248E+01
  17   17   4      Br   35  --   1.57634004E+02  7.50426659E+01 -1.32737379E+00  7.00526526E+00
  18   18   5      Br   35  --   1.62231374E+02  3.43752399E+01 -1.02006976E+00  7.03001557E+00
  19   19   4      Br   35  --   1.57634004E+02  7.50426694E+01 -1.32737631E+00  7.00526955E+00
  20   20   5      Br   35  --   1.62231374E+02  3.43752382E+01 -1.02006880E+00  7.03001364E+00
------------------------------------------------------------------------------------------------
  Sum                            1.66853667E+03  3.65558976E+02  6.17315088E-11  1.27999998E+02
```

critic2 took 15.6 s, reading the grids included, with 16 threads (AMD EPYC).

| Element | Valence | Mean N | Hirshfeld charge (e) | Bader charge (e) |
| --- | --- | --- | --- | --- |
| Ni | 18 | 17.784 | +0.216 | +1.096 |
| H | 1 | 0.943 | +0.057 | +0.400 |
| Br | 7 | 7.018 | -0.018 | -0.591 |
| N | 5 | 5.313 | -0.313 | -1.304 |

The nominal charges are oxidation states that were assumed with the composition, and not calculated, so they need not be this structure's. Against them the mean Bader charges are Ni +1.10 for +2 (55%), H +0.40 for +1 (40%), Br -0.59 for -1 (59%) and N -1.30 for -3 (43%).

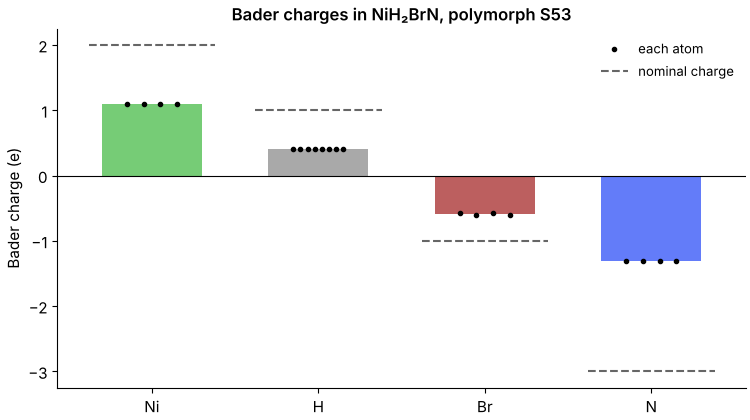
The Bader charge of each atom (dots) and each element's mean (bars), with the assumed nominal charges (dashed).

Neighbours are pairs with no third atom in the sphere that they span, and within 1.2 times either atom's nearest distance, with each distance scaled by the two covalent radii. A contact with under a fifth of the density of the densest one between the same elements is left out, as is one whose line dips twice. Along each pair's straight line the density of all electrons was interpolated, and its least value found. That lies close to the bond critical point of an unbent bond. It is low where closed shells touch, and higher where electrons are shared. Its place divides the distance into two radii.

| Pair | Distance (Å) | In the cell | Least density (e/Å³) | First radius (Å) | Second radius (Å) |
| --- | --- | --- | --- | --- | --- |
| H–N | 1.018 | 8 | 2.298 | 0.25 | 0.76 |
| Ni–N | 1.950 | 8 | 0.709 | 0.94 | 1.01 |
| Ni–Br1 | 2.684 | 8 | 0.232 | 1.15 | 1.53 |
| Ni–Br2 | 2.782 | 8 | 0.193 | 1.20 | 1.59 |

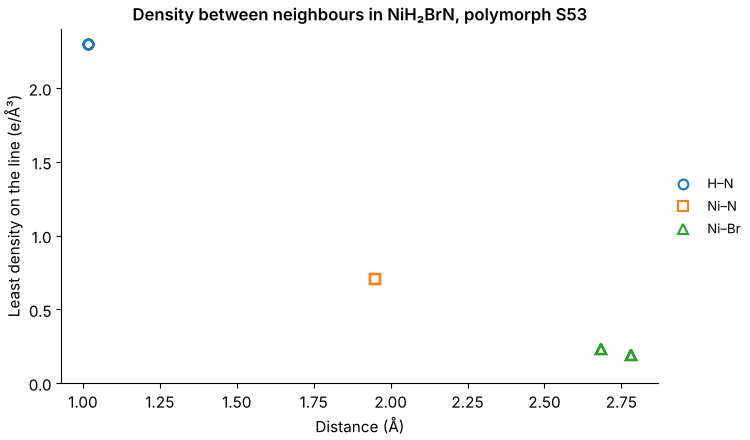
The least electron density on the straight line between each pair of neighbours, against their distance.

This is the density in e/Å³ along the densest contact of each pair of elements, against the share of the way from the first atom to the second.

| Share | H–N, 1.02 Å | Ni–N, 1.95 Å | Ni–Br, 2.68 Å |
| --- | --- | --- | --- |
| 0.15 | 2.42 | 31.4 | 15 |
| 0.20 | 2.33 | 17 | 4.96 |
| 0.25 | 2.3 | 7.72 | 1.66 |
| 0.30 | 2.33 | 3.41 | 0.649 |
| 0.35 | 2.4 | 1.64 | 0.333 |
| 0.40 | 2.51 | 0.956 | 0.241 |
| 0.45 | 2.67 | 0.733 | 0.238 |
| 0.50 | 2.86 | 0.721 | 0.287 |
| 0.55 | 3.09 | 0.837 | 0.386 |
| 0.60 | 3.35 | 1.07 | 0.552 |
| 0.65 | 3.67 | 1.44 | 0.808 |
| 0.70 | 4.19 | 1.96 | 1.18 |
| 0.75 | 5.64 | 2.64 | 1.78 |
| 0.80 | 10.7 | 3.47 | 3.74 |
| 0.85 | 29.6 | 4.72 | 15 |

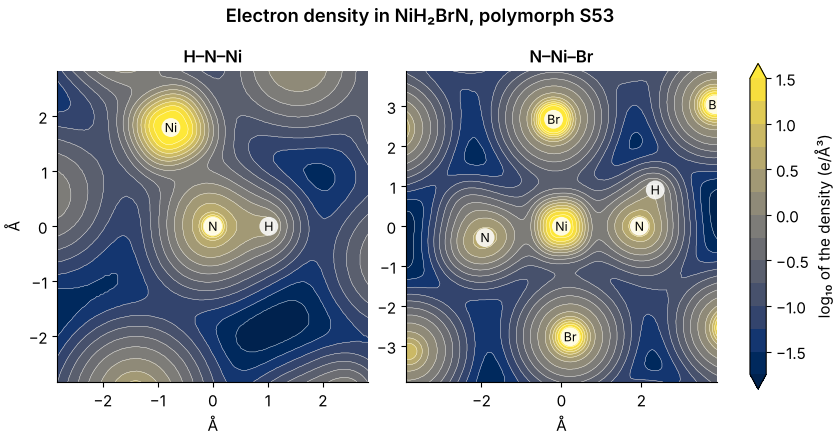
The density of all electrons in planes through H–N–Ni and N–Ni–Br, with contours a quarter of a decade apart. Atoms within 0.35 Å of a plane are labelled.

The electron localisation function, ELF, is near 1 where electrons pair, 0.5 in a uniform gas, and near 0 between closed shells. It was found from the smooth valence orbitals, as the mean of the two spins', on a grid of 42×42×42 points, so it is only qualitative near a nucleus, and means nothing inside the cores. These are its values along the same lines.

| Share | H–N | Ni–N | Ni–Br |
| --- | --- | --- | --- |
| 0.25 | 0.98 | 0.40 | 0.19 |
| 0.30 | 0.97 | 0.25 | 0.12 |
| 0.35 | 0.96 | 0.15 | 0.07 |
| 0.40 | 0.94 | 0.11 | 0.09 |
| 0.45 | 0.92 | 0.14 | 0.24 |
| 0.50 | 0.88 | 0.33 | 0.51 |
| 0.55 | 0.83 | 0.63 | 0.72 |
| 0.60 | 0.74 | 0.83 | 0.84 |
| 0.65 | 0.62 | 0.90 | 0.88 |
| 0.70 | 0.48 | 0.90 | 0.89 |
| 0.75 | 0.33 | 0.86 | 0.87 |

| Pair | Mean ELF where the density is least |
| --- | --- |
| H–N | 0.98 |
| Ni–N | 0.23 |
| Ni–Br | 0.15 |

Its maxima above 0.6 that lie over 0.45 Å from every nucleus mark bonding pairs, lone pairs, or the closed outer shell of an anion or a cation. One this close to a heavy atom can lie inside its core. In a void with almost no density the function is unreliable. Those over 0.5 Å beyond the nearest atom's covalent radius aren't listed. This is the highest beside each site.

| Nearest site | ELF | Fractional position | Distance (Å) | Next nearest | Its distance (Å) |
| --- | --- | --- | --- | --- | --- |
| N | 0.90 | 0.667 0.762 0.429 | 0.62 | H | 1.33 |
| Br2 | 0.90 | 0.167 0.143 0.000 | 0.83 | H | 2.25 |
| Br1 | 0.89 | 0.095 0.667 0.405 | 0.87 | Ni | 1.83 |

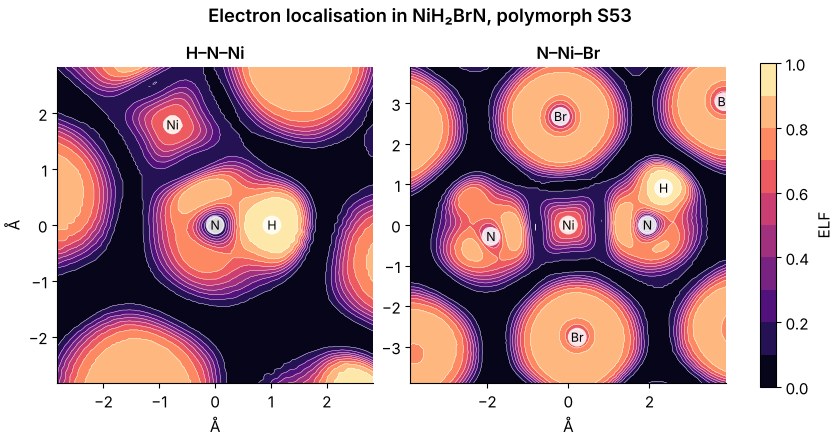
The electron localisation function of the valence electrons in planes through H–N–Ni and N–Ni–Br. Atoms within 0.35 Å of a plane are labelled, and values inside their cores mean nothing. Any specks or ragged edges where the density is low are numerical noise.

VASP averages an electron's electrostatic energy in the smooth density over a small sphere round each nucleus. Between atoms of one element, a lower energy tends to bind the core electrons more tightly. It isn't a core level, which also feels exchange and correlation, and the true shape of the atom's own shells inside its sphere. So calculated core levels can split by more or less. These are VASP's values in eV, with the atoms in order of atomic number.

```
 average (electrostatic) potential at core
       1 -35.5216       2 -35.5216       3 -35.5216       4 -35.5216       5 -35.5216
       6 -35.5216       7 -35.5215       8 -35.5216       9-123.0646      10-123.0646
      11-123.0646      12-123.0646      13 -91.3817      14 -91.3817      15 -91.3817
      16 -91.3818      17 -67.9436      18 -67.7340      19 -67.9436      20 -67.7340
```

| Site | Energy at the core (eV) | Below the element's mean (eV) | Madelung potential of the Bader charges (V) | Of the nominal charges (V) |
| --- | --- | --- | --- | --- |
| Ni | -91.382 | 0.00 | -11.00 | -21.48 |
| H | -35.522 | 0.00 | -10.63 | -24.87 |
| Br1 | -67.944 | +0.10 | +5.78 | +10.14 |
| Br2 | -67.734 | -0.10 | +5.76 | +10.07 |
| N | -123.065 | 0.00 | +18.46 | +42.17 |

The Madelung potentials are Ewald sums over point charges at the other nuclei. A higher one binds electrons more tightly, but it leaves out the atom's own charge and the shapes of its neighbours, so it need not follow small shifts. Their energy, E = ½ Σ qV, is -4.80 eV per atom with the Bader charges and -22.93 with the nominal ones.

## Vibrations at the zone centre, in DFT: polymorph S53 of NiH2BrN

### The relaxed cell

A calculation with spin can converge on a state that isn't the lowest. With a U, here 4.32 eV on Ni, several fillings of a partly filled shell can each be self-consistent too. So a single point in r²SCAN+rVV10+U came before the relaxation, on a coarse k-mesh and with scf.lower_state_search set to standard. At that setting our DFT code can try other magnetic orders of the same cell and keep a lower one. It doesn't always try any, and no setting proves that a state is the lowest.

That run ended at an energy of -36213.0757 eV, with a net moment of 8.00 μB in its cell. The magnetic atoms kept the relative signs that they started with. The relaxed cell has a net moment of 8.00 μB, with parallel moments on 4 Ni. The table has each atom that was given a starting moment or ended either run with at least 0.3 μB. These moments needn't add up to the cell's.

| Atom | Start (μB) | After the single point (μB) | Relaxed (μB) |
|---|---:|---:|---:|
| Ni1 | 1.60 | 1.64 | 1.65 |
| Ni2 | 1.60 | 1.64 | 1.65 |
| Ni3 | 1.60 | 1.64 | 1.65 |
| Ni4 | 1.60 | 1.64 | 1.65 |

Frequencies are curvatures of the energy at its minimum, and a low one moves a lot with a small error in the structure. So the cell and the atoms were relaxed again with the settings that give the forces: r²SCAN+rVV10 with a Hubbard U of 4.32 eV on Ni in our DFT code, with projector-augmented waves up to 500 eV and a mesh of 4×4×4 k-points through Γ. All the runs here are without spin–orbit coupling. Our DFT code's steps follow, between which the energy can also shift slightly as the basis follows the cell. The aim was forces under 0.004 eV/Å and stresses under 0.01 GPa.

| Step | Energy above the lowest (meV/atom) | Largest force component (eV/Å) | Pressure (GPa) |
| --- | --- | --- | --- |
| 1 | 2.367 | 0.2170 | 1.754 |
| 2 | 0.558 | 0.0957 | 0.143 |
| 3 | 0.334 | 0.0390 | 0.034 |
| 4 | 0.294 | 0.0133 | 0.011 |
| 5 | 0.292 | 0.0061 | 0.008 |
| 6 | 0.294 | 0.0002 | -0.001 |
| 7 | 0.001 | 0.0006 | 0.012 |
| 8 | 0.004 | 0.0005 | 0.000 |
| 9 | 0.000 | 0.0005 | 0.000 |

The volume went from 12.363 to 12.772 Å³ per atom. The total energy at rest is -1810.6563 eV per atom, which compares only with runs of the same build and settings and the same U. The space group is I4/mmm and the point group 4/mmm. The gap on this mesh is 2.25 eV. The primitive cell that it returned, averaged over that symmetry, has these vectors, as rows in Å. They fix the Cartesian axes x, y and z of every tensor below:

```
-4.0773   4.0773   3.8415
 4.0773  -4.0773   3.8415
 4.0773   4.0773  -3.8415
```

The conventional cell, to whose axes a, b and c the modes' labels refer, is:

```
8.1546  0.0000  0.0000
0.0000  8.1546  0.0000
0.0000  0.0000  7.6830
```

| Atom | Fractional coordinates in the primitive cell | Moment (μB) |
| --- | --- | --- |
| H1 | 0.10164 0.10164 0.41135 | 0.00 |
| H2 | 0.30972 0.30972 0.41135 | 0.00 |
| H3 | 0.30972 0.89836 0.00000 | 0.00 |
| H4 | 0.69028 0.69028 0.58865 | 0.00 |
| H5 | 0.89836 0.30972 0.00000 | 0.00 |
| H6 | 0.89836 0.89836 0.58865 | 0.00 |
| H7 | 0.69028 0.10164 0.00000 | 0.00 |
| H8 | 0.10164 0.69028 0.00000 | 0.00 |
| N1 | 0.73981 0.26019 0.00000 | 0.01 |
| N2 | 0.26019 0.26019 0.52038 | 0.01 |
| N3 | 0.26019 0.73981 0.00000 | 0.01 |
| N4 | 0.73981 0.73981 0.47962 | 0.01 |
| Ni1 | 0.76574 0.50000 0.26574 | 1.65 |
| Ni2 | 0.23426 0.50000 0.73426 | 1.65 |
| Ni3 | 0.50000 0.76574 0.26574 | 1.65 |
| Ni4 | 0.50000 0.23426 0.73426 | 1.65 |
| Br1 | 0.25000 0.75000 0.50000 | 0.14 |
| Br2 | 0.73414 0.73414 0.00000 | 0.13 |
| Br3 | 0.75000 0.25000 0.50000 | 0.14 |
| Br4 | 0.26586 0.26586 0.00000 | 0.13 |

The spins are collinear and parallel, with 8.0 μB in the cell: parallel moments on 4 Ni; the lowest order of the magnetic calculations needs a larger cell.

The U is the same as in the magnetic calculations, where it is calculated by linear response. A U belongs to its program's projectors, so this one is our DFT code's alone.

### Displaced cells and force constants

Each atom that symmetry doesn't relate to an earlier one was moved by 0.015 Å, in as many directions as its site's symmetry needs, and in both senses unless symmetry turns one into the other. That takes 11 cells, where there would be 120 without symmetry. Our DFT code returned these energies in eV (at zero smearing) and forces along x, y and z in eV/Å, with the shifts in Å:

```
at rest; energy -36213.125182
H1 -0.00013 -0.00013 -0.00044
H2 -0.00013 -0.00013 0.00044
H3 0.00013 -0.00013 0.00044
H4 0.00013 0.00013 -0.00044
H5 -0.00013 0.00013 0.00044
H6 0.00013 0.00013 0.00044
H7 -0.00013 0.00013 -0.00044
H8 0.00013 -0.00013 -0.00044
N1 0.00046 -0.00046 0.00000
N2 0.00046 0.00046 0.00000
N3 -0.00046 0.00046 0.00000
N4 -0.00046 -0.00046 0.00000
Ni1 0.00000 -0.00039 0.00000
Ni2 0.00000 0.00039 0.00000
Ni3 -0.00039 0.00000 0.00000
Ni4 0.00039 0.00000 0.00000
Br1 0.00000 0.00000 0.00000
Br2 0.00000 0.00000 -0.00034
Br3 0.00000 0.00000 0.00000
Br4 0.00000 0.00000 0.00034

H1 moved by -0.00883 0.00883 0.00832; energy -36213.123988
H1 -0.08736 -0.12740 -0.24307
H2 0.01339 0.01283 0.02345
H3 0.00002 -0.00002 0.00076
H4 -0.00051 0.00039 -0.00064
H5 -0.00035 -0.00012 0.00026
H6 0.00011 -0.00141 0.00130
H7 0.00031 0.00095 -0.00021
H8 -0.00107 -0.00083 -0.00089
N1 0.00011 -0.00037 -0.00117
N2 0.07852 0.11101 0.21943
N3 -0.00086 0.00078 0.00133
N4 -0.00023 -0.00025 -0.00042
Ni1 0.00024 -0.00056 -0.00141
Ni2 -0.00679 -0.00471 -0.01228
Ni3 -0.00056 0.00202 0.00233
Ni4 0.00467 0.00702 0.01099
Br1 0.00022 0.00008 0.00023
Br2 0.00079 -0.00027 -0.00041
Br3 -0.00090 0.00074 0.00031
Br4 0.00025 0.00012 0.00010

H1 moved by 0.00883 -0.00883 -0.00832; energy -36213.123978
H1 0.07933 0.12789 0.23934
H2 -0.01320 -0.01345 -0.02211
H3 0.00023 -0.00024 0.00012
H4 0.00076 -0.00014 -0.00026
H5 0.00009 0.00038 0.00061
H6 0.00012 0.00166 -0.00040
H7 -0.00057 -0.00068 -0.00067
H8 0.00131 0.00057 0.00000
N1 0.00080 -0.00054 0.00115
N2 -0.07051 -0.11068 -0.21699
N3 -0.00005 0.00014 -0.00132
N4 -0.00067 -0.00066 0.00040
Ni1 -0.00022 -0.00027 0.00144
Ni2 0.00678 0.00555 0.01220
Ni3 -0.00027 -0.00198 -0.00234
Ni4 -0.00368 -0.00682 -0.01089
Br1 -0.00023 -0.00007 -0.00024
Br2 -0.00075 0.00028 -0.00025
Br3 0.00098 -0.00081 -0.00037
Br4 -0.00025 -0.00013 0.00056

H1 moved by 0.00883 0.00883 -0.00832; energy -36213.124635
H1 -0.05277 -0.05277 0.01924
H2 -0.02354 -0.02354 -0.05023
H3 0.00031 0.00001 0.00023
H4 0.00117 0.00117 0.00014
H5 0.00001 0.00031 0.00023
H6 0.00167 0.00167 -0.00207
H7 -0.00017 0.00091 -0.00027
H8 0.00091 -0.00017 -0.00027
N1 0.00006 -0.00025 -0.00082
N2 0.06507 0.06507 0.01702
N3 -0.00025 0.00006 -0.00082
N4 -0.00111 -0.00111 0.00021
Ni1 -0.00219 -0.00159 0.00067
Ni2 0.00478 0.00620 0.00746
Ni3 -0.00159 -0.00219 0.00067
Ni4 0.00620 0.00478 0.00746
Br1 -0.00013 -0.00020 0.00009
Br2 0.00228 0.00228 0.00094
Br3 -0.00020 -0.00013 0.00009
Br4 -0.00053 -0.00053 0.00002

H1 moved by -0.00883 -0.00883 0.00832; energy -36213.124626
H1 0.05583 0.05583 -0.01545
H2 0.02327 0.02327 0.05145
H3 -0.00007 -0.00026 0.00065
H4 -0.00091 -0.00091 -0.00103
H5 -0.00026 -0.00007 0.00065
H6 -0.00141 -0.00141 0.00290
H7 -0.00009 -0.00065 -0.00061
H8 -0.00065 -0.00009 -0.00061
N1 0.00085 -0.00066 0.00080
N2 -0.06743 -0.06743 -0.02226
N3 -0.00066 0.00085 0.00080
N4 0.00019 0.00019 -0.00022
Ni1 0.00219 0.00080 -0.00063
Ni2 -0.00471 -0.00551 -0.00729
Ni3 0.00080 0.00219 -0.00063
Ni4 -0.00551 -0.00471 -0.00729
Br1 0.00012 0.00021 -0.00011
Br2 -0.00228 -0.00228 -0.00163
Br3 0.00021 0.00012 -0.00011
Br4 0.00051 0.00051 0.00063

N1 moved by -0.01092 0.00000 0.01029; energy -36213.120168
H1 0.00024 -0.00081 -0.00032
H2 -0.00036 0.00154 0.00053
H3 0.00028 -0.00027 -0.00035
H4 0.00109 -0.00004 -0.00054
H5 -0.25550 0.23877 0.40968
H6 -0.00120 0.00053 0.00074
H7 0.02862 -0.05195 0.15080
H8 0.00049 -0.00049 -0.00069
N1 0.35263 -0.17721 -0.60873
N2 0.00478 0.00143 -0.00557
N3 -0.00067 0.00094 -0.00059
N4 -0.00161 -0.00146 -0.00545
Ni1 -0.09874 -0.01218 0.01986
Ni2 -0.00080 -0.00044 0.00115
Ni3 0.00014 -0.00003 0.00118
Ni4 -0.01336 0.00197 0.01985
Br1 0.00110 -0.00108 -0.00247
Br2 0.00333 -0.00090 -0.00101
Br3 -0.00950 -0.01167 0.01188
Br4 -0.01095 0.01335 0.01006

N1 moved by 0.01092 0.00000 -0.01029; energy -36213.120350
H1 -0.00049 0.00055 -0.00055
H2 0.00009 -0.00177 0.00035
H3 -0.00005 0.00004 0.00123
H4 -0.00087 0.00031 -0.00032
H5 0.24117 -0.21352 -0.37448
H6 0.00150 -0.00030 0.00012
H7 -0.02949 0.05120 -0.14565
H8 -0.00028 0.00026 -0.00024
N1 -0.34328 0.15081 0.56738
N2 -0.00384 -0.00053 0.00550
N3 -0.00022 -0.00004 0.00060
N4 0.00069 0.00050 0.00563
Ni1 0.10458 0.01232 -0.01933
Ni2 0.00087 0.00124 -0.00118
Ni3 -0.00092 -0.00001 -0.00115
Ni4 0.01423 -0.00113 -0.01938
Br1 -0.00102 0.00112 0.00252
Br2 -0.00329 0.00087 0.00031
Br3 0.00948 0.01162 -0.01180
Br4 0.01113 -0.01357 -0.00955

Ni1 moved by -0.00883 0.00883 0.00832; energy -36213.123957
H1 0.00070 -0.00019 -0.00132
H2 -0.00211 0.00055 0.00222
H3 0.00229 -0.00140 -0.00014
H4 -0.00916 0.00382 -0.00049
H5 -0.01980 -0.00290 -0.00065
H6 0.00788 -0.00077 -0.00077
H7 -0.00237 0.00175 -0.00065
H8 -0.00052 -0.00215 0.00105
N1 -0.07317 0.01154 0.01560
N2 -0.00090 0.00003 0.00094
N3 -0.00046 0.00002 0.00094
N4 -0.09017 0.00942 0.01599
Ni1 0.20298 -0.03855 -0.03727
Ni2 0.00042 0.00887 -0.00803
Ni3 -0.01735 0.01414 0.00053
Ni4 0.01356 -0.01014 0.00051
Br1 -0.00305 0.00533 0.00287
Br2 -0.00292 0.00144 0.00180
Br3 -0.00296 0.00294 0.00176
Br4 -0.00289 -0.00375 0.00511

Ni1 moved by 0.00883 -0.00883 -0.00832; energy -36213.123957
H1 -0.00096 -0.00007 0.00044
H2 0.00186 -0.00080 -0.00135
H3 -0.00204 0.00117 0.00102
H4 0.00971 -0.00354 -0.00034
H5 0.01912 0.00302 0.00153
H6 -0.00777 0.00103 0.00168
H7 0.00203 -0.00150 -0.00023
H8 0.00076 0.00188 -0.00192
N1 0.07137 -0.01325 -0.01610
N2 0.00181 0.00087 -0.00095
N3 -0.00047 0.00089 -0.00095
N4 0.09401 -0.01037 -0.01571
Ni1 -0.20494 0.03849 0.03700
Ni2 -0.00041 -0.00808 0.00803
Ni3 0.01683 -0.01419 -0.00040
Ni4 -0.01266 0.01022 -0.00042
Br1 0.00287 -0.00463 -0.00218
Br2 0.00294 -0.00144 -0.00251
Br3 0.00295 -0.00302 -0.00174
Br4 0.00297 0.00333 -0.00488

Br1 moved by -0.00883 0.00883 0.00832; energy -36213.124750
H1 -0.00081 -0.00010 -0.00114
H2 -0.00016 0.00057 -0.00027
H3 0.00033 -0.00059 0.00065
H4 -0.00099 -0.00016 0.00085
H5 -0.00025 0.00008 0.00080
H6 0.00040 0.00123 0.00170
H7 0.00034 -0.00006 -0.00022
H8 0.00017 -0.00002 -0.00008
N1 0.00765 0.00324 0.00376
N2 -0.00264 0.00356 -0.00528
N3 -0.00419 -0.00676 0.00380
N4 -0.01451 0.01355 0.01284
Ni1 -0.00292 0.00359 0.00283
Ni2 -0.00297 0.00402 0.00109
Ni3 -0.00511 0.00299 0.00354
Ni4 -0.00320 0.00295 0.00117
Br1 0.03358 -0.03279 -0.03334
Br2 -0.00068 0.00447 -0.00072
Br3 0.00044 -0.00044 0.00806
Br4 -0.00448 0.00066 -0.00005

Br2 moved by -0.00883 0.00883 0.00832; energy -36213.124825
H1 0.00095 -0.00007 -0.00052
H2 0.00019 0.00006 0.00021
H3 0.00021 -0.00021 -0.00019
H4 0.00007 -0.00095 -0.00052
H5 0.00046 -0.00046 0.00061
H6 -0.00006 -0.00019 0.00021
H7 -0.00209 0.00209 -0.00105
H8 -0.00298 0.00298 0.00002
N1 -0.00377 0.00377 -0.00865
N2 0.00641 0.00249 0.00373
N3 -0.01265 0.01265 0.01596
N4 -0.00249 -0.00641 0.00373
Ni1 -0.00294 -0.00274 0.00618
Ni2 -0.00290 0.00044 0.00073
Ni3 -0.00044 0.00290 0.00073
Ni4 0.00274 0.00294 0.00618
Br1 -0.00066 0.00446 -0.00037
Br2 0.02327 -0.02327 -0.03595
Br3 -0.00446 0.00066 -0.00037
Br4 0.00116 -0.00116 0.00934

Br2 moved by 0.00883 -0.00883 -0.00832; energy -36213.124825
H1 -0.00121 -0.00017 -0.00036
H2 -0.00045 -0.00031 0.00066
H3 0.00005 -0.00005 0.00106
H4 0.00017 0.00121 -0.00036
H5 -0.00070 0.00070 0.00027
H6 0.00031 0.00045 0.00066
H7 0.00185 -0.00185 0.00017
H8 0.00323 -0.00323 -0.00086
N1 0.00470 -0.00470 0.00864
N2 -0.00549 -0.00155 -0.00366
N3 0.01178 -0.01178 -0.01611
N4 0.00155 0.00549 -0.00366
Ni1 0.00290 0.00204 -0.00621
Ni2 0.00295 -0.00014 -0.00110
Ni3 0.00014 -0.00295 -0.00110
Ni4 -0.00204 -0.00290 -0.00621
Br1 0.00068 -0.00445 0.00037
Br2 -0.02368 0.02368 0.03620
Br3 0.00445 -0.00068 0.00037
Br4 -0.00119 0.00119 -0.00875
```

The force constants are Φ(iα, jβ) = −ΔF(jβ)/Δu(iα), with the forces at rest taken off. In the first cell the force on H1 changes by -0.15809 eV/Å along its shift, so its spring that way is 0.15809/0.015 = 10.539 eV/Å² from this one sense. The two senses are averaged, and symmetry supplies the other atoms.

An exact Φ is symmetric, and each row sums to zero over the atoms, since moving the whole crystal costs nothing. The raw one is asymmetric by 0.0041 eV/Å² in root mean square and 0.026 at most, and its sums miss zero by up to 0.0019. Both faults were taken out. That repair, weighted by the masses and applied to a mode's eigenvector, measures the mode's noise, which is taken as no less than the root-mean-square asymmetry divided by the mode's mean mass, weighted by the squared displacements. For the lowest mode its size is 0.00202 eV/Å²/amu, which is worth 521.47 × √0.00202 = 23.4 cm⁻¹. A mode whose frequency is under its own noise can't be told from zero.

Each site's own block of Φ gives the springs that hold it when all other atoms stand still, and the frequencies at which it would rattle alone:

| Site | Atoms | Principal springs (eV/Å²) | Lone frequencies (cm⁻¹) |
| --- | --- | --- | --- |
| H1 | 8 | 2.51 4.81 42.30 | 823 1139 3378 |
| N1 | 4 | 16.85 46.89 57.17 | 572 954 1053 |
| Ni1 | 4 | 4.36 4.46 23.11 | 142 144 327 |
| Br1 | 2 | 3.76 3.76 4.01 | 113 113 117 |
| Br2 | 2 | 2.66 2.66 4.34 | 95 95 122 |

### The modes

Dividing Φ by the square roots of the two masses gives the dynamical matrix, whose eigenvalues are the squared frequencies. Three are the crystal's rigid translations, which leaves 57 optical modes. The matrix was first split by the point group's representations, so that each mode has a label however close two frequencies lie. By symmetry the optical modes are 5A1g + 4B1g + 4B2g + 7Eg, allowed in Raman spectra alone; 5A2u + 8Eu, allowed in infrared spectra alone; A1u + 3A2g + 3B1u + 2B2u, allowed in neither.

For the highest mode the eigenvalue is 45.6605 eV/Å²/amu, and 521.47 × √45.6605 = 3523.7 cm⁻¹. These are transverse frequencies, without the field of a long polar wave. The number of atoms that take part is the inverse of the sum of the squares of their shares of the kinetic energy.

| Mode | cm⁻¹ | THz | Symmetry | Allowed in | Atoms taking part | Kinetic energy and motion |
| --- | --- | --- | --- | --- | --- | --- |
| 1 | 54.4 | 1.63 | Eg | Raman | 9.5 | Br 51%, Ni 37% |
| 2 | 69.5 | 2.08 | B1g | Raman | 4.4 | Ni 95% |
| 3 | 81.5 | 2.44 | Eg | Raman | 4.5 | Br 68%, Ni 32% |
| 4 | 92.7 | 2.78 | Eu | infrared | 4.4 | Br 78%, Ni 21% |
| 5 | 98.7 | 2.96 | A2u | infrared | 4.2 | Br 95% |
| 6 | 101.5 | 3.04 | B2u | silent | 4.2 | Ni 98% |
| 7 | 103.0 | 3.09 | A2g | silent | 7.1 | Ni 71%, N 24% |
| 8 | 106.7 | 3.20 | Eg | Raman | 4.1 | Br 69%, Ni 29% |
| 9 | 124.8 | 3.74 | B1g | Raman | 2.2 | Br 95% |
| 10 | 128.7 | 3.86 | A1g | Raman | 2.1 | Br 97% |
| 11 | 129.5 | 3.88 | Eu | infrared | 5.0 | Br 55%, Ni 44% |
| 12 | 134.3 | 4.03 | A2u | infrared | 7.3 | Ni 55%, Br 41% |
| 13 | 142.0 | 4.26 | B1u | silent | 9.2 | N 60%, H 40%; shifts NH₂ groups |
| 14 | 153.9 | 4.61 | B2g | Raman | 7.6 | Ni 66%, N 30% |
| 15 | 169.5 | 5.08 | Eu | infrared | 8.0 | Ni 67%, N 15% |
| 16 | 192.2 | 5.76 | A2u | infrared | 12.6 | N 46%, H 42%; shifts NH₂ groups |
| 17 | 195.5 | 5.86 | A1g | Raman | 4.3 | Ni 96% |
| 18 | 231.0 | 6.92 | Eg | Raman | 10.5 | N 57%, H 31%; shifts NH₂ groups |
| 19 | 476.1 | 14.27 | Eu | infrared | 5.4 | N 86%; shifts NH₂ groups, stretching Ni–N |
| 20 | 490.8 | 14.71 | B1g | Raman | 5.8 | N 82%, H 17%; shifts NH₂ groups, stretching Ni–N |
| 21 | 499.7 | 14.98 | A1g | Raman | 5.2 | N 88%; shifts NH₂ groups, stretching Ni–N |
| 22 | 538.6 | 16.15 | B1u | silent | 12.0 | H 67%, N 33%; turns NH₂ groups |
| 23 | 545.9 | 16.37 | A2g | silent | 9.9 | N 56%, Ni 29%, H 15%; shifts NH₂ groups, stretching Ni–N |
| 24 | 554.2 | 16.62 | B2g | Raman | 8.7 | N 59%, Ni 34%; shifts NH₂ groups, stretching Ni–N |
| 25 | 561.8 | 16.84 | Eu | infrared | 9.1 | N 59%, Ni 29%; shifts NH₂ groups, stretching Ni–N |
| 26 | 599.3 | 17.97 | Eg | Raman | 11.9 | H 75%, N 24%; turns NH₂ groups |
| 27 | 604.7 | 18.13 | A2u | infrared | 12.8 | H 60%, N 36%; turns NH₂ groups |
| 28 | 802.7 | 24.07 | Eg | Raman | 8.2 | H 99%; turns NH₂ groups |
| 29 | 810.3 | 24.29 | A1u | silent | 8.0 | H 100%; turns NH₂ groups |
| 30 | 857.3 | 25.70 | A2g | silent | 11.2 | H 79%, N 21%; turns NH₂ groups |
| 31 | 884.6 | 26.52 | B2u | silent | 8.3 | H 98%; turns NH₂ groups |
| 32 | 886.8 | 26.58 | Eu | infrared | 10.8 | H 82%, N 18%; turns NH₂ groups |
| 33 | 898.8 | 26.95 | B1g | Raman | 10.8 | H 83%, N 17%; turns NH₂ groups |
| 34 | 1553.9 | 46.59 | Eu | infrared | 9.2 | H 92%; bends NH₂ groups |
| 35 | 1599.7 | 47.96 | B2g | Raman | 9.2 | H 93%; bends NH₂ groups |
| 36 | 1613.5 | 48.37 | A1g | Raman | 9.1 | H 93%; bends NH₂ groups |
| 37 | 3454.9 | 103.58 | B2g | Raman | 8.7 | H 96%; stretches N–H symmetrically |
| 38 | 3456.7 | 103.63 | Eu | infrared | 8.7 | H 96%; stretches N–H symmetrically |
| 39 | 3456.9 | 103.64 | A1g | Raman | 8.7 | H 96%; stretches N–H symmetrically |
| 40 | 3518.8 | 105.49 | Eg | Raman | 9.3 | H 92%; stretches N–H out of phase |
| 41 | 3520.1 | 105.53 | B1u | silent | 9.3 | H 92%; stretches N–H out of phase |
| 42 | 3523.7 | 105.64 | A2u | infrared | 9.3 | H 92%; stretches N–H out of phase |

The eigenvectors of the lowest and highest modes follow, weighted by mass and of unit length, with one partner of any degenerate set:

| Atom | 54 cm⁻¹ (Eg) | 70 cm⁻¹ (B1g) | 82 cm⁻¹ (Eg) | 3520 cm⁻¹ (B1u) | 3524 cm⁻¹ (A2u) |
| --- | --- | --- | --- | --- | --- |
| H1 | 0.011 -0.013 0.041 | -0.006 0.006 0.000 | 0.016 -0.017 0.001 | 0.149 0.149 0.266 | 0.149 0.149 0.266 |
| H2 | -0.011 0.013 0.041 | -0.006 0.006 0.000 | -0.016 0.017 0.001 | -0.149 -0.149 0.266 | -0.149 -0.149 0.266 |
| H3 | 0.010 0.012 0.046 | 0.006 0.006 0.000 | 0.009 -0.012 -0.016 | -0.149 0.149 -0.266 | 0.149 -0.149 0.266 |
| H4 | 0.011 -0.013 -0.041 | 0.006 -0.006 0.000 | 0.016 -0.017 -0.001 | -0.149 -0.149 0.266 | -0.149 -0.149 0.266 |
| H5 | 0.010 0.012 -0.046 | -0.006 -0.006 0.000 | 0.009 -0.012 0.016 | 0.149 -0.149 -0.266 | -0.149 0.149 0.266 |
| H6 | -0.011 0.013 -0.041 | 0.006 -0.006 0.000 | -0.016 0.017 -0.001 | 0.149 0.149 0.266 | 0.149 0.149 0.266 |
| H7 | -0.010 -0.012 -0.046 | -0.006 -0.006 0.000 | -0.009 0.012 0.016 | -0.149 0.149 -0.266 | 0.149 -0.149 0.266 |
| H8 | -0.010 -0.012 0.046 | 0.006 0.006 0.000 | -0.009 0.012 -0.016 | 0.149 -0.149 -0.266 | -0.149 0.149 0.266 |
| N1 | 0.000 0.000 -0.168 | 0.032 0.032 0.000 | 0.000 0.000 0.016 | 0.000 0.000 0.141 | 0.000 0.000 -0.141 |
| N2 | 0.000 0.000 0.151 | 0.032 -0.032 0.000 | 0.000 0.000 0.001 | 0.000 0.000 -0.141 | 0.000 0.000 -0.141 |
| N3 | 0.000 0.000 0.168 | -0.032 -0.032 0.000 | 0.000 0.000 -0.016 | 0.000 0.000 0.141 | 0.000 0.000 -0.141 |
| N4 | 0.000 0.000 -0.151 | -0.032 0.032 0.000 | 0.000 0.000 -0.001 | 0.000 0.000 -0.141 | 0.000 0.000 -0.141 |
| Ni1 | 0.000 0.000 -0.428 | 0.000 0.488 0.000 | 0.000 0.000 -0.261 | 0.000 0.000 0.000 | 0.000 0.000 -0.001 |
| Ni2 | 0.000 0.000 0.428 | 0.000 -0.488 0.000 | 0.000 0.000 0.261 | 0.000 0.000 0.000 | 0.000 0.000 -0.001 |
| Ni3 | 0.000 0.000 0.022 | -0.488 0.000 0.000 | 0.000 0.000 0.300 | 0.000 0.000 0.000 | 0.000 0.000 -0.001 |
| Ni4 | 0.000 0.000 -0.022 | 0.488 0.000 0.000 | 0.000 0.000 -0.300 | 0.000 0.000 0.000 | 0.000 0.000 -0.001 |
| Br1 | -0.016 -0.321 0.000 | 0.000 0.000 0.142 | -0.125 -0.109 0.000 | 0.000 0.000 0.000 | 0.000 0.000 0.000 |
| Br2 | -0.020 0.391 0.000 | 0.000 0.000 0.000 | 0.421 -0.367 0.000 | 0.000 0.000 0.000 | 0.000 0.000 0.000 |
| Br3 | 0.016 0.321 0.000 | 0.000 0.000 -0.142 | 0.125 0.109 0.000 | 0.000 0.000 0.000 | 0.000 0.000 0.000 |
| Br4 | 0.020 -0.391 0.000 | 0.000 0.000 0.000 | -0.421 0.367 0.000 | 0.000 0.000 0.000 | 0.000 0.000 0.000 |

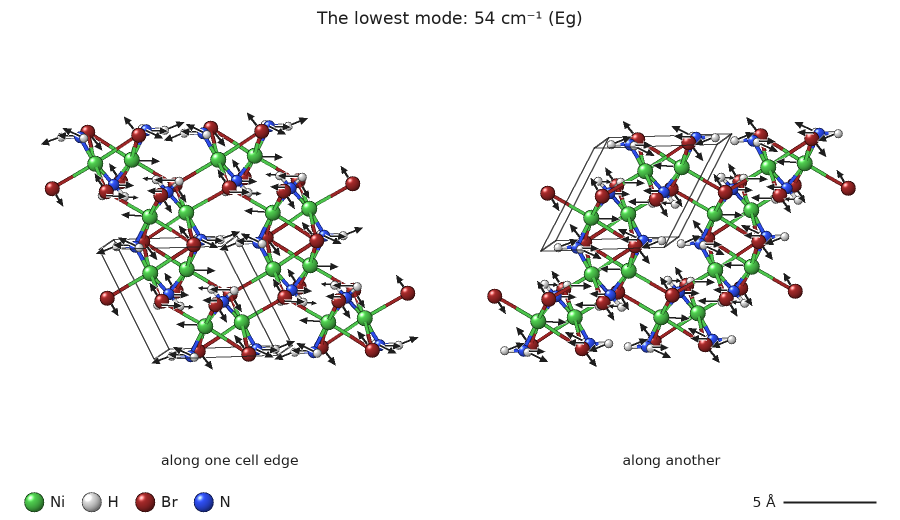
The lowest mode of polymorph S53 of NiH2BrN, at 54 cm⁻¹ (Eg). Its kinetic energy and motion: Br 51%, Ni 37%. One of its partners is drawn. The arrows give the atoms' displacements, much enlarged and seen along two edges of the cell. Those under 15% of the largest are left out.

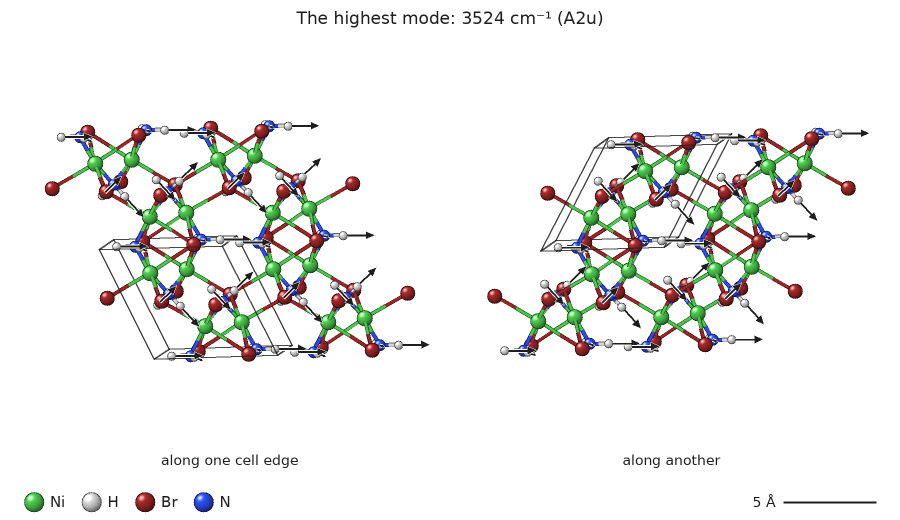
The highest mode of polymorph S53 of NiH2BrN, at 3524 cm⁻¹ (A2u). Its kinetic energy and motion: H 92%; stretches N–H out of phase. The arrows give the atoms' displacements, much enlarged and seen along two edges of the cell. Those under 15% of the largest are left out.

### Convergence and error bars

To test the settings, a mode was frozen in, by 0.03 Å for the atom that moves most, in both senses. The table has its normal coordinate Q in Å √amu, and the returned forces projected on it, in eV/(Å √amu). The frequency is 521.47 times the root of (F₋ − F₊)/2Q.

| Mode | k-mesh | Cutoff (eV) | Q | F₊ | F₋ | cm⁻¹ |
| --- | --- | --- | --- | --- | --- | --- |
| 93 cm⁻¹ (Eu) | 4×4×4 | 500 | 0.47200 | -0.014968 | 0.014968 | 92.86 |
| 93 cm⁻¹ (Eu) | 6×6×6 | 500 | 0.47200 | -0.014968 | 0.014968 | 92.86 |
| 93 cm⁻¹ (Eu) | 4×4×4 | 650 | 0.47200 | -0.014998 | 0.014998 | 92.96 |
| 3524 cm⁻¹ (A2u) | 4×4×4 | 500 | 0.08877 | -4.080414 | 4.080413 | 3535.41 |
| 3524 cm⁻¹ (A2u) | 6×6×6 | 500 | 0.08877 | -4.080389 | 4.080388 | 3535.40 |
| 3524 cm⁻¹ (A2u) | 4×4×4 | 650 | 0.08877 | -4.077484 | 4.077484 | 3534.14 |

So the mode at 93 cm⁻¹ (Eu) moves by 0.00 for the finer mesh, 0.09 for the higher cutoff, 0.14 for freezing the mode in place of single atoms and 1.17 for the noise in the force constants, which add in quadrature to ±1.2 cm⁻¹.

So the mode at 3524 cm⁻¹ (A2u) moves by 0.01 for the finer mesh, 1.27 for the higher cutoff, 11.70 for freezing the mode in place of single atoms and 0.49 for the noise in the force constants, which add in quadrature to ±11.8 cm⁻¹.

A frozen mode moves its atoms further than the force constants' step does, so in a stiff bond the change from freezing it is largely that longer step's anharmonicity, and overstates the error.

The error bars are numerical, and rounded up. They leave out the functional's own error, which is usually the larger, and all effects of temperature.

### Against the learned potential

The search for structures calculated the same modes in its learned interatomic potential, which is neither PET-MAD nor PET-OMat, and returned the frequencies in the last column.

| Place | DFT (cm⁻¹) | Potential (cm⁻¹) |
| --- | --- | --- |
| 1 | 54 | 56 |
| 2 | 54 | 56 |
| 3 | 70 | 58 |
| 4 | 82 | 79 |
| 5 | 82 | 80 |
| 6 | 93 | 85 |
| 7 | 93 | 87 |
| 8 | 99 | 98 |
| 9 | 101 | 100 |
| 10 | 103 | 103 |
| 11 | 107 | 103 |
| 12 | 107 | 104 |
| 13 | 125 | 120 |
| 14 | 129 | 124 |
| 15 | 130 | 125 |
| 16 | 130 | 134 |
| 17 | 134 | 135 |
| 18 | 142 | 138 |
| 19 | 154 | 156 |
| 20 | 169 | 170 |
| 21 | 169 | 170 |
| 22 | 192 | 190 |
| 23 | 195 | 192 |
| 24 | 231 | 230 |
| 25 | 231 | 230 |
| 26 | 476 | 478 |
| 27 | 476 | 478 |
| 28 | 491 | 491 |
| 29 | 500 | 505 |
| 30 | 539 | 539 |
| 31 | 546 | 550 |
| 32 | 554 | 560 |
| 33 | 562 | 567 |
| 34 | 562 | 567 |
| 35 | 599 | 607 |
| 36 | 599 | 607 |
| 37 | 605 | 608 |
| 38 | 803 | 802 |
| 39 | 803 | 802 |
| 40 | 810 | 812 |
| 41 | 857 | 858 |
| 42 | 885 | 884 |
| 43 | 887 | 889 |
| 44 | 887 | 889 |
| 45 | 899 | 901 |
| 46 | 1554 | 1567 |
| 47 | 1554 | 1568 |
| 48 | 1600 | 1618 |
| 49 | 1614 | 1630 |
| 50 | 3455 | 3463 |
| 51 | 3457 | 3466 |
| 52 | 3457 | 3466 |
| 53 | 3457 | 3466 |
| 54 | 3519 | 3530 |
| 55 | 3519 | 3530 |
| 56 | 3520 | 3532 |
| 57 | 3524 | 3535 |

Paired in order of frequency, the learned potential's 57 optical modes differ from DFT's by 7 cm⁻¹ in root mean square, and by 18 at most. Above 100 cm⁻¹ the potential is 0.3% higher at the median. Its lowest is 56 cm⁻¹ and its highest 3535. Each method is on its own relaxed cell.

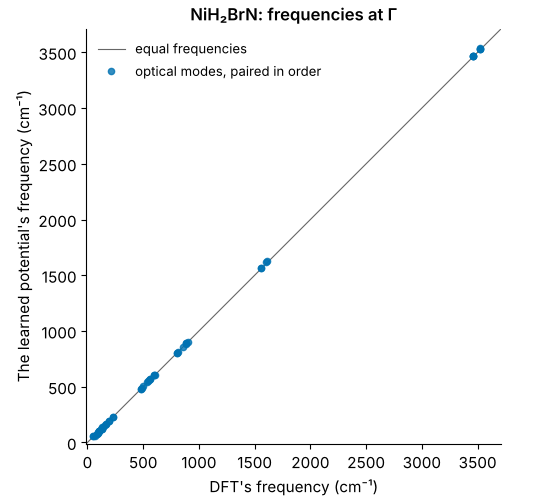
The optical frequencies at Γ of polymorph S53 of NiH2BrN, in the learned potential against DFT, paired in order of frequency and not by symmetry. An imaginary frequency is drawn as negative.


```
Our DFT code, r²SCAN+rVV10+U with spin, the search for a lower electronic state: 20 atoms (I4/mmm at rest), 3×3×3 k-points, 500 eV, 9 s on one NVIDIA H100 GPU
Our DFT code, r²SCAN+rVV10+U with spin, a relaxation of the cell and the atoms: 20 atoms (I4/mmm at rest), 4×4×4 k-points, 500 eV, 27 s on one NVIDIA H100 GPU
Our DFT code, r²SCAN+rVV10+U with spin, the forces and stress at rest: 20 atoms (I4/mmm at rest), 4×4×4 k-points, 500 eV, 5 s on one NVIDIA H100 GPU
Our DFT code, r²SCAN+rVV10+U with spin, the forces of a displaced cell: 20 atoms (I4/mmm at rest), 4×4×4 k-points, 500 eV, 9 s (median of 11 runs) on one NVIDIA H100 GPU
Our DFT code, r²SCAN+rVV10+U with spin, the forces of a frozen mode: 20 atoms (I4/mmm at rest), 4×4×4 k-points, 500 eV, 6 s (median of 4 runs) on one NVIDIA H100 GPU
Our DFT code, r²SCAN+rVV10+U with spin, the forces of a frozen mode: 20 atoms (I4/mmm at rest), 6×6×6 k-points, 500 eV, 10 s (median of 4 runs) on one NVIDIA H100 GPU
Our DFT code, r²SCAN+rVV10+U with spin, the forces of a frozen mode: 20 atoms (I4/mmm at rest), 4×4×4 k-points, 650 eV, 8 s (median of 4 runs) on one NVIDIA H100 GPU
```

### Limits

Only Γ was calculated, so these modes say nothing of distortions that enlarge the cell. They are harmonic, at 0 K.

## Thermal expansion and heat capacity of polymorph S53

The phonons here are calculated in the learned interatomic potential that was used for the structure search.

A harmonic crystal doesn't expand. A real one does because its frequencies change with strain, so that straining it can lower the phonons' free energy at the cost of some elastic energy. Two routes are taken. The first expands to first order about the static structure, which gives every direction. The second finds the least of the free energy over several volumes, which also gives the bulk modulus against temperature, but it keeps the static shape of the cell at each volume. Neither includes the change of frequency that the phonons' own amplitudes bring.

### Polymorph S53

The structure (I4/mmm, 20 atoms) was taken from DFT and relaxed again in the learned potential, since phonons need a structure at rest in the forces that are used. Its volume went from 12.363 to 12.427 Å³ per atom, a change of 0.5%, and the furthest that an atom moved within the cell was 0.047 Å. The conventional cell is then a = 8.093, b = 8.093 and c = 7.589 Å, with α = 90.0°, β = 90.0° and γ = 90.0°.

The force constants come from moving each of the 20 atoms of the primitive cell by ±0.02 Å along three axes, in a supercell of 3080 atoms. On a mesh of 10×10×10 wave vectors, which avoids Γ, the frequencies reach 106.00 THz and average 25.53 THz. The lowest is 0.28 THz, so none is imaginary.

The mesh's modes are spread as follows, per atom of the crystal. Each mode is divided among the elements by their shares of its kinetic energy.

| Frequency (THz) | All | H | N | Ni | Br |
| --- | --- | --- | --- | --- | --- |
| 0.00 to 3.53 | 0.7518 | 0.0083 | 0.0321 | 0.3089 | 0.4025 |
| 3.53 to 7.07 | 0.6370 | 0.0781 | 0.1387 | 0.2244 | 0.1959 |
| 7.07 to 10.60 | 0.0112 | 0.0042 | 0.0060 | 0.0006 | 0.0003 |
| 14.13 to 17.67 | 0.5054 | 0.1250 | 0.3181 | 0.0612 | 0.0011 |
| 17.67 to 21.20 | 0.0946 | 0.0644 | 0.0274 | 0.0026 | 0.0001 |
| 21.20 to 24.74 | 0.1361 | 0.1345 | 0.0007 | 0.0009 | 0.0000 |
| 24.74 to 28.27 | 0.2639 | 0.2248 | 0.0377 | 0.0014 | 0.0000 |
| 45.94 to 49.47 | 0.2000 | 0.1854 | 0.0146 | 0.0000 | 0.0000 |
| 102.48 to 106.01 | 0.4000 | 0.3752 | 0.0248 | 0.0000 | 0.0000 |

#### Heat capacity and entropy

With x = hν/kT, a mode adds k·x²eˣ/(eˣ − 1)² to the heat capacity, k[x/(eˣ − 1) − ln(1 − e⁻ˣ)] to the entropy, and hν/2 + kT ln(1 − e⁻ˣ) to the free energy. These are averaged over the mesh, and given per atom. The mean square frequency is 1767.70 THz², which corresponds to a Debye temperature of (h/k)·√(5⟨ν²⟩/3) = 2605 K.

| T (K) | Free energy (meV) | Energy (meV) | Entropy (k) | Cv (k) | Cv (J/(g K)) |
| --- | --- | --- | --- | --- | --- |
| 0 | 158.36 | 158.36 | 0.0000 | 0.0000 | 0.0000 |
| 30 | 158.28 | 158.58 | 0.1145 | 0.2848 | 0.0766 |
| 40 | 158.14 | 158.90 | 0.2215 | 0.4662 | 0.1253 |
| 50 | 157.90 | 159.38 | 0.3434 | 0.6278 | 0.1688 |
| 75 | 156.82 | 161.07 | 0.6580 | 0.9189 | 0.2471 |
| 100 | 155.08 | 163.26 | 0.9488 | 1.0987 | 0.2954 |
| 125 | 152.75 | 165.77 | 1.2085 | 1.2289 | 0.3304 |
| 150 | 149.89 | 168.54 | 1.4425 | 1.3389 | 0.3600 |
| 200 | 142.77 | 174.73 | 1.8547 | 1.5309 | 0.4116 |
| 250 | 133.98 | 181.69 | 2.2143 | 1.6934 | 0.4553 |
| 300 | 123.74 | 189.28 | 2.5354 | 1.8280 | 0.4915 |
| 350 | 112.18 | 197.41 | 2.8257 | 1.9383 | 0.5211 |
| 400 | 99.43 | 205.96 | 3.0906 | 2.0290 | 0.5455 |
| 450 | 85.58 | 214.87 | 3.3341 | 2.1043 | 0.5658 |
| 500 | 70.72 | 224.07 | 3.5592 | 2.1676 | 0.5828 |
| 600 | 38.27 | 243.21 | 3.9637 | 2.2685 | 0.6099 |
| 700 | 2.55 | 263.11 | 4.3196 | 2.3471 | 0.6311 |
| 800 | −36.07 | 283.62 | 4.6373 | 2.4120 | 0.6485 |
| 900 | −77.29 | 304.65 | 4.9247 | 2.4680 | 0.6636 |
| 1000 | −120.87 | 326.14 | 5.1874 | 2.5175 | 0.6769 |

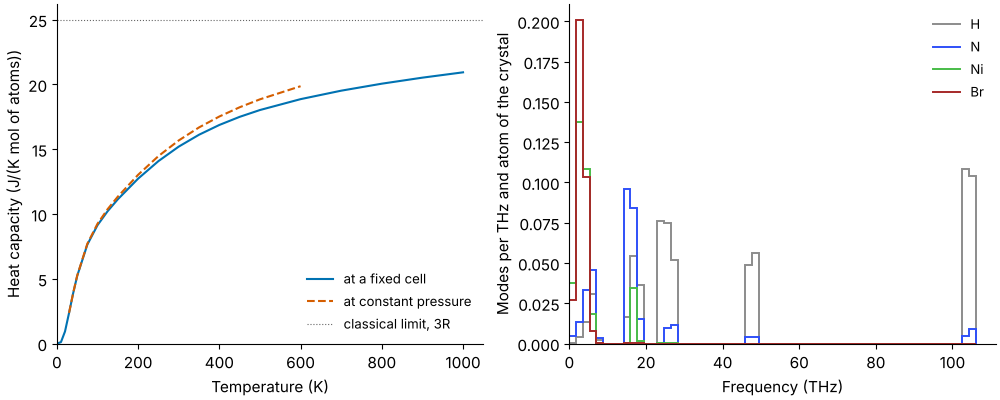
The lattice's heat capacity in S53 (left), and the density of the phonons from which it comes, divided among the elements by their shares of each mode's kinetic energy (right). The curve at constant pressure ends before the strain from warming passes 1.7% in the mean or 3% in one direction.

#### Stiffness

The cell was strained by ±0.6% in each of the six Voigt directions, with shears as engineering strains, and its atoms were relaxed each time. x, y and z are the Cartesian axes in which the conventional cell's unit vectors are a = (1.000, 0.000, 0.000), b = (0.000, 1.000, 0.000), c = (0.000, 0.000, 1.000). Stresses are in GPa, and positive in tension.

| Strain | xx | yy | zz | yz | xz | xy | Energy (meV/atom) | Largest shift (Å) |
| --- | --- | --- | --- | --- | --- | --- | --- | --- |
| +xx | 0.309 | 0.204 | 0.162 | 0.000 | 0.000 | 0.000 | 0.072 | 0.014 |
| −xx | −0.317 | −0.213 | −0.172 | 0.000 | 0.000 | 0.000 | 0.074 | 0.014 |
| +yy | 0.204 | 0.309 | 0.162 | 0.000 | 0.000 | 0.000 | 0.072 | 0.014 |
| −yy | −0.213 | −0.318 | −0.172 | 0.000 | 0.000 | 0.000 | 0.074 | 0.014 |
| +zz | 0.164 | 0.164 | 0.249 | 0.000 | 0.000 | 0.000 | 0.058 | 0.009 |
| −zz | −0.171 | −0.170 | −0.259 | 0.000 | 0.000 | 0.000 | 0.060 | 0.008 |
| +yz | −0.002 | −0.002 | −0.001 | 0.132 | 0.000 | 0.000 | 0.031 | 0.006 |
| −yz | −0.002 | −0.002 | −0.001 | −0.132 | 0.000 | 0.000 | 0.031 | 0.006 |
| +xz | −0.002 | −0.002 | −0.001 | 0.000 | 0.132 | 0.000 | 0.031 | 0.006 |
| −xz | −0.002 | −0.002 | −0.001 | 0.000 | −0.132 | 0.000 | 0.031 | 0.006 |
| +xy | −0.001 | −0.001 | −0.002 | 0.000 | 0.000 | 0.173 | 0.040 | 0.006 |
| −xy | −0.001 | −0.001 | −0.002 | 0.000 | 0.000 | −0.173 | 0.040 | 0.006 |

Each column of the stiffness is the difference between two such stresses over 0.012. So C₁₁ = (0.309 − (−0.317))/0.012 = 52.2 GPa. Making the matrix symmetric and giving it the relaxed structure's symmetry changes no entry by more than 0.1 GPa.

| C (GPa) | xx | yy | zz | yz | xz | xy |
| --- | --- | --- | --- | --- | --- | --- |
| xx | 52.2 | 34.7 | 27.9 | 0.0 | 0.0 | 0.0 |
| yy | 34.7 | 52.2 | 27.9 | 0.0 | 0.0 | 0.0 |
| zz | 27.9 | 27.9 | 42.4 | 0.0 | 0.0 | 0.0 |
| yz | 0.0 | 0.0 | 0.0 | 22.0 | 0.0 | 0.0 |
| xz | 0.0 | 0.0 | 0.0 | 0.0 | 22.0 | 0.0 |
| xy | 0.0 | 0.0 | 0.0 | 0.0 | 0.0 | 28.8 |

Its least eigenvalue is 17.4 GPa, so it resists every strain. Its inverse is the compliance S, and one over the sum of S's upper left nine entries is the static bulk modulus under even pressure, 35.4 GPa.

#### Grüneisen parameters

The force constants were calculated again in each of the twelve strained cells. A mode with eigenvector e and angular frequency ω then has γᵢ = −⟨e|∂D/∂εᵢ|e⟩/(2ω²) = −∂ln ω/∂εᵢ, where D is the dynamical matrix, and its volume parameter is the mean of γ along x, y and z. The optical modes at Γ are these. Each tensor is given the relaxed structure's symmetry, since a supercell can have less. Modes within 0.005 THz share their mean. No separate long-range electric term is added to the phonons, so the splitting of longitudinal from transverse optical modes is missing at Γ and rough near it.

| Mode | THz | Mostly | γ xx | γ yy | γ zz | γ volume |
| --- | --- | --- | --- | --- | --- | --- |
| 4 | 1.69 | Br 52% | −1.32 | −1.32 | 0.33 | −0.77 |
| 5 | 1.69 | Br 50% | −1.32 | −1.32 | 0.33 | −0.77 |
| 6 | 1.73 | Ni 97% | 6.38 | 6.38 | 5.09 | 5.95 |
| 7 | 2.38 | Br 54% | 3.47 | 3.47 | 3.44 | 3.46 |
| 8 | 2.38 | Br 55% | 3.47 | 3.47 | 3.44 | 3.46 |
| 9 | 2.57 | Br 71% | 2.60 | 2.60 | 0.87 | 2.02 |
| 10 | 2.57 | Br 71% | 2.60 | 2.60 | 0.87 | 2.02 |
| 11 | 2.96 | Ni 96% | 1.55 | 1.55 | 2.35 | 1.82 |
| 12 | 2.97 | Br 88% | 3.30 | 3.30 | 3.82 | 3.48 |
| 13 | 3.10 | Br 70% | 2.33 | 2.33 | 3.13 | 2.60 |
| 14 | 3.10 | Br 80% | 1.70 | 1.70 | 2.32 | 1.91 |
| 15 | 3.11 | Ni 63% | 1.70 | 1.70 | 2.32 | 1.91 |
| 16 | 3.61 | Br 98% | 2.22 | 2.22 | 5.20 | 3.21 |
| 17 | 3.72 | Br 59% | 2.91 | 2.91 | 2.63 | 2.82 |
| 18 | 3.72 | Br 59% | 2.91 | 2.91 | 2.63 | 2.82 |
| 19 | 4.02 | Br 96% | 0.61 | 0.61 | 0.94 | 0.72 |
| 20 | 4.05 | Ni 50% | 1.61 | 1.61 | 1.39 | 1.53 |
| 21 | 4.13 | N 59% | 0.03 | 0.03 | −0.99 | −0.31 |
| 22 | 4.67 | Ni 67% | 0.28 | 0.28 | 0.72 | 0.43 |
| 23 | 5.09 | Ni 64% | 0.24 | 0.24 | 0.41 | 0.30 |
| 24 | 5.10 | Ni 64% | 0.24 | 0.24 | 0.41 | 0.30 |
| 25 | 5.73 | N 45% | 0.15 | 0.15 | −1.29 | −0.33 |
| 26 | 5.77 | Ni 96% | 0.70 | 0.70 | 0.85 | 0.75 |
| 27 | 6.90 | N 56% | −0.36 | −0.36 | 1.48 | 0.25 |
| 28 | 6.91 | N 56% | −0.37 | −0.37 | 1.27 | 0.18 |
| 29 | 14.32 | N 86% | 0.33 | 0.33 | 0.25 | 0.31 |
| 30 | 14.33 | N 86% | 0.31 | 0.31 | 0.25 | 0.29 |
| 31 | 14.71 | N 82% | 0.26 | 0.26 | 0.20 | 0.24 |
| 32 | 15.13 | N 88% | 0.38 | 0.38 | 0.16 | 0.30 |
| 33 | 16.15 | H 67% | 0.31 | 0.31 | −0.28 | 0.11 |
| 34 | 16.49 | N 55% | 0.42 | 0.42 | 0.25 | 0.36 |
| 35 | 16.79 | N 59% | 0.45 | 0.45 | 0.29 | 0.40 |
| 36 | 17.00 | N 59% | 0.41 | 0.41 | 0.22 | 0.34 |
| 37 | 17.00 | N 59% | 0.41 | 0.41 | 0.22 | 0.34 |
| 38 | 18.19 | H 75% | 0.16 | 0.16 | 0.24 | 0.18 |
| 39 | 18.20 | H 75% | 0.20 | 0.20 | 0.27 | 0.22 |
| 40 | 18.25 | H 59% | 0.29 | 0.29 | −0.25 | 0.11 |
| 41 | 24.02 | H 99% | 0.06 | 0.06 | −0.39 | −0.09 |
| 42 | 24.04 | H 99% | 0.09 | 0.09 | −0.36 | −0.06 |
| 43 | 24.32 | H 100% | −0.06 | −0.06 | −0.02 | −0.05 |
| 44 | 25.74 | H 79% | −0.20 | −0.20 | 0.00 | −0.13 |
| 45 | 26.51 | H 98% | 0.06 | 0.06 | −0.01 | 0.04 |
| 46 | 26.64 | H 82% | −0.14 | −0.14 | 0.03 | −0.08 |
| 47 | 26.66 | H 82% | −0.13 | −0.13 | 0.04 | −0.07 |
| 48 | 27.02 | H 83% | −0.01 | −0.01 | −0.03 | −0.01 |
| 49 | 46.98 | H 92% | 0.03 | 0.03 | −0.08 | −0.01 |
| 50 | 46.99 | H 92% | 0.01 | 0.01 | −0.08 | −0.02 |
| 51 | 48.49 | H 93% | −0.03 | −0.03 | 0.13 | 0.02 |
| 52 | 48.87 | H 93% | −0.02 | −0.02 | 0.13 | 0.03 |
| 53 | 103.84 | H 96% | 0.05 | 0.05 | 0.05 | 0.05 |
| 54 | 103.89 | H 96% | 0.06 | 0.06 | 0.04 | 0.05 |
| 55 | 103.92 | H 96% | 0.05 | 0.05 | 0.05 | 0.05 |
| 56 | 103.93 | H 96% | 0.05 | 0.05 | 0.05 | 0.05 |
| 57 | 105.83 | H 92% | 0.06 | 0.06 | 0.03 | 0.05 |
| 58 | 105.83 | H 92% | 0.06 | 0.06 | 0.03 | 0.05 |
| 59 | 105.89 | H 92% | 0.06 | 0.06 | 0.03 | 0.05 |
| 60 | 105.99 | H 92% | 0.06 | 0.06 | 0.04 | 0.06 |

Over the whole mesh, with the branches numbered by frequency at each wave vector:

| Branch | Range (THz) | Mean γ | Its standard deviation | Heat capacity at 300 K (k) | Mostly |
| --- | --- | --- | --- | --- | --- |
| 1 | 0.28 to 2.10 | 1.60 | 0.93 | 0.996 | Ni 49% |
| 2 | 0.31 to 2.11 | 2.34 | 0.56 | 0.995 | Ni 56% |
| 3 | 0.42 to 2.19 | 2.36 | 0.64 | 0.993 | Ni 62% |
| 4 | 1.70 to 2.21 | 2.33 | 0.86 | 0.992 | Ni 67% |
| 5 | 1.72 to 2.31 | 2.28 | 1.22 | 0.990 | Ni 60% |
| 6 | 1.73 to 2.58 | 2.47 | 0.90 | 0.989 | Br 49% |
| 7 | 2.28 to 2.71 | 2.80 | 0.52 | 0.988 | Br 62% |
| 8 | 2.34 to 2.71 | 2.76 | 0.75 | 0.987 | Br 66% |
| 9 | 2.44 to 2.73 | 2.58 | 0.48 | 0.986 | Br 62% |
| 10 | 2.58 to 2.85 | 2.63 | 0.35 | 0.985 | Br 57% |
| 11 | 2.68 to 3.11 | 2.22 | 0.50 | 0.983 | Br 50% |
| 12 | 2.87 to 3.36 | 2.47 | 0.47 | 0.981 | Br 52% |
| 13 | 2.99 to 3.37 | 2.51 | 0.61 | 0.979 | Br 80% |
| 14 | 3.08 to 3.48 | 2.97 | 0.51 | 0.977 | Br 77% |
| 15 | 3.12 to 3.54 | 2.45 | 0.20 | 0.976 | Br 78% |
| 16 | 3.43 to 3.78 | 2.43 | 0.54 | 0.972 | Br 74% |
| 17 | 3.48 to 3.99 | 2.31 | 0.47 | 0.971 | Br 71% |
| 18 | 3.61 to 4.12 | 1.37 | 0.48 | 0.967 | Br 64% |
| 19 | 3.98 to 4.29 | 1.04 | 0.27 | 0.965 | Br 74% |
| 20 | 4.04 to 4.60 | 1.28 | 0.30 | 0.961 | Ni 46% |
| 21 | 4.15 to 4.78 | 0.57 | 0.49 | 0.956 | Ni 50% |
| 22 | 4.66 to 5.12 | 0.34 | 0.32 | 0.950 | Ni 51% |
| 23 | 4.96 to 5.23 | 0.43 | 0.19 | 0.946 | Ni 70% |
| 24 | 5.02 to 5.30 | 0.34 | 0.18 | 0.945 | Ni 60% |
| 25 | 5.13 to 5.72 | 0.31 | 0.36 | 0.939 | Ni 43% |
| 26 | 5.19 to 6.32 | 0.15 | 0.36 | 0.932 | N 37% |
| 27 | 5.68 to 6.89 | 0.09 | 0.11 | 0.918 | N 57% |
| 28 | 6.48 to 7.45 | 0.04 | 0.09 | 0.904 | N 54% |
| 29 | 14.30 to 14.36 | 0.30 | 0.01 | 0.657 | N 86% |
| 30 | 14.33 to 14.42 | 0.31 | 0.01 | 0.655 | N 86% |
| 31 | 14.66 to 14.84 | 0.23 | 0.01 | 0.642 | N 81% |
| 32 | 14.87 to 15.12 | 0.30 | 0.01 | 0.634 | N 87% |
| 33 | 16.16 to 16.60 | 0.24 | 0.12 | 0.577 | N 47% |
| 34 | 16.49 to 16.70 | 0.35 | 0.05 | 0.574 | N 55% |
| 35 | 16.60 to 16.94 | 0.30 | 0.08 | 0.568 | N 51% |
| 36 | 16.67 to 17.00 | 0.31 | 0.07 | 0.562 | N 55% |
| 37 | 16.92 to 17.22 | 0.28 | 0.06 | 0.556 | N 48% |
| 38 | 16.98 to 18.15 | 0.20 | 0.06 | 0.544 | H 54% |
| 39 | 17.32 to 18.34 | 0.17 | 0.02 | 0.528 | H 70% |
| 40 | 18.29 to 19.00 | 0.14 | 0.03 | 0.501 | H 65% |
| 41 | 23.24 to 24.06 | −0.08 | 0.02 | 0.338 | H 99% |
| 42 | 23.97 to 24.67 | −0.06 | 0.02 | 0.322 | H 99% |
| 43 | 24.19 to 24.96 | −0.07 | 0.02 | 0.314 | H 98% |
| 44 | 24.74 to 25.93 | −0.05 | 0.03 | 0.296 | H 96% |
| 45 | 25.87 to 26.47 | −0.10 | 0.03 | 0.277 | H 82% |
| 46 | 26.32 to 26.78 | −0.07 | 0.02 | 0.268 | H 81% |
| 47 | 26.41 to 26.94 | −0.06 | 0.02 | 0.262 | H 82% |
| 48 | 26.79 to 27.94 | −0.04 | 0.02 | 0.248 | H 82% |
| 49 | 46.77 to 47.64 | −0.02 | 0.01 | 0.030 | H 92% |
| 50 | 47.00 to 47.77 | −0.01 | 0.01 | 0.029 | H 93% |
| 51 | 47.76 to 48.61 | 0.01 | 0.01 | 0.027 | H 93% |
| 52 | 47.93 to 48.87 | 0.02 | 0.01 | 0.026 | H 93% |
| 53 | 103.83 to 103.88 | 0.05 | 0.00 | 0.000 | H 96% |
| 54 | 103.84 to 103.90 | 0.05 | 0.00 | 0.000 | H 96% |
| 55 | 103.88 to 103.93 | 0.05 | 0.00 | 0.000 | H 96% |
| 56 | 103.92 to 104.04 | 0.05 | 0.00 | 0.000 | H 96% |
| 57 | 105.83 to 105.86 | 0.05 | 0.00 | 0.000 | H 92% |
| 58 | 105.83 to 105.89 | 0.05 | 0.00 | 0.000 | H 92% |
| 59 | 105.87 to 105.90 | 0.05 | 0.00 | 0.000 | H 92% |
| 60 | 105.90 to 106.00 | 0.06 | 0.00 | 0.000 | H 92% |

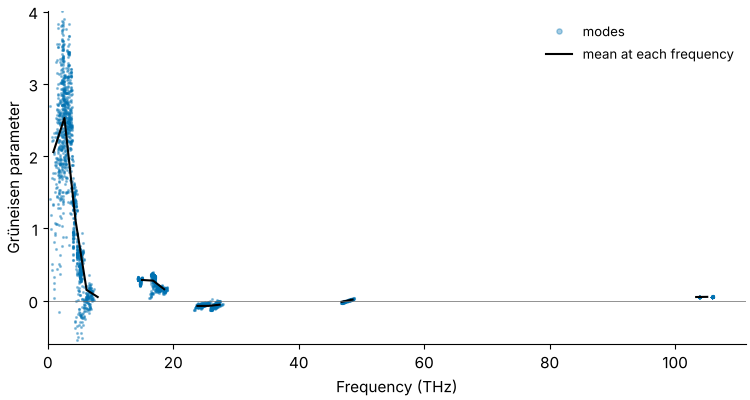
The volume Grüneisen parameters of 2,500 modes of S53 picked at random from the mesh, of which 10 lie outside the plot. A positive one softens as the crystal swells. Modes with a negative one hold 11.2% of the heat capacity at 300 K.

#### Expansion to first order

Warming at a fixed cell builds up a thermal pressure, positive in compression, whose slope with temperature is Σ c·γᵢ/V over the modes, where c is a mode's heat capacity. Letting the cell yield turns that into α = S·Σ c·γ/V. At 300 K, Cv = 1.8280 k per atom and V = 12.427 Å³ per atom, so Cv/V = 2.0309 MPa/K.

| Direction | γ, weighted by heat capacity | Thermal pressure's slope (MPa/K) | α (10⁻⁶/K) |
| --- | --- | --- | --- |
| xx | 1.280 | 2.600 | 14.46 |
| yy | 1.280 | 2.600 | 14.46 |
| zz | 1.402 | 2.846 | 48.12 |
| yz | 0.000 | 0.000 | 0.00 |
| xz | 0.000 | 0.000 | 0.00 |
| xy | 0.000 | 0.000 | 0.00 |

The first three add up to a volume coefficient of 77.0×10⁻⁶/K, and the shears are engineering strains. The tensor's principal values are 14.5, 14.5, 48.1×10⁻⁶/K. Zero-point motion alone swells the static cell by 0.80% in volume. The heat capacity at constant pressure adds T·V·α·C·α, which is 0.0573 k per atom at 300 K.

| T (K) | γ = αBV/Cv | α along a (10⁻⁶/K) | along b | along c | α volume | Volume over the static one (%) | Cp (J/(K mol of atoms)) |
| --- | --- | --- | --- | --- | --- | --- | --- |
| 30 | 2.287 | 3.84 | 3.84 | 12.75 | 20.44 | 0.817 | 2.371 |
| 40 | 2.233 | 6.27 | 6.27 | 20.13 | 32.66 | 0.844 | 3.888 |
| 50 | 2.151 | 8.09 | 8.09 | 26.20 | 42.38 | 0.881 | 5.244 |
| 75 | 1.984 | 10.57 | 10.57 | 36.07 | 57.20 | 1.008 | 7.706 |
| 100 | 1.872 | 11.61 | 11.61 | 41.32 | 64.55 | 1.161 | 9.247 |
| 125 | 1.781 | 12.21 | 12.21 | 44.24 | 68.67 | 1.328 | 10.376 |
| 150 | 1.696 | 12.67 | 12.67 | 45.92 | 71.26 | 1.503 | 11.337 |
| 200 | 1.547 | 13.43 | 13.43 | 47.46 | 74.33 | 1.868 | 13.025 |
| 250 | 1.431 | 14.02 | 14.02 | 47.97 | 76.02 | 2.245 | 14.467 |
| 300 | 1.343 | 14.46 | 14.46 | 48.12 | 77.04 | 2.627 | 15.675 |
| 350 | 1.277 | 14.78 | 14.78 | 48.13 | 77.69 | 3.014 | 16.681 |
| 400 | 1.227 | 15.01 | 15.01 | 48.10 | 78.13 | 3.404 | 17.522 |
| 450 | 1.188 | 15.19 | 15.19 | 48.07 | 78.44 | 3.795 | 18.235 |
| 500 | 1.157 | 15.32 | 15.32 | 48.03 | 78.67 | 4.188 | 18.848 |
| 600 | 1.109 | 15.49 | 15.49 | 47.98 | 78.97 | 4.976 | 19.860 |

Under 30 K the mesh is too coarse for the few modes that count. By 700 K the strain from warming has passed 1.7% in the mean or 3% in one direction, and a theory of first order gives no value.

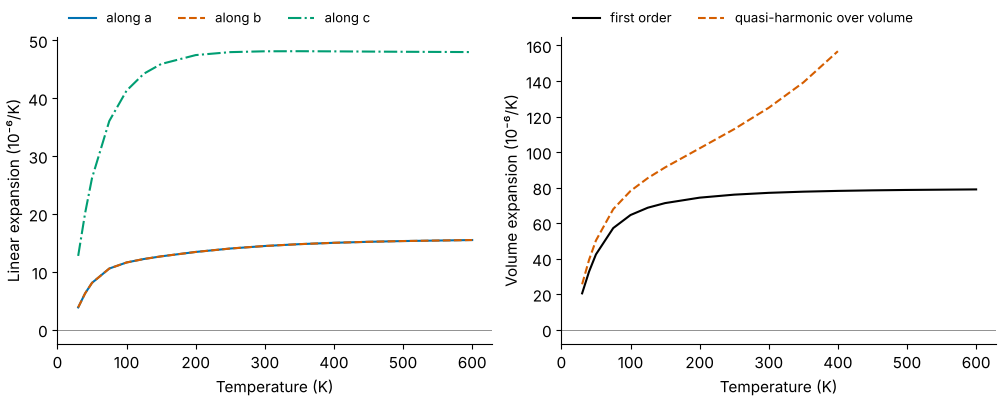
The coefficients of thermal expansion of S53, along the conventional cell's axes to first order (left) and of its volume (right). The first-order curves end before the strain from warming passes 1.7% in the mean or 3% in one direction. The quasi-harmonic curve ends where its least free energy leaves the volumes in the fit, or at 1,000 K.

#### The quasi-harmonic approximation over volume

At each of these volumes the cell's shape and the atoms were relaxed in the static potential, and the phonons were calculated again. Energies are in meV per atom, the static one being measured from the static minimum.

| Change (%) | Volume (Å³/atom) | Static energy | Static pressure (GPa) | Lowest mode (THz) | Mean (THz) | Phonons' free energy at 0 K | 300 K | 600 K | 900 K | In the fit |
| --- | --- | --- | --- | --- | --- | --- | --- | --- | --- | --- |
| −3.5 | 11.992 | 1.83 | 1.403 | 0.30 | 25.657 | 159.16 | 126.20 | 42.89 | −70.47 | yes |
| −2.0 | 12.179 | 0.58 | 0.760 | 0.29 | 25.600 | 158.81 | 125.15 | 40.94 | −73.35 | yes |
| −1.0 | 12.303 | 0.14 | 0.366 | 0.29 | 25.564 | 158.58 | 124.46 | 39.62 | −75.29 | yes |
| 0.0 | 12.427 | 0.00 | 0.000 | 0.28 | 25.528 | 158.36 | 123.74 | 38.27 | −77.29 | yes |
| 1.0 | 12.551 | 0.13 | −0.342 | 0.28 | 25.494 | 158.15 | 123.02 | 36.90 | −79.32 | yes |
| 2.0 | 12.676 | 0.52 | −0.660 | 0.27 | 25.459 | 157.94 | 122.26 | 35.44 | −81.47 | yes |
| 3.5 | 12.862 | 1.55 | −1.094 | 0.26 | 25.409 | 157.63 | 121.05 | 33.12 | −84.91 | yes |
| 5.0 | 13.048 | 3.05 | −1.481 | 0.24 | 25.362 | 157.33 | 119.77 | 30.65 | −88.59 | yes |
| 7.0 | 13.297 | 5.71 | −1.928 | 0.44i | 25.298 | 156.94 | 117.85 | 26.97 | −94.01 | no |
| 9.5 | 13.608 | 9.28 | −1.921 | 0.67i | 25.303 | 156.98 | 119.24 | 30.67 | −87.70 | no |

Modes that are imaginary or under 0.1 THz are left out of the sums, and take their entropy with them. So the fit uses the longest run of volumes round the static one in which a real lowest mode keeps a third of its frequency, the share that is left out changes by under 0.05%, the cell relaxed, and the results lie on smooth curves.

The static energy is fitted by a third-order Birch–Murnaghan curve, which gives the calculated pressures within 0.01 GPa, and the phonons' free energy by a parabola, which misses it at 300 K by at most 0.022 meV per atom. Their sum F is least at the equilibrium volume. There B = V·∂²F/∂V², α = (∂s/∂V)/B with s the entropy, and Cp = Cv + T·V·B·α².

| T (K) | Volume (Å³/atom) | B (GPa) | α volume (10⁻⁶/K) | The same to first order | Cp (J/(K mol of atoms)) |
| --- | --- | --- | --- | --- | --- |
| 0 | 12.5269 | 34.3 | 0.0 | 0.0 | 0.000 |
| 50 | 12.5396 | 33.7 | 50.2 | 42.4 | 5.353 |
| 75 | 12.5586 | 33.0 | 67.8 | 57.2 | 7.810 |
| 100 | 12.5816 | 32.3 | 78.1 | 64.5 | 9.354 |
| 125 | 12.6072 | 31.5 | 85.3 | 68.7 | 10.496 |
| 150 | 12.6352 | 30.7 | 91.4 | 71.3 | 11.480 |
| 200 | 12.6964 | 29.1 | 102.1 | 74.3 | 13.240 |
| 250 | 12.7648 | 27.4 | 112.9 | 76.0 | 14.793 |
| 300 | 12.8409 | 25.6 | 124.9 | 77.0 | 16.164 |
| 350 | 12.9259 | 23.7 | 139.2 | 77.7 | 17.402 |
| 400 | 13.0215 | 21.7 | 156.8 | 78.1 | 18.577 |

By 450 K the least free energy has left the volumes in the fit, and no value is given.

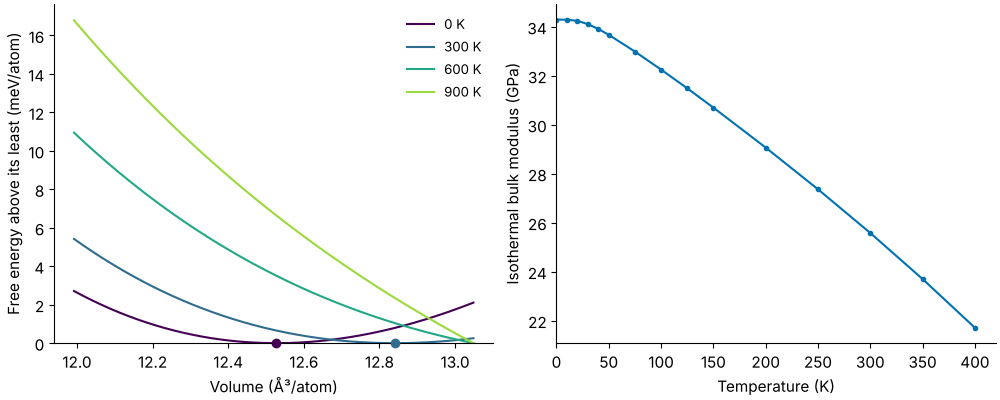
The fitted quasi-harmonic free energy of S53 against volume, each curve measured from its own lowest value, with a dot on each minimum that lies inside the range (left). The bulk modulus is the curvature at the minimum (right).

#### Error bars

The first-order calculation was repeated with a supercell of 1460 atoms, a mesh of 8×8×6 and strains of ±1.0%. Its lowest mode is 0.36 THz. At 300 K the two runs give the following.

| Run | α along a (10⁻⁶/K) | along b | along c | α volume | γ = αBV/Cv | Static B (GPa) | Cp (J/(K mol of atoms)) | Entropy (J/(K mol of atoms)) |
| --- | --- | --- | --- | --- | --- | --- | --- | --- |
| Main | 14.46 | 14.46 | 48.12 | 77.04 | 1.34 | 35.40 | 15.68 | 21.08 |
| Repeated | 14.19 | 14.19 | 48.49 | 76.87 | 1.34 | 35.42 | 15.67 | 21.08 |

The fit over volume was repeated without an outer volume.

| Fit | B (GPa) | α volume (10⁻⁶/K) |
| --- | --- | --- |
| All volumes | 25.58 | 124.95 |
| Without the smallest | 24.78 | 130.33 |
| Without the largest | 26.36 | 118.43 |

The potential was tested against r²SCAN+rVV10 (with 2 of the cell's spins up and 2 down, and U = 2.20 eV on Ni, from the calculation of U) in a cell of 20 atoms of S53, at rest and with every atom moved at random by about 0.06 Å along each axis, one way and then the opposite way. The part of the forces that changes sign is harmonic, and the part that keeps its sign is anharmonic.

| Part | DFT's rms force (eV/Å) | The potential's over DFT's, by least squares | Rms miss |
| --- | --- | --- | --- |
| Harmonic | 1.3868 | 1.02 | 3% |
| Anharmonic | 0.2665 | 1.01 | 5% |

Scaling each set of constants to match DFT gives a further row. The expansion goes as the cubic constants over the square of the harmonic ones, γ as their plain ratio, B as the harmonic ones, and the entropy as −1.5R times their logarithm.

| Value | Source | Arithmetic | Change |
| --- | --- | --- | --- |
| Volume expansion, first order (10⁻⁶/K) | supercell, mesh and strain | 76.87 − 77.04 | −0.17 |
| Volume expansion, first order (10⁻⁶/K) | the two theories | 124.95 − 77.04 | 47.91 |
| Volume expansion, first order (10⁻⁶/K) | the potential against DFT | 77.04 × (1.02²/1.01 − 1) | 2.32 |
| Volume expansion, quasi-harmonic over volume (10⁻⁶/K) | the two theories | 77.04 − 124.95 | −47.91 |
| Volume expansion, quasi-harmonic over volume (10⁻⁶/K) | the fit's range | 118.43 − 124.95 | −6.52 |
| Volume expansion, quasi-harmonic over volume (10⁻⁶/K) | the potential against DFT | 124.95 × (1.02²/1.01 − 1) | 3.76 |
| Grüneisen parameter, αBV/Cv | supercell, mesh and strain | 1.34 − 1.34 | 0.00 |
| Grüneisen parameter, αBV/Cv | the two theories | 47.91 × 0.0174, which is BV/Cv in 10⁶ K | 0.83 |
| Grüneisen parameter, αBV/Cv | the potential against DFT | 1.34 × (1.02/1.01 − 1) | 0.01 |
| Cp (J/(K mol of atoms)) | supercell, mesh and strain | 15.67 − 15.68 | −0.01 |
| Cp (J/(K mol of atoms)) | the expansion's bar | 2 × 47.97/77.04 × 0.48, which is Cp − Cv | 0.60 |
| Vibrational entropy (J/(K mol of atoms)) | supercell, mesh and strain | 21.08 − 21.08 | 0.00 |
| Vibrational entropy (J/(K mol of atoms)) | the potential against DFT | 1.5R × ln 1.02 | 0.25 |
| Static bulk modulus (GPa) | supercell, mesh and strain | 35.42 − 35.40 | 0.02 |
| Static bulk modulus (GPa) | the potential against DFT | 35.40 × (1/1.02 − 1) | −0.69 |
| Bulk modulus, quasi-harmonic over volume (GPa) | the fit's range | 24.78 − 25.58 | −0.80 |
| Bulk modulus, quasi-harmonic over volume (GPa) | the potential against DFT | 25.58 × (1/1.02 − 1) | −0.50 |

A value's bar is the root of the sum of the squares of its changes, and at least one in the last place that is printed.

### The polymorph's values

| At 300 K | Value | Error bar | The bar covers |
| --- | --- | --- | --- |
| Volume expansion, first order (10⁻⁶/K) | 77.0 | ±48.0 | supercell, mesh and strain; the two theories; the potential against DFT |
| Volume expansion, quasi-harmonic over volume (10⁻⁶/K) | 124.9 | ±48.5 | the two theories; the fit's range; the potential against DFT |
| Grüneisen parameter, αBV/Cv | 1.34 | ±0.83 | supercell, mesh and strain; the two theories; the potential against DFT |
| Cp (J/(K mol of atoms)) | 15.68 | ±0.60 | supercell, mesh and strain; the expansion's bar |
| Vibrational entropy (J/(K mol of atoms)) | 21.08 | ±0.25 | supercell, mesh and strain; the potential against DFT |
| Static bulk modulus (GPa) | 35.4 | ±0.7 | supercell, mesh and strain; the potential against DFT |
| Bulk modulus, quasi-harmonic over volume (GPa) | 25.6 | ±0.9 | the fit's range; the potential against DFT |
| Cp (J/(g K)) | 0.507 | ±0.019 | supercell, mesh and strain; the expansion's bar |
| Debye temperature of the hot limit, from the mean square frequency (K) | 2605 | not calculated | nothing |

The linear expansion of S53 at 300 K, to first order and in 10⁻⁶/K, is:

| Run | Along a | Along b | Along c | Least principal value | Middle | Greatest |
| --- | --- | --- | --- | --- | --- | --- |
| Main | 14.5 | 14.5 | 48.1 | 14.5 | 14.5 | 48.1 |
| Repeated with other settings | 14.2 | 14.2 | 48.5 | 14.2 | 14.2 | 48.5 |

As a test, six supercells were drawn from the harmonic phonons' own distribution of displacements, with zero-point motion. This is the rms force that the harmonic constants miss in them, as a share of the whole, at the first of 100, 300 and 600 K where it passes 40%. The test's supercell is smaller than the phonons', and has harmonic constants of its own. A large share need not shift an element's mean frequency much.

| T (K) | All atoms of S53 | H | N | Ni | Br |
| --- | --- | --- | --- | --- | --- |
| 100 | 44% | 44% | 44% | 20% | 26% |

No bar covers anharmonicity beyond the quasi-harmonic level or the functional's error. The test against DFT enters only as overall ratios of the forces in a fixed cell, and strains nothing, so the potential's error can be far over these bars, most of all in the bulk modulus. The potential has no spins, so magnetic order, its heat capacity and its coupling to the lattice are left out. In S53 44% of the rms force at 100 K isn't harmonic, so its values at that temperature and above are rough. No separate long-range electric term is added to the phonons, so the splitting of longitudinal from transverse optical modes is missing at Γ and rough near it. Values above room temperature assume that the phase survives.

The route over volume fits a parabola to the phonons' free energy and entropy. On the same volumes, other polynomials give:

| T (K) | Fit | Volume expansion (10⁻⁶/K) | Bulk modulus (GPa) |
| --- | --- | --- | --- |
| 300 | Parabola, as above | 124.9 | 25.6 |
| 300 | Cubic | 138.7 | 23.3 |
| 300 | Quartic | 135.4 | 24.0 |

So these quasi-harmonic values hang on the fit's order, which no bar covers. The higher orders also follow the noise more, so they don't replace the parabola's.

## Optical properties of NiH2BrN in polymorph S53

It is one ordered structure, in space group I4/mmm.

#### Set-up

The cell has 20 atoms, and these vectors in Å, which fix the axes x, y and z and all fractional coordinates: a₁ = (-4.0544, 4.0544, 3.7603); a₂ = (4.0544, -4.0544, 3.7603); a₃ = (4.0544, 4.0544, -3.7603). The ground state is that of r²SCAN+rVV10 in VASP, at 600 eV on a 4×4×4 mesh, with 128 valence electrons. A Hubbard U − J of 2.2 eV on the d shell of Ni is added, as calculated in VASP for this composition, chosen within the range tried to match HSE06's moment, and the structure is kept as it was relaxed, without a U and with the relaxation's own spins. The spins are in the lowest collinear order that was found for a cell of 20 atoms, with opposed sublattices.

```
       N       E                     dE             d eps       ncg     rms          rms(c)
DAV:   1     0.272525478496E+04    0.27253E+04   -0.64473E+04  7140   0.367E+03
DAV:   2     0.368558069963E+03   -0.23567E+04   -0.22105E+04  7860   0.123E+03
DAV:   3    -0.134706902496E+03   -0.50326E+03   -0.46456E+03  8656   0.740E+02
DAV:   4    -0.209539245162E+03   -0.74832E+02   -0.70056E+02  8552   0.348E+02
DAV:   5    -0.219560935823E+03   -0.10022E+02   -0.95574E+01  8664   0.171E+02
DAV:   6    -0.221031134063E+03   -0.14702E+01   -0.13976E+01  8656   0.502E+01    0.423E+01
DAV:   7    -0.167712333444E+03    0.53319E+02   -0.14676E+02  8032   0.359E+02    0.165E+01
DAV:   8    -0.168177420060E+03   -0.46509E+00   -0.12970E+01  8192   0.749E+01    0.110E+01
DAV:   9    -0.168573424757E+03   -0.39600E+00   -0.74811E+00  8704   0.502E+01    0.628E+00
DAV:  10    -0.168900828413E+03   -0.32740E+00   -0.14718E+00  8656   0.351E+01    0.334E+00
DAV:  11    -0.168962626286E+03   -0.61798E-01   -0.54746E-01  8464   0.166E+01    0.132E+00
DAV:  12    -0.168983641566E+03   -0.21015E-01   -0.89761E-02  8096   0.152E+01    0.573E-01
DAV:  13    -0.168992420441E+03   -0.87789E-02   -0.17127E-02  8632   0.323E+00    0.244E-01
DAV:  14    -0.168993452908E+03   -0.10325E-02   -0.56210E-03  8600   0.212E+00    0.111E-01
DAV:  15    -0.168993496429E+03   -0.43522E-04   -0.63371E-04  8144   0.122E+00    0.613E-02
DAV:  16    -0.168993641333E+03   -0.14490E-03   -0.37068E-04  8376   0.432E-01    0.293E-02
DAV:  17    -0.168993636647E+03    0.46864E-05   -0.82705E-05  6368   0.391E-01    0.109E-02
DAV:  18    -0.168993604256E+03    0.32391E-04   -0.18798E-05  4296   0.102E-01    0.561E-03
DAV:  19    -0.168993607057E+03   -0.28011E-05   -0.57417E-06  3800   0.710E-02
   1 F= -.16899361E+03 E0= -.16899361E+03  d E =-.216213E-50  mag=     0.0000
```

Its density was then held while many empty bands were found on other meshes. ε₂ is the sum of the squared dipoles of all the vertical transitions at each energy, integrated by tetrahedra, and ε₁ follows from it by the Kramers–Kronig relation. This treats electrons and holes as independent, so it has no excitons, no local fields and no transitions that need a phonon. These are the optical run's main settings.

```
ENCUT = 600
NBANDS = 148
ISMEAR = -5
SIGMA = 0.03
ISPIN = 2
LDAU = True
LDAUL = -1 -1 2 -1
LDAUU = 0.0 0.0 2.2 0.0
METAGGA = R2SCAN
LUSE_VDW = True
BPARAM = 11.95
CPARAM = 0.0093
ICHARG = 11
LOPTICS = True
OMEGAMAX = 120
NEDOS = 12001
CSHIFT = 1e-06
```

#### Convergence

On the 4×4×4 mesh VASP's real part begins with the static tensor:

```
  frequency dependent      REAL DIELECTRIC FUNCTION (independent particle, no local field effects) density-density
     E(ev)        X           Y           Z          XY          YZ          ZX
    0.000000    4.209207    4.209207    4.313820    0.000000   -0.000000    0.000000
```

On the 5×5×5 mesh VASP's real part begins with the static tensor:

```
  frequency dependent      REAL DIELECTRIC FUNCTION (independent particle, no local field effects) density-density
     E(ev)        X           Y           Z          XY          YZ          ZX
    0.000000    4.214744    4.214744    4.322035    0.000000    0.000000    0.000000
```

| Mesh | Distinct points | Bands | Complete to (eV) | Least direct gap (eV) | ε₁(0) along x | Along y | Along z | Mean |
| --- | --- | --- | --- | --- | --- | --- | --- | --- |
| 4×4×4 | 13 | 152 | 26.3 | 2.132 | 4.209 | 4.209 | 4.314 | 4.244 |
| 5×5×5 | 18 | 152 | 26.07 | 2.132 | 4.215 | 4.215 | 4.322 | 4.250 |

A run is complete up to its top band's lowest level, measured from the valence top. VASP rounds the number of bands up to suit its processors, so two meshes can have unlike numbers. The finer mesh is the one used from here on. As a check, the static limit was also summed directly from the dipoles at the mesh's points, as ε = 1 + (8π e²/V) Σ w r²/ΔE, where r² is the squared dipole as a mean over x, y and z, with e² = 14.400 eV Å, V = 247.25 Å³ and w each point's weight with its spins. That gives 4.255, against 4.250 from VASP. Up to 24 eV, where both runs are complete, this sum is 4.200 on the coarser mesh and 4.199 on the finer. The table shows how this sum and the oscillator strengths build up with the transitions' energy.

| Up to (eV) | ε₁(0) so far | Electrons' worth of strength |
| --- | --- | --- |
| 3 | 1.091 | 0.12 |
| 4 | 1.307 | 0.61 |
| 5 | 1.671 | 1.91 |
| 6 | 1.942 | 3.38 |
| 7 | 2.145 | 4.92 |
| 8 | 2.438 | 7.90 |
| 9 | 2.819 | 12.83 |
| 10 | 3.150 | 18.17 |
| 12 | 3.594 | 27.66 |
| 14 | 3.856 | 35.49 |
| 16 | 3.994 | 40.99 |
| 18 | 4.074 | 45.10 |
| 20 | 4.136 | 49.14 |
| 22 | 4.173 | 52.04 |
| 24 | 4.199 | 54.51 |
| 26 | 4.221 | 56.98 |
| 28 | 4.236 | 58.84 |
| 30 | 4.244 | 60.07 |
| all | 4.255 | 65.33 |

A complete set of bands would give about the cell's 128 electrons, so 63 are missing, all in transitions above 26.07 eV. One electron's strength at the energy ΔE adds (4π e² ħ²/mV)/ΔE² = 5.58 eV²/ΔE² to the static permittivity. So the permittivity here is too low, by at most 63 × 5.58/26.07² = 0.51, and by less as far as those transitions lie higher.

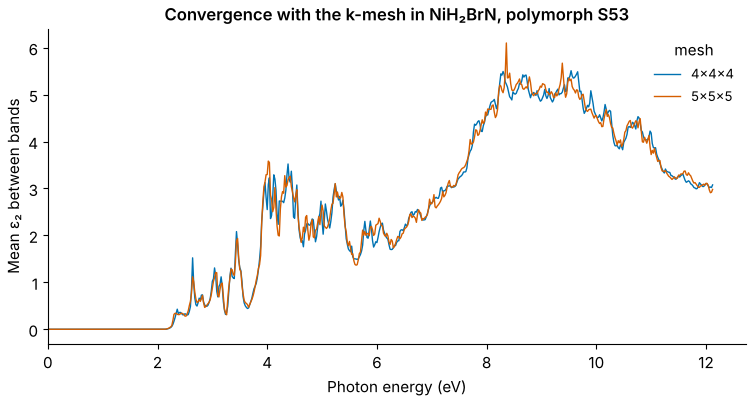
The mean ε₂ of transitions between bands on each k-mesh, as calculated, with no shift and no further smoothing.

#### The gap

The band edges were sought on the finer mesh and in a further run at the held density, at Γ and at the points where the band edges lay without a U. These are VASP's levels in eV round the gap, where the edges and the least direct gap lie. The two spins have the same levels, so either stands for both.

```
 spin component 1
 k-point     1 :       0.0000    0.0000    0.0000
  band No.  band energies     occupation
     63       1.7324      1.00000
     64       2.3487      1.00000
     65       4.4805      0.00000
     66       4.4986      0.00000
 spin component 2
 k-point     3 :       0.4000    0.0000    0.0000
  band No.  band energies     occupation
     63       1.5938      1.00000
     64       1.9579      1.00000
     65       4.2165      0.00000
     66       4.3713      0.00000
```

So r²SCAN+rVV10+U has the valence top at Γ and the conduction bottom at (0.4, 0, 0), and its gap is 4.2165 − 2.3487 = 1.868 eV. The least direct gap is 2.132 eV, at Γ.

A semilocal functional tends to make gaps too narrow, so the levels were calculated again in the hybrid HSE06, with no U. A gap needs fewer k-points than a spectrum does. It was run at 500 eV on a 3×3×3 mesh, with the points where the band edges lay without a U added at no weight where the mesh lacks them. r²SCAN+U was run first with the same settings and no rVV10, to give the starting orbitals and a gap to compare with.

```
 spin component 1
 k-point     1 :       0.0000    0.0000    0.0000
  band No.  band energies     occupation
     63       1.7418      1.00000
     64       2.3555      1.00000
     65       4.4954      0.00000
     66       4.5149      0.00000
 spin component 2
 k-point     2 :       0.3333    0.0000    0.0000
  band No.  band energies     occupation
     63       1.6222      1.00000
     64       2.0339      1.00000
     65       4.2679      0.00000
     66       4.4215      0.00000
```

Its gap is 4.2679 − 2.3555 = 1.912 eV, and its least direct gap among these few points 2.140 eV. The hybrid then took these settings and cycles.

```
ENCUT = 500
NBANDS = 72
ISPIN = 2
GGA = PE
LHFCALC = True
HFSCREEN = 0.20787
PRECFOCK = Fast
```

```
       N       E                     dE             d eps       ncg     rms          rms(c)
DAV:   1    -0.114241793122E+03   -0.11424E+03   -0.13775E+00  3646   0.260E+01    0.692E-01
DAV:   2    -0.114261586930E+03   -0.19794E-01   -0.20302E-01  3802   0.100E+01    0.453E-01
DAV:   3    -0.114262939077E+03   -0.13521E-02   -0.24107E-02  3616   0.415E+00    0.303E-01
DAV:   4    -0.114262328018E+03    0.61106E-03   -0.31323E-03  2310   0.165E+00    0.222E-01
DAV:   5    -0.114261748611E+03    0.57941E-03   -0.11856E-03  1666   0.729E-01    0.159E-01
DAV:   6    -0.114261610247E+03    0.13836E-03   -0.17585E-03  1674   0.643E-01    0.112E-01
DAV:   7    -0.114261616529E+03   -0.62818E-05   -0.71218E-04  1328   0.626E-01
   1 F= -.11426162E+03 E0= -.11426162E+03  d E =-.850377E-94  mag=     0.0000
```

These are its levels at every point that was run.

```
 spin component 1
 k-point     1 :       0.0000    0.0000    0.0000
  band No.  band energies     occupation
     63       1.1445      1.00000
     64       1.7954      1.00000
     65       4.8792      0.00000
     66       4.9093      0.00000
 k-point     2 :       0.3333    0.0000    0.0000
  band No.  band energies     occupation
     63       1.1512      1.00000
     64       1.4793      1.00000
     65       4.7912      0.00000
     66       4.8600      0.00000
 k-point     3 :       0.3333    0.3333    0.0000
  band No.  band energies     occupation
     63       1.0794      1.00000
     64       1.2313      1.00000
     65       4.6490      0.00000
     66       4.8101      0.00000
 k-point     4 :      -0.3333    0.3333    0.0000
  band No.  band energies     occupation
     63       1.1075      1.00000
     64       1.4071      1.00000
     65       4.7081      0.00000
     66       4.9353      0.00000
 k-point     5 :      -0.3333    0.3333    0.3333
  band No.  band energies     occupation
     63       0.3422      1.00000
     64       0.9925      1.00000
     65       4.7208      0.00000
     66       4.9258      0.00000
 k-point     6 :      -0.3333   -0.3333    0.3333
  band No.  band energies     occupation
     63       0.5755      1.00000
     64       0.9820      1.00000
     65       4.7915      0.00000
     66       4.8578      0.00000
 k-point     7 :       0.0000    0.0000    0.2500
  band No.  band energies     occupation
     63       1.1041      1.00000
     64       1.5405      1.00000
     65       4.7424      0.00000
     66       4.9433      0.00000
 spin component 2
 k-point     1 :       0.0000    0.0000    0.0000
  band No.  band energies     occupation
     63       1.1445      1.00000
     64       1.7954      1.00000
     65       4.8792      0.00000
     66       4.9092      0.00000
 k-point     2 :       0.3333    0.0000    0.0000
  band No.  band energies     occupation
     63       1.0381      1.00000
     64       1.4403      1.00000
     65       4.6223      0.00000
     66       4.7885      0.00000
 k-point     3 :       0.3333    0.3333    0.0000
  band No.  band energies     occupation
     63       1.0794      1.00000
     64       1.2313      1.00000
     65       4.6489      0.00000
     66       4.8100      0.00000
 k-point     4 :      -0.3333    0.3333    0.0000
  band No.  band energies     occupation
     63       1.1075      1.00000
     64       1.4071      1.00000
     65       4.7081      0.00000
     66       4.9352      0.00000
 k-point     5 :      -0.3333    0.3333    0.3333
  band No.  band energies     occupation
     63       0.7199      1.00000
     64       0.8401      1.00000
     65       4.7779      0.00000
     66       4.8777      0.00000
 k-point     6 :      -0.3333   -0.3333    0.3333
  band No.  band energies     occupation
     63       0.5755      1.00000
     64       0.9820      1.00000
     65       4.7914      0.00000
     66       4.8578      0.00000
 k-point     7 :       0.0000    0.0000    0.2500
  band No.  band energies     occupation
     63       1.1041      1.00000
     64       1.5405      1.00000
     65       4.7423      0.00000
     66       4.9433      0.00000
```

The valence top lies at Γ and the conduction bottom at (0.333, 0, 0), so the gap is 4.6223 − 1.7954 = 2.827 eV. Among these points the least direct gap is 3.084 eV, at Γ. At the same settings the hybrid thus changes the gap by +0.915 eV. Those settings, with no rVV10, a lower cutoff and fewer points, take the gap from r²SCAN+rVV10+U's 1.868 to 1.912 eV, which no error bar here covers. Against the gap of the spectrum's own bands, HSE06's lies 2.8269 − 1.8678 = 0.9591 eV higher. Moving all their empty levels up by that puts their least direct gap at 2.132 + 0.959 = 3.09 eV.

For an error bar both were run again on a 2×2×2 mesh. First r²SCAN+U, then HSE06:

```
 spin component 1
 k-point     1 :       0.0000    0.0000    0.0000
  band No.  band energies     occupation
     63       1.7485      1.00000
     64       2.3620      1.00000
     65       4.4990      0.00000
     66       4.5186      0.00000
 spin component 2
 k-point     2 :       0.5000    0.0000    0.0000
  band No.  band energies     occupation
     63       1.5995      1.00000
     64       1.9313      1.00000
     65       4.2219      0.00000
     66       4.3727      0.00000
```

```
 spin component 1
 k-point     1 :       0.0000    0.0000    0.0000
  band No.  band energies     occupation
     63       1.1466      1.00000
     64       1.7973      1.00000
     65       4.8838      0.00000
     66       4.9143      0.00000
 spin component 2
 k-point     2 :       0.5000    0.0000    0.0000
  band No.  band energies     occupation
     63       1.0170      1.00000
     64       1.3197      1.00000
     65       4.5707      0.00000
     66       4.7305      0.00000
```

Here the gaps are 4.2219 − 2.3620 = 1.860 eV and 4.5707 − 1.7973 = 2.773 eV, so the hybrid's change is +0.913 eV. HSE06's gaps on the two meshes differ by |2.8269 − 2.7734| = 0.0535 eV.

Heavy atoms' orbitals make up part of the band edges, so r²SCAN+U was also run with spinors and spin–orbit coupling, self-consistently on a 2×2×2 mesh with the points where the band edges lay without a U added, and with the spins along z. These are the edges without the coupling, and then with it, where each level holds one electron.

```
 spin component 1
 k-point     1 :       0.0000    0.0000    0.0000
  band No.  band energies     occupation
     63       1.7481      1.00000
     64       2.3617      1.00000
     65       4.4973      0.00000
     66       4.5168      0.00000
 spin component 2
 k-point     2 :       0.5000    0.0000    0.0000
  band No.  band energies     occupation
     63       1.5992      1.00000
     64       1.9310      1.00000
     65       4.2201      0.00000
     66       4.3710      0.00000
```

```
 k-point     1 :       0.0000    0.0000    0.0000
  band No.  band energies     occupation
    125       1.7560      1.00000
    126       1.7572      1.00000
    127       2.3616      1.00000
    128       2.3628      1.00000
    129       4.4996      0.00000
    130       4.4997      0.00000
    131       4.5158      0.00000
    132       4.5164      0.00000
 k-point     2 :       0.5000    0.0000    0.0000
  band No.  band energies     occupation
    125       1.6081      1.00000
    126       1.7451      1.00000
    127       1.9141      1.00000
    128       1.9859      1.00000
    129       4.2207      0.00000
    130       4.3721      0.00000
    131       4.3983      0.00000
    132       4.4819      0.00000
```

The gap goes from 4.2201 − 2.3617 = 1.858 eV to 4.2207 − 2.3628 = 1.858 eV, a change of 0.000 eV. Added to HSE06's gap, that gives 2.83 eV. The spectrum below leaves the coupling out.

#### Which transitions are allowed

A transition's oscillator strength along an axis is f = ΔE |r|² / (ħ²/2m), with r the dipole between its two states, read from VASP's file WAVEDER. It is added up over degenerate levels, for one spin. ħ²/2m is 3.810 eV Å². Here and below, physical constants are CODATA's. V1 is the highest filled band and C1 the lowest empty one. Here a transition counts as allowed if f reaches 0.05 along some axis, as forbidden if it stays under 0.001, and as weak in between. These are the lowest at the points of the further run, among those from at most the 11 highest filled bands to at most the 7 lowest empty ones, with r²SCAN+rVV10+U's own energies.

At Γ:

| ΔE (eV) | From | To | r² along x, y, z (Å²) | f along x | f along y | f along z | Kind |
| --- | --- | --- | --- | --- | --- | --- | --- |
| 2.132 | V1 (N p 37%, Br p 30% and Ni d 25%) | C1 (Ni d 89% and Br p 10%) | 0.0000, 0.0000, 0.0000 | 0.0000 | 0.0000 | 0.0000 | forbidden |
| 2.150 | V1 (N p 37%, Br p 30% and Ni d 25%) | C2 (Ni d 90%) | 0.0000, 0.0000, 0.0000 | 0.0000 | 0.0000 | 0.0000 | forbidden |
| 2.456 | V1 (N p 37%, Br p 30% and Ni d 25%) | C3 (Ni d 63% and Ni s 10%) | 0.0000, 0.0466, 0.0000 | 0.0000 | 0.0300 | 0.0000 | weak |
| 2.748 | V2 (Ni d 34%, N p 31% and Br p 25%) | C1 (Ni d 89% and Br p 10%) | 0.0000, 0.0000, 0.0000 | 0.0000 | 0.0000 | 0.0000 | forbidden |
| 2.766 | V2 (Ni d 34%, N p 31% and Br p 25%) | C2 (Ni d 90%) | 0.0000, 0.0000, 0.2755 | 0.0000 | 0.0000 | 0.2000 | allowed |
| 2.767 | V1 (N p 37%, Br p 30% and Ni d 25%) | C4 (Ni d 65% and Br p 15%) | 0.0000, 0.0000, 0.0000 | 0.0000 | 0.0000 | 0.0000 | forbidden |
| 3.072 | V2 (Ni d 34%, N p 31% and Br p 25%) | C3 (Ni d 63% and Ni s 10%) | 0.0000, 0.0000, 0.0000 | 0.0000 | 0.0000 | 0.0000 | forbidden |
| 3.384 | V2 (Ni d 34%, N p 31% and Br p 25%) | C4 (Ni d 65% and Br p 15%) | 0.4844, 0.0000, 0.0000 | 0.4302 | 0.0000 | 0.0000 | allowed |
| 3.592 | V3 (N p 54% and Ni d 36%) | C1 (Ni d 89% and Br p 10%) | 0.0000, 0.0000, 0.0000 | 0.0000 | 0.0000 | 0.0000 | forbidden |
| 3.598 | V4 (Br p 46% and N p 39%) | C1 (Ni d 89% and Br p 10%) | 0.0000, 0.0000, 0.4036 | 0.0000 | 0.0000 | 0.3811 | allowed |

At (0, 0, 0.25):

| ΔE (eV) | From | To | r² along x, y, z (Å²) | f along x | f along y | f along z | Kind |
| --- | --- | --- | --- | --- | --- | --- | --- |
| 2.248 | V1 (N p 35%, Ni d 28% and Br p 28%) | C1 (Ni d 91%) | 0.0000, 0.0000, 0.0001 | 0.0000 | 0.0000 | 0.0000 | forbidden |
| 2.427 | V1 (N p 35%, Ni d 28% and Br p 28%) | C2 (Ni d 90%) | 0.0000, 0.0000, 0.0584 | 0.0000 | 0.0000 | 0.0372 | weak |
| 2.657 | V2 (Ni d 36%, N p 29% and Br p 26%) | C1 (Ni d 91%) | 0.0000, 0.0000, 0.0551 | 0.0000 | 0.0000 | 0.0384 | weak |
| 2.788 | V1 (N p 35%, Ni d 28% and Br p 28%) | C3 (Ni d 70% and Br p 12%) | 0.0513, 0.0037, 0.0000 | 0.0375 | 0.0027 | 0.0000 | weak |
| 2.835 | V2 (Ni d 36%, N p 29% and Br p 26%) | C2 (Ni d 90%) | 0.0000, 0.0000, 0.1048 | 0.0000 | 0.0000 | 0.0780 | allowed |
| 2.950 | V1 (N p 35%, Ni d 28% and Br p 28%) | C4 (Ni d 70% and Br p 14%) | 0.0104, 0.0396, 0.0000 | 0.0081 | 0.0307 | 0.0000 | weak |
| 3.196 | V2 (Ni d 36%, N p 29% and Br p 26%) | C3 (Ni d 70% and Br p 12%) | 0.0000, 0.0181, 0.0000 | 0.0000 | 0.0152 | 0.0000 | weak |
| 3.358 | V2 (Ni d 36%, N p 29% and Br p 26%) | C4 (Ni d 70% and Br p 14%) | 0.2417, 0.0001, 0.0000 | 0.2130 | 0.0001 | 0.0000 | allowed |
| 3.465 | V3 (N p 46% and Ni d 35%) | C1 (Ni d 91%) | 0.0000, 0.0000, 0.0531 | 0.0000 | 0.0000 | 0.0483 | weak |
| 3.644 | V3 (N p 46% and Ni d 35%) | C2 (Ni d 90%) | 0.0000, 0.0000, 0.0281 | 0.0000 | 0.0000 | 0.0268 | weak |

The lowest transition, at Γ, goes from N p 37%, Br p 30% and Ni d 25% to Ni d 89% and Br p 10%. It is forbidden. The lowest allowed one at the points listed lies 0.634 eV higher, at Γ.

#### The spectrum

These are rows of VASP's imaginary part, every 0.1 eV and then every 0.5, on the 5×5×5 mesh, from just under the gap, before any shift.

```
  frequency dependent IMAGINARY DIELECTRIC FUNCTION (independent particle, no local field effects) density-density
     E(ev)      X         Y         Z        XY        YZ        ZX
    1.900000    0.000000    0.000000    0.000000    0.000000    0.000000    0.000000
    2.000000    0.000000    0.000000    0.000000    0.000000    0.000000    0.000000
    2.100000    0.000000    0.000000    0.000000    0.000000    0.000000    0.000000
    2.200000    0.025161    0.025161    0.009219    0.000000   -0.000000    0.000000
    2.300000    0.446005    0.446005    0.076130    0.000000    0.000000    0.000000
    2.400000    0.399393    0.399393    0.143867    0.000000    0.000000    0.000000
    2.500000    0.318002    0.318002    0.208195    0.000000   -0.000000   -0.000000
    2.600000    0.470746    0.470746    0.842989    0.000000    0.000000    0.000000
    2.700000    0.419567    0.419567    1.057894    0.000000    0.000000    0.000000
    2.800000    0.391330    0.391330    1.138813    0.000000    0.000000    0.000000
    2.900000    0.449016    0.449016    0.640476    0.000000   -0.000000   -0.000000
    3.000000    0.943394    0.943394    0.724407    0.000000    0.000000    0.000000
    3.100000    0.474861    0.474861    0.947924   -0.000000   -0.000000    0.000000
    3.200000    0.577264    0.577264    1.061956    0.000000   -0.000000    0.000000
    3.300000    0.842230    0.842230    0.911897    0.000000    0.000000    0.000000
    3.400000    1.171723    1.171723    1.061866    0.000000    0.000000    0.000000
    3.500000    1.128667    1.128667    1.402326    0.000000   -0.000000    0.000000
    3.600000    0.459668    0.459668    0.787680    0.000000    0.000000    0.000000
    3.700000    0.488078    0.488078    0.772213    0.000000    0.000000    0.000000
    3.800000    0.811188    0.811188    1.439272    0.000000   -0.000000    0.000000
    3.900000    2.207589    2.207589    2.554079    0.000000   -0.000000   -0.000000
    4.000000    2.847620    2.847620    4.175963    0.000000   -0.000000    0.000000
    4.100000    2.777086    2.777086    1.534878    0.000000    0.000000    0.000000
    4.200000    1.933321    1.933321    2.098660    0.000000   -0.000000    0.000000
    4.300000    2.780854    2.780854    3.064434    0.000000    0.000000   -0.000000
    4.400000    3.095107    3.095107    3.485490    0.000000    0.000000   -0.000000
    4.500000    2.582209    2.582209    2.837855    0.000000   -0.000000    0.000000
    4.600000    1.888599    1.888599    2.350058    0.000000    0.000000   -0.000000
    4.700000    2.511975    2.511975    2.148696   -0.000000   -0.000000    0.000000
    4.800000    2.191368    2.191368    2.478538   -0.000000    0.000000    0.000000
    4.900000    1.934145    1.934145    2.626284    0.000000   -0.000000   -0.000000
    5.000000    2.460144    2.460144    3.174680    0.000000    0.000000    0.000000
    5.100000    2.286537    2.286537    2.002411    0.000000   -0.000000    0.000000
    5.200000    2.989679    2.989679    2.087366   -0.000000    0.000000    0.000000
    5.300000    3.198664    3.198664    1.972989    0.000000    0.000000    0.000000
    5.400000    2.494764    2.494764    2.180346    0.000000   -0.000000    0.000000
    5.500000    1.638421    1.638421    2.474976    0.000000   -0.000000    0.000000
    5.600000    1.270153    1.270153    1.606071    0.000000   -0.000000    0.000000
    5.700000    1.348826    1.348826    2.123594    0.000000    0.000000    0.000000
    5.800000    1.287376    1.287376    3.310478    0.000000    0.000000    0.000000
    5.900000    1.474946    1.474946    3.809629    0.000000   -0.000000   -0.000000
    6.000000    1.460001    1.460001    3.882447    0.000000    0.000000    0.000000
    6.100000    1.568540    1.568540    3.552806    0.000000   -0.000000    0.000000
    6.200000    1.830537    1.830537    2.355611    0.000000    0.000000    0.000000
    6.300000    1.815371    1.815371    1.544972    0.000000   -0.000000    0.000000
    6.400000    2.171835    2.171835    1.592152    0.000000   -0.000000    0.000000
    6.500000    2.508426    2.508426    1.434402    0.000000   -0.000000    0.000000
    6.600000    3.034093    3.034093    1.249325    0.000000    0.000000    0.000000
    6.700000    2.942965    2.942965    1.307457    0.000000   -0.000000    0.000000
    6.800000    2.987880    2.987880    1.581820    0.000000   -0.000000    0.000000
    6.900000    2.863174    2.863174    1.485452    0.000000    0.000000    0.000000
    7.000000    3.139390    3.139390    1.672635    0.000000   -0.000000    0.000000
    7.100000    3.105741    3.105741    1.672919    0.000000   -0.000000    0.000000
    7.200000    3.605027    3.605027    1.935114    0.000000   -0.000000    0.000000
    7.300000    3.471887    3.471887    2.276896    0.000000    0.000000    0.000000
    7.400000    3.446411    3.446411    2.311220    0.000000   -0.000000    0.000000
    7.500000    3.666576    3.666576    2.633413    0.000000   -0.000000    0.000000
    7.600000    3.748755    3.748755    2.861962    0.000000   -0.000000    0.000000
    7.700000    4.369202    4.369202    3.629953    0.000000   -0.000000    0.000000
    7.800000    4.563058    4.563058    3.684884    0.000000   -0.000000    0.000000
    7.900000    4.683396    4.683396    3.674566    0.000000    0.000000    0.000000
    8.000000    4.950266    4.950266    3.708097    0.000000   -0.000000    0.000000
    8.100000    5.146899    5.146899    4.112938    0.000000   -0.000000    0.000000
    8.200000    4.890754    4.890754    4.189358    0.000000   -0.000000    0.000000
    8.300000    5.308817    5.308817    4.485715    0.000000   -0.000000    0.000000
    8.400000    5.457135    5.457135    5.147894    0.000000    0.000000    0.000000
    8.500000    5.198589    5.198589    4.888023    0.000000   -0.000000    0.000000
    8.600000    5.212921    5.212921    5.691114    0.000000    0.000000    0.000000
    8.700000    4.949864    4.949864    5.528511    0.000000   -0.000000   -0.000000
    8.800000    5.125785    5.125785    5.619615    0.000000    0.000000    0.000000
    8.900000    4.737213    4.737213    5.587830    0.000000    0.000000   -0.000000
    9.000000    4.730104    4.730104    6.001428    0.000000    0.000000   -0.000000
    9.100000    4.591639    4.591639    5.884044    0.000000    0.000000    0.000000
    9.200000    4.600214    4.600214    5.818022    0.000000   -0.000000   -0.000000
    9.300000    4.532056    4.532056    5.957990    0.000000    0.000000   -0.000000
    9.400000    4.787086    4.787086    6.313267    0.000000   -0.000000    0.000000
    9.500000    4.841120    4.841120    6.203064    0.000000    0.000000    0.000000
    9.600000    4.355102    4.355102    6.691523    0.000000   -0.000000    0.000000
    9.700000    4.439775    4.439775    5.778838    0.000000    0.000000    0.000000
    9.800000    4.304454    4.304454    5.492198    0.000000   -0.000000    0.000000
    9.900000    4.574544    4.574544    4.919348    0.000000   -0.000000    0.000000
   10.000000    4.682322    4.682322    4.374609    0.000000   -0.000000    0.000000
   10.100000    4.578451    4.578451    3.803514    0.000000   -0.000000   -0.000000
   10.200000    4.754548    4.754548    4.056803    0.000000   -0.000000    0.000000
   10.300000    4.565001    4.565001    3.731948    0.000000    0.000000    0.000000
   10.400000    4.261721    4.261721    3.723633    0.000000    0.000000    0.000000
   10.500000    4.177355    4.177355    3.776025    0.000000   -0.000000    0.000000
   10.600000    4.521012    4.521012    4.333020    0.000000   -0.000000    0.000000
   10.700000    4.605825    4.605825    4.218984    0.000000    0.000000    0.000000
   10.800000    4.587215    4.587215    4.427316    0.000000   -0.000000    0.000000
   10.900000    4.200992    4.200992    3.601946    0.000000    0.000000    0.000000
   11.000000    3.733326    3.733326    3.639872    0.000000    0.000000   -0.000000
   11.100000    3.644207    3.644207    3.719761    0.000000    0.000000   -0.000000
   11.200000    3.434965    3.434965    3.217395    0.000000    0.000000   -0.000000
   11.300000    3.342327    3.342327    3.217923    0.000000    0.000000    0.000000
   11.400000    3.375138    3.375138    2.910616    0.000000   -0.000000    0.000000
   11.500000    3.431315    3.431315    3.103622    0.000000   -0.000000    0.000000
   11.600000    3.481920    3.481920    3.126716    0.000000    0.000000    0.000000
   11.700000    3.466164    3.466164    2.900083    0.000000   -0.000000    0.000000
   11.800000    3.211135    3.211135    2.958370    0.000000    0.000000    0.000000
   11.900000    3.057145    3.057145    3.066778    0.000000    0.000000    0.000000
   12.000000    3.126298    3.126298    3.098578    0.000000   -0.000000   -0.000000
   12.100000    2.871536    2.871536    3.000613    0.000000   -0.000000    0.000000
   12.500000    2.985701    2.985701    3.012970    0.000000   -0.000000    0.000000
   13.000000    2.735855    2.735855    3.118274    0.000000    0.000000    0.000000
   13.500000    2.310271    2.310271    2.617177    0.000000    0.000000    0.000000
   14.000000    1.948890    1.948890    2.167286    0.000000   -0.000000    0.000000
   14.500000    1.738110    1.738110    2.063901   -0.000000    0.000000    0.000000
   15.000000    1.486715    1.486715    2.045413   -0.000000   -0.000000    0.000000
   15.500000    1.418830    1.418830    1.477096   -0.000000    0.000000    0.000000
   16.000000    1.095803    1.095803    1.197171    0.000000   -0.000000    0.000000
   16.500000    1.217790    1.217790    1.007099    0.000000   -0.000000   -0.000000
   17.000000    1.120828    1.120828    0.840647    0.000000    0.000000    0.000000
   17.500000    1.171276    1.171276    0.853177   -0.000000    0.000000    0.000000
   18.000000    1.029458    1.029458    0.979603    0.000000    0.000000    0.000000
   18.500000    1.026888    1.026888    0.869527    0.000000    0.000000    0.000000
   19.000000    0.958767    0.958767    1.074362    0.000000    0.000000    0.000000
   19.500000    0.878811    0.878811    0.866779    0.000000   -0.000000    0.000000
   20.000000    0.799748    0.799748    0.719725    0.000000    0.000000    0.000000
   20.500000    0.643282    0.643282    0.799443    0.000000   -0.000000    0.000000
   21.000000    0.551816    0.551816    0.744686    0.000000   -0.000000    0.000000
   21.500000    0.476685    0.476685    0.618226    0.000000    0.000000   -0.000000
   22.000000    0.496931    0.496931    0.578797   -0.000000   -0.000000    0.000000
   22.500000    0.419873    0.419873    0.474014    0.000000   -0.000000    0.000000
   23.000000    0.474017    0.474017    0.542829    0.000000    0.000000    0.000000
   23.500000    0.421564    0.421564    0.429440    0.000000   -0.000000    0.000000
   24.000000    0.428982    0.428982    0.495188    0.000000   -0.000000    0.000000
```

Every transition under 30 eV was moved up by the 0.959 eV that brings the gap to HSE06's, with its dipole kept, and ε₁ was found again. That takes the mean static permittivity from 4.25 to 3.87, with principal values from 3.85 to 3.93.

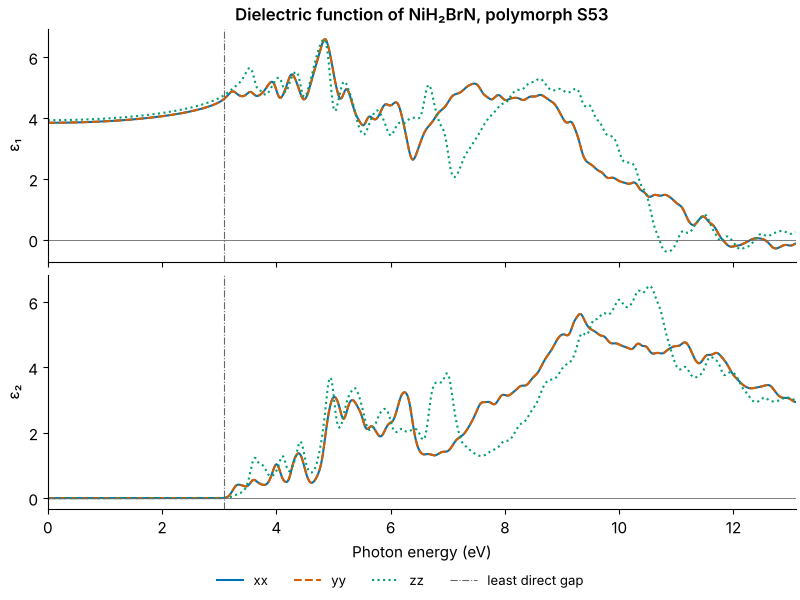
The real (top) and imaginary (bottom) diagonal parts of the dielectric tensor from independent transitions in r²SCAN+rVV10+U, moved up by 0.96 eV to HSE06's gap, smoothed by 0.05 eV.

The table gives the tensor that results, in the axes above, each value as a mean over 0.02 eV. The complex index is n + ik = √ε, the absorption coefficient is α = 4πk/λ, and the reflectance face on is |(√ε − 1)/(√ε + 1)|². In the table n, k and α are those of the mean of the tensor's diagonal, and R is the mean over its three principal polarisations.

| Energy (eV) | ε₁ xx | ε₁ yy | ε₁ zz | ε₂ xx | ε₂ yy | ε₂ zz | n | k | α (1/µm) | R (%) |
| --- | --- | --- | --- | --- | --- | --- | --- | --- | --- | --- |
| 0.0 | 3.85 | 3.85 | 3.93 | 0.00 | 0.00 | 0.00 | 1.968 | 0.000 | 0.00 | 10.6 |
| 0.5 | 3.86 | 3.86 | 3.94 | 0.00 | 0.00 | 0.00 | 1.971 | 0.000 | 0.00 | 10.7 |
| 1.0 | 3.89 | 3.89 | 3.98 | 0.00 | 0.00 | 0.00 | 1.981 | 0.000 | 0.00 | 10.8 |
| 1.5 | 3.96 | 3.96 | 4.05 | 0.00 | 0.00 | 0.00 | 1.998 | 0.000 | 0.00 | 11.1 |
| 2.0 | 4.06 | 4.06 | 4.17 | 0.00 | 0.00 | 0.00 | 2.024 | 0.000 | 0.00 | 11.5 |
| 2.1 | 4.09 | 4.09 | 4.20 | 0.00 | 0.00 | 0.00 | 2.030 | 0.000 | 0.00 | 11.6 |
| 2.2 | 4.12 | 4.12 | 4.23 | 0.00 | 0.00 | 0.00 | 2.038 | 0.000 | 0.00 | 11.7 |
| 2.3 | 4.15 | 4.15 | 4.26 | 0.00 | 0.00 | 0.00 | 2.046 | 0.000 | 0.00 | 11.8 |
| 2.4 | 4.18 | 4.18 | 4.30 | 0.00 | 0.00 | 0.00 | 2.055 | 0.000 | 0.00 | 11.9 |
| 2.5 | 4.22 | 4.22 | 4.34 | 0.00 | 0.00 | 0.00 | 2.064 | 0.000 | 0.00 | 12.1 |
| 2.6 | 4.26 | 4.26 | 4.39 | 0.00 | 0.00 | 0.00 | 2.075 | 0.000 | 0.00 | 12.2 |
| 2.7 | 4.31 | 4.31 | 4.44 | 0.00 | 0.00 | 0.00 | 2.087 | 0.000 | 0.00 | 12.4 |
| 2.8 | 4.37 | 4.37 | 4.50 | 0.00 | 0.00 | 0.00 | 2.101 | 0.000 | 0.00 | 12.6 |
| 2.9 | 4.44 | 4.44 | 4.57 | 0.00 | 0.00 | 0.00 | 2.117 | 0.000 | 0.00 | 12.8 |
| 3.0 | 4.52 | 4.52 | 4.66 | 0.00 | 0.00 | 0.00 | 2.137 | 0.000 | 0.00 | 13.1 |
| 3.1 | 4.64 | 4.64 | 4.77 | 0.00 | 0.00 | 0.00 | 2.164 | 0.000 | 0.01 | 13.5 |
| 3.2 | 4.86 | 4.86 | 4.91 | 0.06 | 0.06 | 0.03 | 2.209 | 0.011 | 0.37 | 14.2 |
| 3.3 | 4.77 | 4.77 | 5.06 | 0.45 | 0.45 | 0.10 | 2.207 | 0.077 | 2.56 | 14.2 |
| 3.4 | 4.70 | 4.70 | 5.24 | 0.42 | 0.42 | 0.18 | 2.211 | 0.077 | 2.66 | 14.3 |
| 3.5 | 4.84 | 4.84 | 5.65 | 0.31 | 0.31 | 0.38 | 2.261 | 0.073 | 2.60 | 15.0 |
| 3.6 | 4.79 | 4.79 | 5.63 | 0.83 | 0.83 | 1.69 | 2.265 | 0.246 | 8.98 | 15.5 |
| 3.7 | 4.78 | 4.78 | 4.94 | 0.45 | 0.45 | 0.86 | 2.202 | 0.133 | 5.00 | 14.3 |
| 3.8 | 4.90 | 4.90 | 4.47 | 0.36 | 0.36 | 0.96 | 2.185 | 0.128 | 4.94 | 14.0 |
| 3.9 | 5.21 | 5.21 | 4.98 | 0.56 | 0.56 | 0.62 | 2.270 | 0.127 | 5.03 | 15.2 |
| 4.0 | 5.05 | 5.05 | 5.27 | 1.28 | 1.28 | 0.77 | 2.276 | 0.244 | 9.88 | 15.7 |
| 4.1 | 4.79 | 4.79 | 5.41 | 0.47 | 0.47 | 1.62 | 2.244 | 0.191 | 7.94 | 15.1 |
| 4.2 | 5.07 | 5.07 | 4.96 | 0.32 | 0.32 | 0.42 | 2.245 | 0.079 | 3.35 | 14.8 |
| 4.3 | 5.46 | 5.46 | 5.39 | 1.40 | 1.40 | 1.05 | 2.348 | 0.273 | 11.90 | 16.8 |
| 4.4 | 5.07 | 5.07 | 5.70 | 1.74 | 1.74 | 2.19 | 2.333 | 0.405 | 18.06 | 17.2 |
| 4.5 | 4.48 | 4.48 | 4.41 | 0.84 | 0.84 | 1.07 | 2.123 | 0.217 | 9.88 | 13.3 |
| 4.6 | 5.11 | 5.11 | 5.21 | 0.39 | 0.39 | 0.79 | 2.271 | 0.115 | 5.38 | 15.2 |
| 4.7 | 5.78 | 5.78 | 6.07 | 0.61 | 0.61 | 0.91 | 2.429 | 0.146 | 6.95 | 17.5 |
| 4.8 | 6.41 | 6.41 | 6.50 | 1.06 | 1.06 | 1.79 | 2.551 | 0.255 | 12.41 | 19.5 |
| 4.9 | 6.39 | 6.39 | 6.52 | 2.65 | 2.65 | 3.82 | 2.603 | 0.584 | 29.01 | 21.9 |
| 5.0 | 5.37 | 5.37 | 3.50 | 3.57 | 3.57 | 3.44 | 2.308 | 0.763 | 38.67 | 20.0 |
| 5.1 | 4.56 | 4.56 | 4.88 | 3.39 | 3.39 | 2.22 | 2.260 | 0.664 | 34.31 | 18.4 |
| 5.2 | 5.27 | 5.27 | 5.62 | 2.39 | 2.39 | 2.95 | 2.383 | 0.540 | 28.48 | 18.8 |
| 5.3 | 4.49 | 4.49 | 4.83 | 3.00 | 3.00 | 3.10 | 2.248 | 0.674 | 36.22 | 18.3 |
| 5.4 | 3.91 | 3.91 | 3.94 | 2.85 | 2.85 | 3.40 | 2.108 | 0.720 | 39.40 | 17.2 |
| 5.5 | 3.58 | 3.58 | 3.42 | 2.93 | 2.93 | 2.99 | 2.015 | 0.732 | 40.78 | 16.3 |
| 5.6 | 4.27 | 4.27 | 3.70 | 1.96 | 1.96 | 1.97 | 2.075 | 0.472 | 26.82 | 14.2 |
| 5.7 | 3.77 | 3.77 | 3.85 | 2.10 | 2.10 | 2.14 | 2.017 | 0.523 | 30.23 | 14.0 |
| 5.8 | 3.95 | 3.95 | 4.02 | 1.65 | 1.65 | 2.59 | 2.050 | 0.480 | 28.21 | 14.0 |
| 5.9 | 4.48 | 4.48 | 3.78 | 2.10 | 2.10 | 2.99 | 2.136 | 0.560 | 33.50 | 16.0 |
| 6.0 | 4.27 | 4.27 | 3.13 | 2.20 | 2.20 | 2.20 | 2.044 | 0.538 | 32.73 | 14.5 |
| 6.1 | 4.66 | 4.66 | 3.81 | 2.61 | 2.61 | 1.90 | 2.163 | 0.548 | 33.91 | 16.0 |
| 6.2 | 4.04 | 4.04 | 3.73 | 3.52 | 3.52 | 2.23 | 2.115 | 0.731 | 45.94 | 17.3 |
| 6.3 | 3.27 | 3.27 | 3.99 | 3.29 | 3.29 | 1.84 | 2.000 | 0.702 | 44.83 | 16.1 |
| 6.4 | 2.48 | 2.48 | 4.02 | 2.02 | 2.02 | 2.17 | 1.821 | 0.569 | 36.90 | 12.2 |
| 6.5 | 3.11 | 3.11 | 3.87 | 1.38 | 1.38 | 2.02 | 1.882 | 0.424 | 27.90 | 11.2 |
| 6.6 | 3.62 | 3.62 | 4.71 | 1.32 | 1.32 | 1.51 | 2.025 | 0.341 | 22.79 | 12.6 |
| 6.7 | 3.76 | 3.76 | 5.22 | 1.40 | 1.40 | 3.53 | 2.119 | 0.498 | 33.78 | 14.8 |
| 6.8 | 4.07 | 4.07 | 4.14 | 1.31 | 1.31 | 3.50 | 2.081 | 0.490 | 33.78 | 14.8 |
| 6.9 | 4.25 | 4.25 | 3.63 | 1.41 | 1.41 | 3.18 | 2.067 | 0.484 | 33.83 | 14.7 |
| 7.0 | 4.50 | 4.50 | 2.99 | 1.40 | 1.40 | 4.29 | 2.078 | 0.569 | 40.36 | 16.5 |
| 7.1 | 4.80 | 4.80 | 1.93 | 1.68 | 1.68 | 2.64 | 2.022 | 0.495 | 35.63 | 15.0 |
| 7.2 | 4.88 | 4.88 | 2.25 | 1.79 | 1.79 | 1.85 | 2.049 | 0.442 | 32.27 | 13.9 |
| 7.3 | 5.02 | 5.02 | 2.87 | 1.96 | 1.96 | 1.58 | 2.120 | 0.433 | 32.00 | 14.4 |
| 7.4 | 5.12 | 5.12 | 3.06 | 2.25 | 2.25 | 1.41 | 2.155 | 0.457 | 34.26 | 15.0 |
| 7.5 | 5.14 | 5.14 | 3.33 | 2.60 | 2.60 | 1.33 | 2.187 | 0.498 | 37.86 | 15.7 |
| 7.6 | 4.77 | 4.77 | 3.69 | 2.93 | 2.93 | 1.28 | 2.171 | 0.548 | 42.24 | 16.0 |
| 7.7 | 4.82 | 4.82 | 3.99 | 2.99 | 2.99 | 1.36 | 2.204 | 0.556 | 43.38 | 16.6 |
| 7.8 | 4.63 | 4.63 | 4.14 | 2.79 | 2.79 | 1.50 | 2.181 | 0.541 | 42.78 | 16.2 |
| 7.9 | 4.92 | 4.92 | 4.43 | 3.08 | 3.08 | 1.57 | 2.254 | 0.571 | 45.76 | 17.4 |
| 8.0 | 4.52 | 4.52 | 4.42 | 3.25 | 3.25 | 2.08 | 2.214 | 0.646 | 52.34 | 17.6 |
| 8.1 | 4.67 | 4.67 | 4.75 | 3.14 | 3.14 | 1.79 | 2.248 | 0.598 | 49.11 | 17.7 |
| 8.2 | 4.67 | 4.67 | 4.94 | 3.24 | 3.24 | 2.08 | 2.271 | 0.629 | 52.25 | 18.2 |
| 8.3 | 4.49 | 4.49 | 4.89 | 3.43 | 3.43 | 2.30 | 2.254 | 0.677 | 56.99 | 18.5 |
| 8.4 | 4.69 | 4.69 | 5.18 | 3.41 | 3.41 | 2.44 | 2.302 | 0.670 | 57.08 | 19.0 |
| 8.5 | 4.69 | 4.69 | 5.18 | 3.73 | 3.73 | 2.76 | 2.322 | 0.735 | 63.29 | 19.9 |
| 8.6 | 4.78 | 4.78 | 5.33 | 3.85 | 3.85 | 3.05 | 2.355 | 0.760 | 66.26 | 20.5 |
| 8.7 | 4.66 | 4.66 | 5.11 | 4.20 | 4.20 | 3.47 | 2.350 | 0.842 | 74.26 | 21.3 |
| 8.8 | 4.49 | 4.49 | 4.83 | 4.40 | 4.40 | 3.60 | 2.322 | 0.890 | 79.35 | 21.5 |
| 8.9 | 4.36 | 4.36 | 4.88 | 4.79 | 4.79 | 3.58 | 2.329 | 0.942 | 84.97 | 22.3 |
| 9.0 | 4.00 | 4.00 | 4.93 | 5.04 | 5.04 | 3.99 | 2.311 | 1.014 | 92.53 | 23.1 |
| 9.1 | 3.65 | 3.65 | 4.74 | 4.88 | 4.88 | 4.10 | 2.251 | 1.026 | 94.64 | 22.7 |
| 9.2 | 3.79 | 3.79 | 4.91 | 5.66 | 5.66 | 4.28 | 2.327 | 1.117 | 104.19 | 24.6 |
| 9.3 | 3.67 | 3.67 | 5.07 | 5.73 | 5.73 | 5.02 | 2.346 | 1.171 | 110.38 | 25.5 |
| 9.4 | 2.59 | 2.59 | 4.02 | 5.43 | 5.43 | 4.81 | 2.136 | 1.223 | 116.47 | 24.8 |
| 9.5 | 2.49 | 2.49 | 4.55 | 5.15 | 5.15 | 5.35 | 2.155 | 1.211 | 116.57 | 24.9 |
| 9.6 | 2.28 | 2.28 | 3.89 | 5.16 | 5.16 | 5.32 | 2.090 | 1.247 | 121.29 | 24.9 |
| 9.7 | 2.26 | 2.26 | 3.83 | 4.91 | 4.91 | 5.60 | 2.078 | 1.238 | 121.69 | 24.6 |
| 9.8 | 1.95 | 1.95 | 3.45 | 4.75 | 4.75 | 5.51 | 2.002 | 1.249 | 124.04 | 24.4 |
| 9.9 | 2.10 | 2.10 | 3.38 | 4.76 | 4.76 | 5.72 | 2.024 | 1.255 | 125.88 | 24.5 |
| 10.0 | 1.90 | 1.90 | 2.91 | 4.70 | 4.70 | 6.27 | 1.990 | 1.312 | 132.98 | 25.3 |
| 10.1 | 1.88 | 1.88 | 2.52 | 4.61 | 4.61 | 5.77 | 1.938 | 1.290 | 132.01 | 24.7 |
| 10.2 | 1.85 | 1.85 | 2.59 | 4.50 | 4.50 | 5.84 | 1.932 | 1.280 | 132.29 | 24.4 |
| 10.3 | 1.97 | 1.97 | 2.45 | 4.68 | 4.68 | 6.31 | 1.972 | 1.325 | 138.28 | 25.3 |
| 10.4 | 1.60 | 1.60 | 1.64 | 4.38 | 4.38 | 6.08 | 1.846 | 1.340 | 141.26 | 25.2 |
| 10.5 | 1.28 | 1.28 | 1.46 | 4.65 | 4.65 | 6.67 | 1.848 | 1.440 | 153.27 | 27.2 |
| 10.6 | 1.55 | 1.55 | 0.47 | 4.41 | 4.41 | 6.48 | 1.793 | 1.423 | 152.91 | 26.7 |
| 10.7 | 1.44 | 1.44 | 0.21 | 4.50 | 4.50 | 6.00 | 1.752 | 1.427 | 154.76 | 27.0 |
| 10.8 | 1.56 | 1.56 | -0.43 | 4.47 | 4.47 | 5.00 | 1.678 | 1.384 | 151.52 | 26.7 |
| 10.9 | 1.37 | 1.37 | -0.43 | 4.59 | 4.59 | 4.48 | 1.642 | 1.387 | 153.27 | 26.9 |
| 11.0 | 1.17 | 1.17 | -0.13 | 4.67 | 4.67 | 3.93 | 1.615 | 1.369 | 152.65 | 26.4 |
| 11.1 | 1.19 | 1.19 | 0.45 | 4.73 | 4.73 | 4.01 | 1.663 | 1.349 | 151.79 | 25.5 |
| 11.2 | 0.63 | 0.63 | 0.11 | 4.73 | 4.73 | 4.05 | 1.578 | 1.427 | 161.99 | 27.4 |
| 11.3 | 0.40 | 0.40 | 0.39 | 4.28 | 4.28 | 3.69 | 1.500 | 1.361 | 155.87 | 25.9 |
| 11.4 | 0.63 | 0.63 | 0.62 | 4.03 | 4.03 | 4.02 | 1.533 | 1.314 | 151.82 | 24.7 |
| 11.5 | 0.76 | 0.76 | 0.99 | 4.40 | 4.40 | 3.91 | 1.605 | 1.320 | 153.82 | 24.7 |
| 11.6 | 0.48 | 0.48 | 0.38 | 4.29 | 4.29 | 4.36 | 1.546 | 1.394 | 163.95 | 26.6 |
| 11.7 | 0.24 | 0.24 | 0.22 | 4.52 | 4.52 | 4.20 | 1.526 | 1.446 | 171.52 | 28.0 |
| 11.8 | -0.02 | -0.02 | -0.24 | 4.19 | 4.19 | 3.60 | 1.397 | 1.430 | 171.00 | 28.3 |
| 11.9 | -0.18 | -0.18 | 0.34 | 4.06 | 4.06 | 4.02 | 1.421 | 1.423 | 171.64 | 28.0 |
| 12.0 | -0.20 | -0.20 | 0.07 | 3.71 | 3.71 | 3.84 | 1.350 | 1.392 | 169.28 | 27.6 |
| 12.1 | -0.17 | -0.17 | -0.26 | 3.59 | 3.59 | 3.60 | 1.304 | 1.378 | 169.03 | 27.6 |
| 12.2 | -0.10 | -0.10 | -0.17 | 3.41 | 3.41 | 3.28 | 1.274 | 1.321 | 163.32 | 26.3 |
| 12.3 | 0.01 | 0.01 | -0.22 | 3.37 | 3.37 | 2.99 | 1.260 | 1.287 | 160.44 | 25.5 |
| 12.4 | 0.04 | 0.04 | 0.06 | 3.39 | 3.39 | 2.90 | 1.279 | 1.262 | 158.55 | 24.6 |
| 12.5 | 0.02 | 0.02 | 0.26 | 3.43 | 3.43 | 3.07 | 1.306 | 1.267 | 160.52 | 24.5 |
| 12.6 | -0.07 | -0.07 | 0.03 | 3.46 | 3.46 | 2.97 | 1.276 | 1.291 | 164.93 | 25.4 |
| 12.7 | -0.34 | -0.34 | 0.22 | 3.33 | 3.33 | 2.97 | 1.238 | 1.298 | 167.07 | 26.0 |
| 12.8 | -0.28 | -0.28 | 0.27 | 3.10 | 3.10 | 2.98 | 1.217 | 1.256 | 162.98 | 25.1 |
| 12.9 | -0.15 | -0.15 | 0.29 | 3.08 | 3.08 | 3.09 | 1.241 | 1.242 | 162.36 | 24.5 |
| 13.0 | -0.25 | -0.25 | 0.10 | 3.07 | 3.07 | 3.04 | 1.211 | 1.264 | 166.61 | 25.4 |
| 13.5 | -0.44 | -0.44 | 0.02 | 3.00 | 3.00 | 3.05 | 1.171 | 1.286 | 176.00 | 26.5 |
| 14.0 | -0.32 | -0.32 | -0.02 | 2.78 | 2.78 | 3.14 | 1.159 | 1.252 | 177.61 | 25.7 |
| 14.5 | -0.84 | -0.84 | -0.76 | 2.22 | 2.22 | 2.49 | 0.905 | 1.277 | 187.69 | 31.3 |
| 15.0 | -0.51 | -0.51 | -0.60 | 1.97 | 1.97 | 2.15 | 0.884 | 1.149 | 174.71 | 27.4 |
| 15.5 | -0.48 | -0.48 | -0.43 | 1.70 | 1.70 | 2.04 | 0.839 | 1.080 | 169.62 | 26.3 |
| 16.0 | -0.18 | -0.18 | -0.65 | 1.54 | 1.54 | 1.99 | 0.832 | 1.014 | 164.39 | 23.9 |
| 16.5 | -0.41 | -0.41 | -0.88 | 1.43 | 1.43 | 1.48 | 0.701 | 1.029 | 172.15 | 29.0 |
| 17.0 | -0.22 | -0.22 | -0.50 | 1.08 | 1.08 | 1.20 | 0.653 | 0.860 | 148.18 | 24.7 |
| 17.5 | -0.16 | -0.16 | -0.44 | 1.18 | 1.18 | 0.97 | 0.665 | 0.832 | 147.65 | 23.8 |
| 18.0 | 0.00 | 0.00 | -0.16 | 1.14 | 1.14 | 0.84 | 0.704 | 0.741 | 135.22 | 18.9 |
| 18.5 | -0.15 | -0.15 | -0.04 | 1.12 | 1.12 | 0.80 | 0.672 | 0.754 | 141.47 | 20.1 |
| 19.0 | -0.07 | -0.07 | 0.06 | 1.04 | 1.04 | 1.00 | 0.706 | 0.726 | 139.84 | 17.9 |
| 19.5 | 0.03 | 0.03 | 0.05 | 1.00 | 1.00 | 0.82 | 0.699 | 0.673 | 133.05 | 16.3 |
| 20.0 | -0.06 | -0.06 | -0.01 | 0.95 | 0.95 | 1.00 | 0.680 | 0.712 | 144.39 | 18.3 |
| 20.5 | -0.08 | -0.08 | -0.01 | 0.89 | 0.89 | 0.85 | 0.640 | 0.684 | 142.20 | 18.9 |
| 21.0 | -0.16 | -0.16 | 0.04 | 0.78 | 0.78 | 0.72 | 0.580 | 0.655 | 139.41 | 20.7 |
| 21.5 | -0.11 | -0.11 | 0.09 | 0.60 | 0.60 | 0.78 | 0.554 | 0.594 | 129.39 | 20.7 |
| 22.0 | 0.02 | 0.02 | -0.02 | 0.57 | 0.57 | 0.73 | 0.563 | 0.555 | 123.69 | 18.2 |
| 22.5 | 0.06 | 0.06 | 0.04 | 0.48 | 0.48 | 0.62 | 0.540 | 0.486 | 110.83 | 17.2 |
| 23.0 | 0.16 | 0.16 | 0.11 | 0.50 | 0.50 | 0.58 | 0.586 | 0.447 | 104.31 | 13.7 |
| 23.5 | 0.20 | 0.20 | 0.21 | 0.44 | 0.44 | 0.50 | 0.596 | 0.387 | 92.26 | 11.6 |
| 24.0 | 0.25 | 0.25 | 0.17 | 0.50 | 0.50 | 0.53 | 0.623 | 0.408 | 99.20 | 11.0 |
| 24.5 | 0.26 | 0.26 | 0.19 | 0.43 | 0.43 | 0.43 | 0.605 | 0.356 | 88.40 | 10.5 |
| 25.0 | 0.28 | 0.28 | 0.23 | 0.44 | 0.44 | 0.50 | 0.629 | 0.365 | 92.60 | 9.7 |

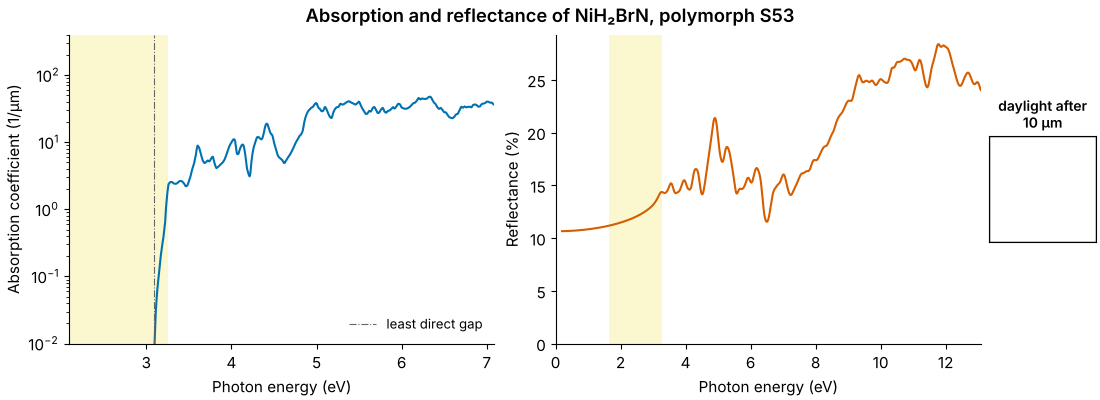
The absorption coefficient of the mean permittivity (left), and the reflectance face on as a mean over polarisations, smoothed by 0.05 eV (middle), moved up by 0.96 eV to HSE06's gap. Yellow marks the visible range. The square is the colour of daylight after 10 µm of the crystal, with no loss to reflection.

Daylight that has passed 10 µm of the crystal has the CIELAB coordinates L* 100, a* 0, b* 0, which is colourless. With no shift it has L* 69, a* 62, b* 118, which is orange. Daylight and the eye are the CIE's standards, D65 and the observer of 1931. Excitons, which are left out, absorb below the gap, and so could colour it.

These are the most prominent peaks of the mean ε₂ between bands below 13 eV, after smoothing by 0.1 eV. The shares are those of the transitions within 0.25 eV of each, by the shells on which they start and end.

| Energy (eV) | ε₂ | Largest shares |
| --- | --- | --- |
| 4.40 | 1.21 | N p → Ni d 28%, Ni d → Ni d 26% and Br p → Ni d 19% |
| 5.34 | 2.93 | Br p → Ni d 32%, Ni d → Ni d 27% and N p → Ni d 16% |
| 6.22 | 2.68 | Ni d → Ni d 43% and Br p → Ni d 23% |
| 9.36 | 5.28 | many pairs of shells |

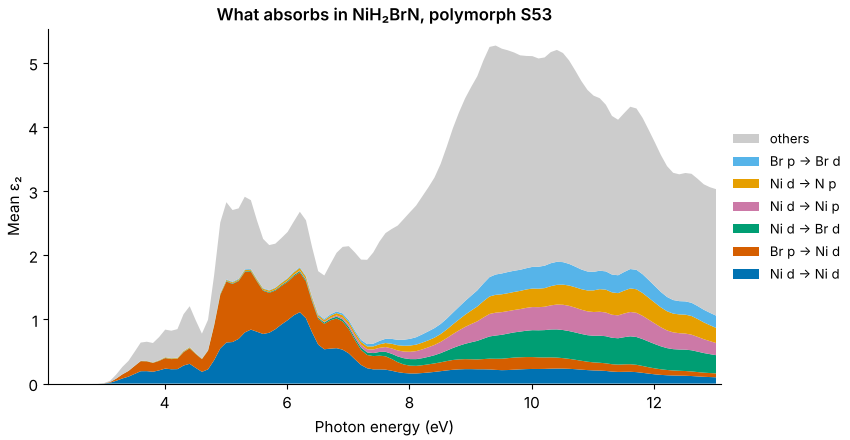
The mean ε₂, moved up by 0.96 eV to HSE06's gap, smoothed by 0.1 eV and split by the shells on which its transitions start and end. The shares are those at the coarser mesh's points, by the states' weights in the atoms' spheres.

#### Energy loss and films

A fast electron loses energy in proportion to −Im(1/ε), which peaks at a plasmon, where ε₁ passes through zero. A peak at which ε₁ stays far from zero comes from transitions between bands, and the main plasmon can lie above the range shown. Local fields, which are left out, move such peaks, and transitions above 30 eV count here only by their static part. The curve is highest near the end of its range, and isn't reliable there, since local fields can damp such a rise strongly and the calculated bands are running out.

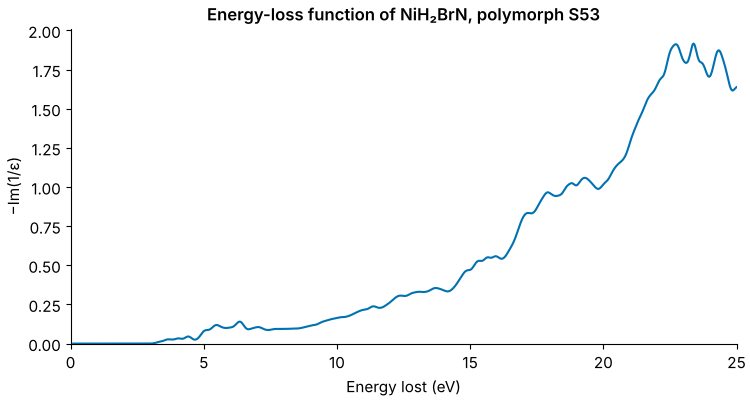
The loss function of the mean permittivity, as fast electrons would see it at small angles, moved up by 0.96 eV to HSE06's gap, smoothed by 0.1 eV.

| Peak (eV) | −Im(1/ε) | ε₁ there | ε₂ there |
| --- | --- | --- | --- |
| 23.38 | 1.92 | 0.14 | 0.45 |

A free-standing film of thickness d passes the share |(1 − r²) e^(iδ) / (1 − r² e^(2iδ))|² of the light, with r = (√ε − 1)/(√ε + 1) and δ = 2π √ε d/λ. The table gives it in %, for the mean permittivity.

| Wavelength (nm) | 50 nm | 200 nm | 1000 nm |
| --- | --- | --- | --- |
| 193 | 17.2 | 0.1 | 0.0 |
| 248 | 10.9 | 0.0 | 0.0 |
| 355 | 54.4 | 37.5 | 6.2 |
| 405 | 58.7 | 90.5 | 62.3 |
| 486 | 62.7 | 71.2 | 61.4 |
| 589 | 68.4 | 66.2 | 94.2 |
| 656 | 71.9 | 79.8 | 89.4 |
| 1064 | 85.6 | 78.1 | 76.6 |
| 1550 | 92.4 | 64.9 | 65.5 |
| 2500 | 96.9 | 72.7 | 66.4 |

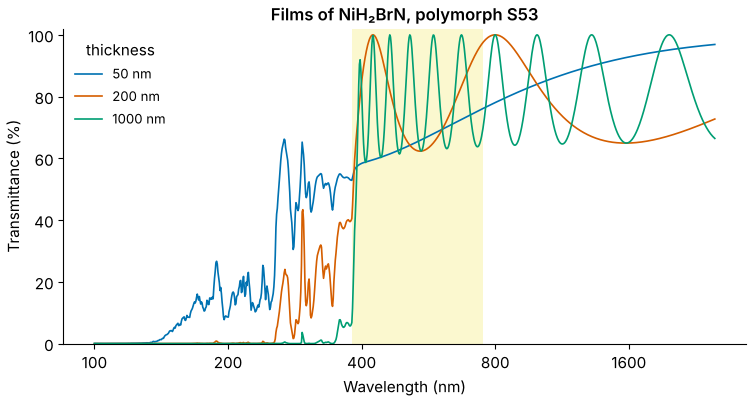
The transmittance of free-standing films of fine grains, with their interference fringes, moved up by 0.96 eV to HSE06's gap. Yellow marks the visible range.

#### Refractive index

Under the gap the principal indices are the roots of the tensor's eigenvalues, and the birefringence is the greatest less the least. The lattice's part, which lowers the index in the infrared, is left out.

| Wavelength (nm) | Least | Middle | Greatest | Mean | Birefringence |
| --- | --- | --- | --- | --- | --- |
| 486 | 2.060 | 2.060 | 2.090 | 2.070 | 0.030 |
| 589 | 2.022 | 2.022 | 2.049 | 2.031 | 0.027 |
| 656 | 2.008 | 2.008 | 2.034 | 2.017 | 0.026 |
| 1064 | 1.978 | 1.978 | 2.001 | 1.985 | 0.023 |
| 1550 | 1.969 | 1.969 | 1.991 | 1.976 | 0.022 |
| 2500 | 1.964 | 1.964 | 1.986 | 1.971 | 0.022 |
| 5000 | 1.962 | 1.962 | 1.984 | 1.969 | 0.022 |

The Abbe number is (n₅₈₉ − 1)/(n₄₈₆ − n₆₅₆) = 1.0308/0.05253 = 20. Infrared phonons and excitons, which are missing, would both lower it.

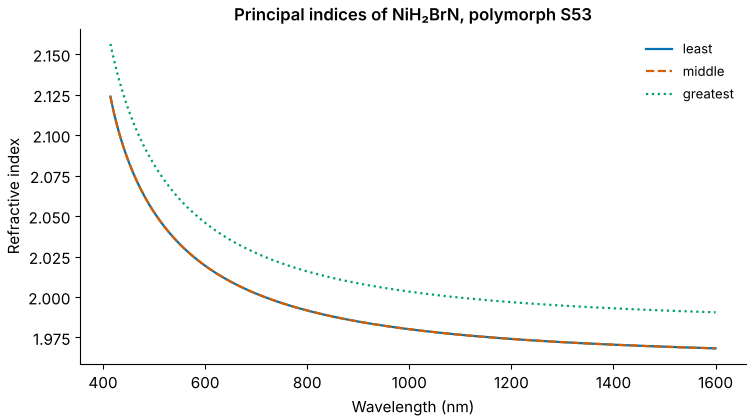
The three principal refractive indices where the crystal doesn't absorb by direct transitions, moved up by 0.96 eV to HSE06's gap. The lattice's part is left out.

Up to 2.32 eV the mean permittivity fits Sellmeier's form n² = 2.5928 + 1.2815 λ²/(λ² − 0.05667), with λ in µm, and misses by 1.8e-04 as a root mean square. From it come the group index, n − λ dn/dλ, and the dispersion of the group velocity, λ³/(2πc²) d²n/dλ². The lattice's part, which turns the dispersion negative in the infrared, is left out.

| Wavelength (nm) | Index | Group index | Dispersion (fs²/mm) |
| --- | --- | --- | --- |
| 589 | 2.031 | 2.178 | 570 |
| 656 | 2.017 | 2.128 | 458 |
| 1064 | 1.985 | 2.021 | 215 |
| 1550 | 1.976 | 1.992 | 136 |
| 2500 | 1.971 | 1.977 | 81 |

#### As a solar absorber

A film of thickness d with a mirror behind it absorbs the share 1 − exp(−2αd) of each energy in the standard spectrum AM1.5G (ASTM G173, 1000 W/m²), which gives its short-circuit current J. Its dark current is taken as the emission of a perfect absorber with its gap of 2.8269 eV, without spin–orbit coupling, at 300 K: J₀ = 2πq (kT)³ (x² + 2x + 2) exp(−x)/(h³c²) = 1.08e-41 mA/cm², with q the electron's charge and x the gap over kT. So a weak edge lowers the current, and isn't allowed to raise the open-circuit voltage, V = kT ln(J/J₀ + 1)/q. The efficiency is the greatest power on the diode's curve, J × V × the fill factor, over the sunlight's. All the sunlight above the gap would give 2.9 mA/cm² and 6.7%, which is Shockley and Queisser's limit. Defects, reflection and transport are left out.

| Thickness (nm) | J (mA/cm²) | Share of the light above the gap (%) | V (V) | Fill factor | Efficiency (%) |
| --- | --- | --- | --- | --- | --- |
| 50 | 0.31 | 11 | 2.408 | 0.941 | 0.7 |
| 100 | 0.51 | 18 | 2.421 | 0.941 | 1.2 |
| 200 | 0.75 | 26 | 2.431 | 0.942 | 1.7 |
| 500 | 1.00 | 34 | 2.439 | 0.942 | 2.3 |
| 1000 | 1.10 | 38 | 2.441 | 0.942 | 2.5 |
| 2000 | 1.16 | 40 | 2.442 | 0.942 | 2.7 |
| 5000 | 1.24 | 43 | 2.444 | 0.942 | 2.9 |

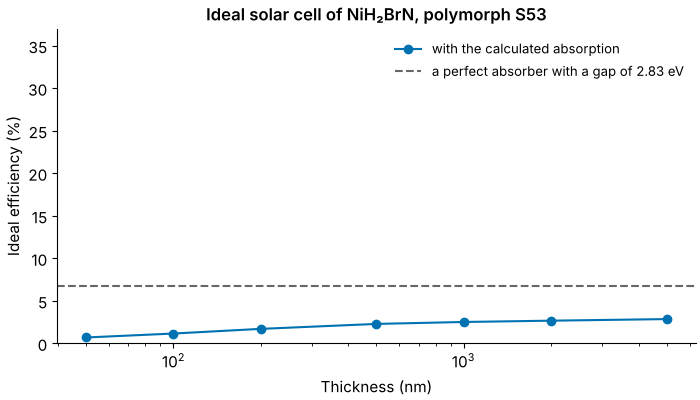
An ideal solar cell's efficiency against the film's thickness, with two passes of the light and a perfect absorber's dark current.

#### Error bars

Each value was found again from the coarser mesh's spectrum, and with the gap raised by its own error bar. Its error bar is the root of the sum of the two changes' squares. That covers the sampling of the Brillouin zone alone. The last column has each value with r²SCAN+rVV10+U's own gap, and so shows how much it hangs on the functional. Neither covers excitons, local fields or the lattice's motion.

|  | Finer mesh | Coarser mesh | Gap raised by its error bar | ± | With no shift |
| --- | --- | --- | --- | --- | --- |
| Mean electronic permittivity after the shift | 3.874 | 3.869 | 3.856 | 0.018 | 4.250 |
| Least principal permittivity | 3.846 | 3.842 | 3.828 | 0.018 | 4.215 |
| Greatest principal permittivity | 3.931 | 3.925 | 3.913 | 0.019 | 4.322 |
| Mean index at 589 nm | 2.0308 | 2.0293 | 2.0244 | 0.0066 | – |
| Birefringence at 589 nm without local fields | 0.0268 | 0.0263 | 0.0264 | 0.0006 | – |
| Abbe number | 19.6 | 19.7 | 20.3 | 0.7 | – |
| Energy at which absorption first reaches 1 per µm (eV) | 3.230 | 3.249 | 3.283 | 0.056 | 2.282 |
| Absorption 0.5 eV above the least direct gap (1/µm) | 7.70 | 9.69 | 7.61 | 1.99 | 5.61 |
| Absorption 1 eV above the least direct gap (1/µm) | 7.28 | 8.73 | 7.37 | 1.45 | 5.49 |
| Ideal solar efficiency of a 500 nm film (%) | 2.29 | 2.21 | 2.05 | 0.25 | 12.66 |
| Ideal solar efficiency of a 2 µm film (%) | 2.67 | 2.58 | 2.41 | 0.27 | 14.76 |
| Solar limit of a perfect absorber with the same gap (%) | 6.73 | 6.73 | 6.05 | 0.68 | 25.68 |
| Reflectance at 589 nm (%) | 11.57 | 11.55 | 11.47 | 0.10 | 14.04 |

The error bar of HSE06's gaps is the 0.0535 eV between its two meshes, and covers the mesh alone.

#### Limits

The least gap is 0.26 eV under the least direct one, and absorption between the two, which needs a phonon, is left out.

The shift rests on HSE06. Another hybrid can give another gap, which the error bars don't cover.

Local fields differ between the axes, so they can change the birefringence by far more than its error bar here. A self-consistent response to a field includes them, and this spectrum doesn't.

Transitions within an open shell (d–d or f–f), which are weak but can set a crystal's colour, aren't described by independent electrons. Nor are the multiplets and the pull of a hole left in such a shell, so an edge that starts on one is rough.



Further known sources of error: the limited number of empty bands; the mesh of k-points or wave vectors.

## Carrier masses and polarons of NiH2BrN (S53)

The bands are VASP's, in r²SCAN, with a Hubbard U where the polymorph has one.

The values are those of state S53, which stands for the polymorph.

### The bands

The cell, in Å, is the one relaxed in r²SCAN+rVV10, with 20 atoms. Tensors below are in its Cartesian frame, directions in square brackets are the nearest short multiples of its vectors, within 8°, and k-points are fractions of its reciprocal vectors.

```
   -4.0544     4.0544     3.7603
    4.0544    -4.0544     3.7603
    4.0544     4.0544    -3.7603
```

The density was found in r²SCAN+U without spin–orbit coupling, in VASP, with plane waves to 500 eV on a 5×5×5 mesh. rVV10, which serves the forces, is left out. U − J is 2.2 eV on Ni d, as fixed by matching HSE06's moment in this compound. The moments were started opposed, as in the lowest of the calculated orders that fit this cell, and the cell ended with 0.0 μB. That state is kept at every temperature.

VASP printed these iterations, with the energy, its change and the residuals:

```
       N       E                     dE             d eps       ncg     rms          rms(c)
DAV:   1     0.223572300708E+04    0.22357E+04   -0.65186E+04 10045   0.292E+03
DAV:   2     0.143559997657E+03   -0.20922E+04   -0.19745E+04 10710   0.114E+03
DAV:   3    -0.189997577703E+03   -0.33356E+03   -0.31693E+03 12025   0.545E+02
DAV:   4    -0.220807660578E+03   -0.30810E+02   -0.29671E+02 11580   0.158E+02
DAV:   5    -0.224311791643E+03   -0.35041E+01   -0.33876E+01 12010   0.586E+01
DAV:   6    -0.224778561570E+03   -0.46677E+00   -0.44929E+00 10990   0.143E+01    0.422E+01
DAV:   7    -0.171555106692E+03    0.53223E+02   -0.18519E+02 10930   0.326E+02    0.167E+01
DAV:   8    -0.171753796257E+03   -0.19869E+00   -0.11948E+01 11700   0.671E+01    0.110E+01
DAV:   9    -0.172195484081E+03   -0.44169E+00   -0.67452E+00 11970   0.457E+01    0.628E+00
DAV:  10    -0.172566815810E+03   -0.37133E+00   -0.14049E+00 12150   0.360E+01    0.327E+00
DAV:  11    -0.172617027918E+03   -0.50212E-01   -0.50605E-01 11890   0.150E+01    0.134E+00
DAV:  12    -0.172640902823E+03   -0.23875E-01   -0.90431E-02 11470   0.136E+01    0.560E-01
DAV:  13    -0.172650017087E+03   -0.91143E-02   -0.14950E-02 12130   0.326E+00    0.244E-01
DAV:  14    -0.172650984336E+03   -0.96725E-03   -0.50111E-03 12060   0.133E+00    0.116E-01
DAV:  15    -0.172651150175E+03   -0.16584E-03   -0.76085E-04  8710   0.122E+00    0.668E-02
DAV:  16    -0.172651270418E+03   -0.12024E-03   -0.59409E-04 10080   0.415E-01    0.361E-02
DAV:  17    -0.172651235953E+03    0.34465E-04   -0.10257E-04  6320   0.459E-01    0.122E-02
DAV:  18    -0.172651208500E+03    0.27453E-04   -0.70554E-05  5990   0.135E-01    0.596E-03
DAV:  19    -0.172651207319E+03    0.11811E-05   -0.23854E-05  5060   0.108E-01
   1 F= -.17265121E+03 E0= -.17265121E+03  d E =-.337728E-35  mag=    -0.0000
```

Transport needs the bands' slopes within a few kT of each edge, which a uniform mesh smooths over where a valley is narrow. So the levels were found on an 8×8×8 mesh, and its spacing was then halved, up to three times, wherever a band bends sharply near an edge. That gave 124 distinct k-points, 95 of them on the uniform mesh. 4 valence and 8 conduction levels come within 1.2 eV of the edges, and BoltzTraP2 fitted each by a Fourier series that reaches 85 Å in real space.

These are the levels in eV that VASP returned at those k-points, beginning with the nearest to either edge. V1 is the highest valence level and C1 the lowest conduction level.

| k | V3 | V2 | V1 | C1 | C2 | C3 |
| --- | --- | --- | --- | --- | --- | --- |
| (0, 0.5, 0) | 1.7324 | 1.9257 | 1.9611 | 4.2137 | 4.3648 | 4.3908 |
| (0, 0.5, 0.5) | 1.7324 | 1.9257 | 1.9611 | 4.2137 | 4.3648 | 4.3908 |
| (0, 0, 0) | 1.7429 | 2.3564 | 2.3564 | 4.4905 | 4.4905 | 4.5094 |
| (0.125, 0.375, 0.125) | 1.7282 | 1.9372 | 1.9613 | 4.2251 | 4.3058 | 4.3854 |
| (0.125, 0.375, 0.375) | 1.7282 | 1.9372 | 1.9613 | 4.2251 | 4.3058 | 4.3854 |
| (0, 0.375, 0.125) | 1.7153 | 1.9202 | 1.9438 | 4.2290 | 4.3758 | 4.3882 |
| (0, 0.375, 0.5) | 1.7153 | 1.9202 | 1.9438 | 4.2290 | 4.3758 | 4.3882 |
| (0, 0.062, 0) | 1.7482 | 2.3393 | 2.3398 | 4.4642 | 4.4895 | 4.5019 |
| (0, 0.062, −0.062) | 1.7482 | 2.3393 | 2.3398 | 4.4642 | 4.4895 | 4.5019 |
| (0, 0, 0.062) | 1.7390 | 2.3377 | 2.3377 | 4.4670 | 4.4670 | 4.5250 |
| (0.25, 0.25, 0.25) | 1.7229 | 1.9613 | 1.9613 | 4.2360 | 4.2360 | 4.4059 |
| (0, 0.5, 0.125) | 1.7087 | 1.9234 | 1.9477 | 4.2386 | 4.3628 | 4.3836 |
| (0, 0.5, 0.375) | 1.7087 | 1.9234 | 1.9477 | 4.2386 | 4.3628 | 4.3836 |
| (0, 0.375, 0) | 1.7333 | 1.9900 | 2.0175 | 4.2418 | 4.3954 | 4.4015 |
| (0, 0.375, −0.375) | 1.7333 | 1.9900 | 2.0175 | 4.2418 | 4.3954 | 4.4015 |
| (0.125, 0.25, 0.25) | 1.7359 | 1.9342 | 1.9408 | 4.2427 | 4.2645 | 4.4152 |
| (0.125, 0.25, 0.375) | 1.7359 | 1.9342 | 1.9408 | 4.2427 | 4.2645 | 4.4152 |
| (0.062, 0.062, −0.062) | 1.7456 | 2.3258 | 2.3258 | 4.4819 | 4.4819 | 4.4869 |
| (0.062, −0.062, 0.062) | 1.7556 | 2.3176 | 2.3202 | 4.4316 | 4.4903 | 4.5093 |
| (0.062, −0.062, −0.062) | 1.7556 | 2.3176 | 2.3202 | 4.4316 | 4.4903 | 4.5093 |
| (0.125, 0.25, 0.125) | 1.7342 | 1.9810 | 1.9952 | 4.2524 | 4.3110 | 4.4133 |
| (0.125, 0.25, 0.5) | 1.7342 | 1.9810 | 1.9952 | 4.2524 | 4.3110 | 4.4133 |
| (0.125, 0.375, 0.25) | 1.7109 | 1.9519 | 1.9520 | 4.2525 | 4.2525 | 4.4107 |
| (0.125, 0.5, 0.5) | 1.6427 | 1.8381 | 1.8412 | 4.2525 | 4.3930 | 4.4064 |
| (0.125, 0.5, −0.125) | 1.6427 | 1.8381 | 1.8412 | 4.2525 | 4.3930 | 4.4064 |
| (0.125, −0.375, 0.375) | 1.6625 | 1.8919 | 1.9035 | 4.2577 | 4.4313 | 4.4426 |
| (0.125, −0.375, −0.125) | 1.6625 | 1.8919 | 1.9035 | 4.2577 | 4.4313 | 4.4426 |
| (0, 0.375, 0.25) | 1.6760 | 1.8627 | 1.8687 | 4.2596 | 4.3167 | 4.4110 |
| (0, 0.375, 0.375) | 1.6760 | 1.8627 | 1.8687 | 4.2596 | 4.3167 | 4.4110 |
| (0, 0.125, −0.062) | 1.7423 | 2.3093 | 2.3093 | 4.4550 | 4.4550 | 4.5054 |
| (0, 0.25, 0.25) | 1.7179 | 1.8908 | 1.9006 | 4.2640 | 4.3393 | 4.4458 |
| (0, 0.25, 0.5) | 1.7179 | 1.8908 | 1.9006 | 4.2640 | 4.3393 | 4.4458 |
| (0, 0.062, 0.062) | 1.7498 | 2.3033 | 2.3049 | 4.4287 | 4.4645 | 4.5190 |
| (0, 0.062, −0.125) | 1.7498 | 2.3033 | 2.3049 | 4.4287 | 4.4645 | 4.5190 |
| (0.125, 0.125, 0.375) | 1.7737 | 1.8827 | 1.8827 | 4.2703 | 4.2703 | 4.4599 |
| (0, 0.25, 0.125) | 1.7326 | 2.0277 | 2.0343 | 4.2714 | 4.3997 | 4.4470 |
| (0, 0.25, −0.375) | 1.7326 | 2.0277 | 2.0343 | 4.2714 | 4.3997 | 4.4470 |
| (0, 0.125, 0) | 1.7565 | 2.2921 | 2.2930 | 4.4195 | 4.4826 | 4.4869 |
| (0, 0.125, −0.125) | 1.7565 | 2.2921 | 2.2930 | 4.4195 | 4.4826 | 4.4869 |
| (0.125, 0.125, 0.25) | 1.7445 | 1.9561 | 1.9561 | 4.2842 | 4.2842 | 4.4642 |
| (0, 0, 0.125) | 1.7284 | 2.2851 | 2.2851 | 4.4324 | 4.4324 | 4.5384 |
| (0.125, −0.375, 0.5) | 1.5785 | 1.7261 | 1.7694 | 4.2857 | 4.4064 | 4.4397 |
| (0.125, −0.375, −0.25) | 1.5785 | 1.7261 | 1.7694 | 4.2857 | 4.4064 | 4.4397 |
| (0.062, 0.125, −0.125) | 1.7437 | 2.2802 | 2.2805 | 4.4381 | 4.4559 | 4.4833 |
| (0.062, 0.125, −0.062) | 1.7437 | 2.2802 | 2.2805 | 4.4381 | 4.4559 | 4.4833 |
| (0, 0.25, 0.375) | 1.6927 | 1.8225 | 1.8225 | 4.2898 | 4.2898 | 4.4610 |
| (0.125, 0.375, −0.375) | 1.6337 | 1.9081 | 1.9184 | 4.2930 | 4.3871 | 4.4108 |
| (0.125, 0.375, −0.125) | 1.6337 | 1.9081 | 1.9184 | 4.2930 | 4.3871 | 4.4108 |
| (0.125, −0.25, 0.375) | 1.6457 | 1.8233 | 1.8879 | 4.2930 | 4.4293 | 4.4952 |
| (0.125, −0.25, −0.25) | 1.6457 | 1.8233 | 1.8879 | 4.2930 | 4.4293 | 4.4952 |
| (0, 0.125, 0.375) | 1.7660 | 1.8258 | 1.8614 | 4.2975 | 4.3159 | 4.5041 |
| (0, 0.125, 0.5) | 1.7660 | 1.8258 | 1.8614 | 4.2975 | 4.3159 | 4.5041 |
| (0, 0.375, −0.25) | 1.7114 | 2.0376 | 2.0492 | 4.2981 | 4.3669 | 4.4298 |
| (0, 0.375, −0.125) | 1.7114 | 2.0376 | 2.0492 | 4.2981 | 4.3669 | 4.4298 |
| (0, 0.5, 0.25) | 1.6544 | 1.9276 | 1.9276 | 4.2995 | 4.2995 | 4.4259 |
| (0.062, −0.125, 0.125) | 1.7611 | 2.2652 | 2.2706 | 4.3918 | 4.4893 | 4.5021 |
| (0.062, −0.125, −0.062) | 1.7611 | 2.2652 | 2.2706 | 4.3918 | 4.4893 | 4.5021 |
| (0.062, −0.062, 0.125) | 1.7555 | 2.2629 | 2.2687 | 4.3954 | 4.4677 | 4.5242 |
| (0.062, −0.062, −0.125) | 1.7555 | 2.2629 | 2.2687 | 4.3954 | 4.4677 | 4.5242 |
| (0.125, −0.25, 0.25) | 1.7103 | 2.0348 | 2.0583 | 4.3018 | 4.4854 | 4.4869 |
| (0.125, −0.25, −0.125) | 1.7103 | 2.0348 | 2.0583 | 4.3018 | 4.4854 | 4.4869 |
| (0, 0.125, 0.25) | 1.7354 | 1.9927 | 2.0094 | 4.3074 | 4.3598 | 4.5083 |
| (0, 0.125, −0.375) | 1.7354 | 1.9927 | 2.0094 | 4.3074 | 4.3598 | 4.5083 |
| (0.25, −0.25, 0.25) | 1.5995 | 1.7843 | 1.8817 | 4.3075 | 4.4889 | 4.5049 |
| (0.25, −0.25, −0.25) | 1.5995 | 1.7843 | 1.8817 | 4.3075 | 4.4889 | 4.5049 |
| (0.062, 0.062, 0.062) | 1.7333 | 2.2624 | 2.2624 | 4.4206 | 4.4206 | 4.5172 |
| (0.125, −0.125, 0.375) | 1.7009 | 1.7973 | 1.8771 | 4.3095 | 4.3753 | 4.5272 |
| (0.125, −0.125, −0.375) | 1.7009 | 1.7973 | 1.8771 | 4.3095 | 4.3753 | 4.5272 |
| (0, 0, 0.5) | 1.7840 | 1.8058 | 1.8058 | 4.3115 | 4.3115 | 4.5280 |
| (0.125, 0.5, −0.375) | 1.5314 | 1.7650 | 1.7715 | 4.3122 | 4.3770 | 4.4241 |
| (0.125, 0.5, −0.25) | 1.5314 | 1.7650 | 1.7715 | 4.3122 | 4.3770 | 4.4241 |
| (0.25, −0.375, 0.375) | 1.4665 | 1.5956 | 1.7103 | 4.3167 | 4.4809 | 4.4863 |
| (0.25, −0.375, −0.25) | 1.4665 | 1.5956 | 1.7103 | 4.3167 | 4.4809 | 4.4863 |
| (0, 0.188, −0.125) | 1.7466 | 2.2522 | 2.2528 | 4.4057 | 4.4392 | 4.4917 |
| (0, 0.188, −0.062) | 1.7466 | 2.2522 | 2.2528 | 4.4057 | 4.4392 | 4.4917 |
| (0.125, −0.25, 0.5) | 1.5844 | 1.6769 | 1.7435 | 4.3179 | 4.3671 | 4.5005 |
| (0.125, −0.25, −0.375) | 1.5844 | 1.6769 | 1.7435 | 4.3179 | 4.3671 | 4.5005 |
| (0.125, −0.125, 0.25) | 1.7130 | 2.0141 | 2.0519 | 4.3182 | 4.4367 | 4.5341 |
| (0.125, −0.125, −0.25) | 1.7130 | 2.0141 | 2.0519 | 4.3182 | 4.4367 | 4.5341 |
| (0, 0.25, 0) | 1.7492 | 2.1418 | 2.1499 | 4.3190 | 4.4347 | 4.4652 |
| (0, 0.25, −0.25) | 1.7492 | 2.1418 | 2.1499 | 4.3190 | 4.4347 | 4.4652 |
| (0, 0.125, 0.062) | 1.7569 | 2.2441 | 2.2463 | 4.3829 | 4.4563 | 4.5058 |
| (0, 0.125, −0.188) | 1.7569 | 2.2441 | 2.2463 | 4.3829 | 4.4563 | 4.5058 |
| (0, 0, 0.375) | 1.7231 | 1.9312 | 1.9312 | 4.3249 | 4.3249 | 4.5334 |
| (0.125, 0.125, 0.125) | 1.7253 | 2.0825 | 2.0825 | 4.3273 | 4.3273 | 4.4745 |
| (0, 0.062, 0.125) | 1.7419 | 2.2376 | 2.2408 | 4.3931 | 4.4303 | 4.5320 |
| (0, 0.062, −0.188) | 1.7419 | 2.2376 | 2.2408 | 4.3931 | 4.4303 | 4.5320 |
| (0.125, −0.125, 0.5) | 1.6268 | 1.7553 | 1.7553 | 4.3305 | 4.3305 | 4.5301 |
| (0.25, −0.25, 0.375) | 1.4640 | 1.5754 | 1.7027 | 4.3310 | 4.4396 | 4.5270 |
| (0.25, −0.25, −0.375) | 1.4640 | 1.5754 | 1.7027 | 4.3310 | 4.4396 | 4.5270 |
| (0.125, 0.125, −0.125) | 1.7221 | 2.2338 | 2.2338 | 4.4290 | 4.4290 | 4.4789 |
| (0.25, 0.5, 0.5) | 1.3603 | 1.5867 | 1.6331 | 4.3400 | 4.4390 | 4.4477 |
| (0.25, 0.5, −0.25) | 1.3603 | 1.5867 | 1.6331 | 4.3400 | 4.4390 | 4.4477 |
| (0.125, −0.375, −0.375) | 1.4637 | 1.6868 | 1.6868 | 4.3420 | 4.3420 | 4.4630 |
| (0, 0.188, 0) | 1.7571 | 2.2234 | 2.2249 | 4.3688 | 4.4583 | 4.4836 |
| (0, 0.188, −0.188) | 1.7571 | 2.2234 | 2.2249 | 4.3688 | 4.4583 | 4.4836 |
| (0.062, −0.188, 0.188) | 1.7568 | 2.1937 | 2.1994 | 4.3483 | 4.4842 | 4.4869 |
| (0.062, −0.188, −0.062) | 1.7568 | 2.1937 | 2.1994 | 4.3483 | 4.4842 | 4.4869 |
| (0, 0.125, 0.125) | 1.7478 | 2.1721 | 2.1770 | 4.3501 | 4.4234 | 4.5175 |
| (0, 0.125, −0.25) | 1.7478 | 2.1721 | 2.1770 | 4.3501 | 4.4234 | 4.5175 |
| (0.125, −0.125, 0.125) | 1.7550 | 2.2046 | 2.2177 | 4.3619 | 4.4899 | 4.5088 |
| (0.125, −0.125, −0.125) | 1.7550 | 2.2046 | 2.2177 | 4.3619 | 4.4899 | 4.5088 |
| (0.125, 0.375, −0.25) | 1.5474 | 1.9019 | 1.9019 | 4.3574 | 4.3574 | 4.4511 |
| (0.125, 0.25, −0.25) | 1.6632 | 2.0735 | 2.0774 | 4.3612 | 4.3928 | 4.4572 |
| (0.125, 0.25, −0.125) | 1.6632 | 2.0734 | 2.0774 | 4.3612 | 4.3928 | 4.4572 |
| (0, 0, 0.188) | 1.7155 | 2.2073 | 2.2073 | 4.3976 | 4.3976 | 4.5439 |
| (0.062, −0.062, 0.188) | 1.7443 | 2.1819 | 2.1924 | 4.3633 | 4.4344 | 4.5368 |
| (0.062, −0.062, −0.188) | 1.7443 | 2.1819 | 2.1924 | 4.3633 | 4.4344 | 4.5368 |
| (0, 0, 0.25) | 1.7073 | 2.1153 | 2.1153 | 4.3667 | 4.3667 | 4.5431 |
| (0.25, −0.375, 0.5) | 1.2343 | 1.5107 | 1.5657 | 4.3675 | 4.4306 | 4.4927 |
| (0.25, −0.375, −0.375) | 1.2343 | 1.5107 | 1.5657 | 4.3675 | 4.4306 | 4.4927 |
| (0.25, 0.375, −0.375) | 1.3530 | 1.7006 | 1.7055 | 4.3745 | 4.4022 | 4.4514 |
| (0.25, 0.375, −0.25) | 1.3530 | 1.7006 | 1.7055 | 4.3745 | 4.4022 | 4.4514 |
| (0.375, −0.375, 0.375) | 1.0987 | 1.4339 | 1.5209 | 4.3790 | 4.4576 | 4.4881 |
| (0.375, −0.375, −0.375) | 1.0987 | 1.4339 | 1.5209 | 4.3790 | 4.4576 | 4.4881 |
| (0.25, −0.25, 0.5) | 1.2721 | 1.5860 | 1.5860 | 4.3792 | 4.3792 | 4.5321 |
| (0, 0.25, −0.125) | 1.7230 | 2.1908 | 2.1908 | 4.3902 | 4.3902 | 4.4817 |
| (0.25, 0.25, −0.25) | 1.4813 | 1.8906 | 1.8906 | 4.3831 | 4.3831 | 4.4687 |
| (0.5, 0.5, 0.5) | 0.8114 | 1.3503 | 1.3503 | 4.3879 | 4.3879 | 4.4880 |
| (0.25, 0.5, −0.375) | 1.1714 | 1.5584 | 1.5584 | 4.4052 | 4.4052 | 4.4641 |
| (0.375, 0.5, 0.5) | 0.9024 | 1.4105 | 1.4333 | 4.4293 | 4.4406 | 4.4574 |
| (0.375, 0.5, −0.375) | 0.9024 | 1.4105 | 1.4333 | 4.4293 | 4.4406 | 4.4574 |
| (0.375, 0.375, −0.375) | 1.0038 | 1.5069 | 1.5069 | 4.4313 | 4.4313 | 4.4785 |
| (0.375, −0.375, 0.5) | 0.8424 | 1.4172 | 1.4172 | 4.4389 | 4.4389 | 4.4555 |

BoltzTraP2 returned 2.3564 eV for the valence band's top and 4.2137 eV for the conduction band's bottom. Their difference is a gap of 1.857 eV, against 0.642 eV in the run that relaxed the cell, which had rVV10 and other settings, and no Hubbard term. The gap is left as it is, with no hybrid's correction.

A series can swing between its points, so 40 further k-points beside the edges were calculated and kept out of the fit:

| k | V1 calculated | V1 fitted | C1 calculated | C1 fitted |
| --- | --- | --- | --- | --- |
| (−0.005, 0.009, −0.009) | 2.3559 | 2.3559 | 4.4884 | 4.4889 |
| (0.014, −0.034, −0.007) | 2.3517 | 2.3517 | 4.4779 | 4.4789 |
| (−0.035, 0.023, 0.024) | 2.3506 | 2.3506 | 4.4747 | 4.4755 |
| (0.028, −0.08, 0.044) | 2.3362 | 2.3362 | 4.4597 | 4.4592 |
| (−0.005, 0.009, 0.116) | 2.2926 | 2.2925 | 4.4322 | 4.4321 |
| (0.014, −0.034, 0.119) | 2.2992 | 2.2991 | 4.4272 | 4.4274 |
| (−0.035, 0.023, 0.149) | 2.2621 | 2.2621 | 4.4047 | 4.4052 |
| (0.028, −0.08, 0.169) | 2.2492 | 2.2491 | 4.3879 | 4.3879 |
| (−0.005, 0.134, −0.009) | 2.2909 | 2.2909 | 4.4187 | 4.4187 |
| (0.014, 0.091, −0.007) | 2.3189 | 2.3189 | 4.4463 | 4.4457 |
| (−0.035, 0.148, 0.024) | 2.2686 | 2.2685 | 4.3936 | 4.3940 |
| (0.028, 0.045, 0.044) | 2.3157 | 2.3158 | 4.4481 | 4.4471 |
| (−0.005, 0.134, −0.134) | 2.2836 | 2.2836 | 4.4104 | 4.4107 |
| (0.014, 0.091, −0.131) | 2.3015 | 2.3015 | 4.4275 | 4.4269 |
| (−0.035, 0.148, −0.101) | 2.2873 | 2.2873 | 4.4150 | 4.4150 |
| (0.028, 0.045, −0.081) | 2.3366 | 2.3365 | 4.4683 | 4.4694 |
| (−0.005, 0.384, 0.116) | 1.9448 | 1.9448 | 4.2278 | 4.2277 |
| (0.014, 0.341, 0.119) | 1.9673 | 1.9676 | 4.2335 | 4.2334 |
| (−0.035, 0.398, 0.149) | 1.9026 | 1.9020 | 4.2360 | 4.2362 |
| (0.028, 0.295, 0.169) | 1.9543 | 1.9552 | 4.2432 | 4.2432 |
| (−0.005, −0.491, −0.009) | 1.9611 | 1.9611 | 4.2137 | 4.2138 |
| (0.014, 0.466, −0.007) | 1.9638 | 1.9638 | 4.2160 | 4.2161 |
| (−0.035, −0.477, 0.024) | 1.9553 | 1.9553 | 4.2171 | 4.2174 |
| (0.028, 0.42, 0.044) | 1.9676 | 1.9679 | 4.2180 | 4.2181 |
| (−0.005, −0.491, 0.491) | 1.9612 | 1.9612 | 4.2139 | 4.2140 |
| (0.014, 0.466, 0.494) | 1.9616 | 1.9617 | 4.2143 | 4.2144 |
| (−0.035, −0.477, −0.476) | 1.9600 | 1.9602 | 4.2145 | 4.2146 |
| (0.028, 0.42, −0.456) | 1.9749 | 1.9749 | 4.2221 | 4.2222 |
| (0.12, 0.134, −0.134) | 2.2300 | 2.2300 | 4.4269 | 4.4268 |
| (0.139, 0.091, −0.131) | 2.2498 | 2.2498 | 4.4312 | 4.4307 |
| (0.09, 0.148, −0.101) | 2.2420 | 2.2420 | 4.4264 | 4.4257 |
| (0.153, 0.045, −0.081) | 2.2676 | 2.2676 | 4.4300 | 4.4293 |
| (0.12, 0.384, 0.116) | 1.9613 | 1.9614 | 4.2241 | 4.2241 |
| (0.139, 0.341, 0.119) | 1.9628 | 1.9628 | 4.2279 | 4.2279 |
| (0.09, 0.398, 0.149) | 1.9568 | 1.9567 | 4.2275 | 4.2275 |
| (0.153, 0.295, 0.169) | 1.9629 | 1.9630 | 4.2330 | 4.2331 |
| (0.12, 0.384, 0.366) | 1.9613 | 1.9613 | 4.2253 | 4.2254 |
| (0.139, 0.341, 0.369) | 1.9614 | 1.9612 | 4.2282 | 4.2283 |
| (0.09, 0.398, 0.399) | 1.9603 | 1.9606 | 4.2221 | 4.2221 |
| (0.153, 0.295, 0.419) | 1.9680 | 1.9680 | 4.2354 | 4.2354 |

Over all the bands, weighted by how near each level is to its edge, the root mean square miss is 0.3 meV. The series doesn't overshoot the calculated edges.

### Valleys and band edges

A valley is a minimum of a band's distance from the gap. Minima with a barrier of under 15 meV between them count as one valley, which is placed at a point of symmetry if it holds one, and its depth is that of its lowest point. These lie within 0.3 eV of their edge. Copies are those that symmetry makes, less any that are joined in that way, and more copies or bands hold more carriers at the same energy. Each band here holds one electron to a cell, since the two spins are counted apart.

| Carriers | k | Depth (eV) | Copies | Bands |
| --- | --- | --- | --- | --- |
| holes | (0, 0, 0) | 0.000 | 1 | 2 |
| electrons | (0, 0.5, 0.5) | 0.000 | 2 | 1 |
| electrons | (0.5, 0, 0.5) | 0.000 | 2 | 1 |
| electrons | (0, 0.5, 0) | 0.151 | 2 | 1 |
| electrons | (0, 0.5, 0.5) | 0.151 | 2 | 1 |
| electrons | (0.5, 0.5, 0.5) | 0.174 | 1 | 2 |
| electrons | (0.5, 0.5, 0.5) | 0.274 | 1 | 2 |

The highest valence band is 1.01 eV wide among the calculated points, and the lowest conduction band 0.28 eV.

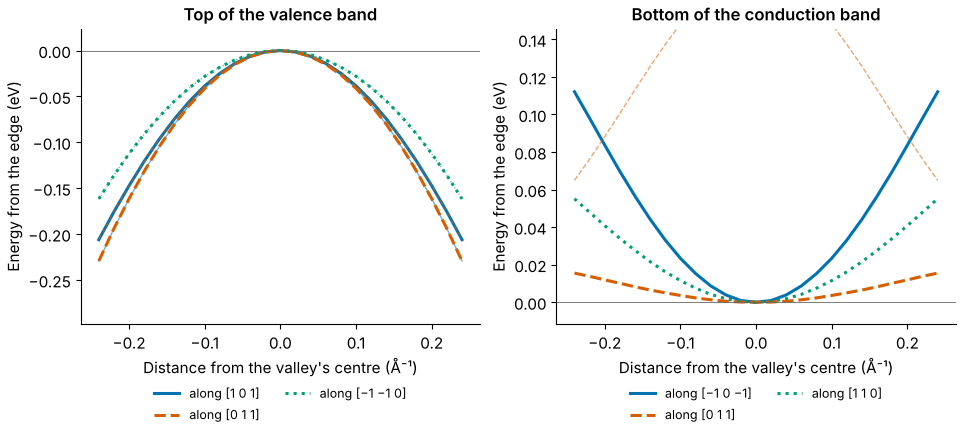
The interpolated bands of NiH2BrN (S53) near each edge, in r²SCAN+U, along the three principal axes of that side's conductivity. Thick lines are the band at the edge, and thin ones any of the next three that come into view. The two panels have their own scales.

The band at the holes' edge, in eV from that edge, through k = (0, 0, 0):

| Distance (Å⁻¹) | Along [1 0 1] | Along [0 1 1] | Along [−1 −1 0] |
| --- | --- | --- | --- |
| −0.24 | −0.2061 | −0.2293 | −0.1617 |
| −0.22 | −0.1757 | −0.1940 | −0.1360 |
| −0.20 | −0.1473 | −0.1615 | −0.1124 |
| −0.18 | −0.1207 | −0.1316 | −0.0910 |
| −0.16 | −0.0964 | −0.1046 | −0.0719 |
| −0.14 | −0.0745 | −0.0804 | −0.0550 |
| −0.12 | −0.0551 | −0.0593 | −0.0404 |
| −0.10 | −0.0385 | −0.0413 | −0.0281 |
| −0.08 | −0.0248 | −0.0265 | −0.0180 |
| −0.06 | −0.0140 | −0.0150 | −0.0102 |
| −0.04 | −0.0063 | −0.0067 | −0.0045 |
| −0.02 | −0.0016 | −0.0017 | −0.0011 |
| 0.00 | 0.0000 | 0.0000 | 0.0000 |
| 0.02 | −0.0016 | −0.0017 | −0.0011 |
| 0.04 | −0.0063 | −0.0067 | −0.0045 |
| 0.06 | −0.0140 | −0.0150 | −0.0102 |
| 0.08 | −0.0248 | −0.0265 | −0.0180 |
| 0.10 | −0.0385 | −0.0413 | −0.0281 |
| 0.12 | −0.0551 | −0.0593 | −0.0404 |
| 0.14 | −0.0745 | −0.0804 | −0.0550 |
| 0.16 | −0.0964 | −0.1046 | −0.0719 |
| 0.18 | −0.1207 | −0.1316 | −0.0910 |
| 0.20 | −0.1473 | −0.1615 | −0.1124 |
| 0.22 | −0.1757 | −0.1940 | −0.1360 |
| 0.24 | −0.2061 | −0.2293 | −0.1617 |

Its rise is its mean move away from the gap at ±0.04 Å⁻¹, and a parabola has m/mₑ = 3.81 eV Å² × k² over that rise. These masses are the fitted series' at this one point, and the next section's average over all the warm carriers.

| Along | Rise (meV) | Mass (mₑ) |
| --- | --- | --- |
| [1 0 1] | 6.30 | 0.97 |
| [0 1 1] | 6.70 | 0.91 |
| [−1 −1 0] | 4.50 | 1.4 |

The band at the electrons' edge, in eV from that edge, through k = (0, 0.5, 0.5):

| Distance (Å⁻¹) | Along [−1 0 −1] | Along [0 1 1] | Along [1 1 0] |
| --- | --- | --- | --- |
| −0.24 | 0.1121 | 0.0155 | 0.0551 |
| −0.22 | 0.0980 | 0.0138 | 0.0479 |
| −0.20 | 0.0837 | 0.0119 | 0.0408 |
| −0.18 | 0.0697 | 0.0101 | 0.0340 |
| −0.16 | 0.0565 | 0.0082 | 0.0276 |
| −0.14 | 0.0442 | 0.0065 | 0.0216 |
| −0.12 | 0.0331 | 0.0050 | 0.0162 |
| −0.10 | 0.0234 | 0.0036 | 0.0115 |
| −0.08 | 0.0153 | 0.0023 | 0.0075 |
| −0.06 | 0.0087 | 0.0013 | 0.0042 |
| −0.04 | 0.0039 | 0.0005 | 0.0019 |
| −0.02 | 0.0009 | 0.0001 | 0.0004 |
| 0.00 | 0.0000 | 0.0000 | 0.0000 |
| 0.02 | 0.0009 | 0.0001 | 0.0004 |
| 0.04 | 0.0039 | 0.0005 | 0.0019 |
| 0.06 | 0.0087 | 0.0013 | 0.0042 |
| 0.08 | 0.0153 | 0.0023 | 0.0075 |
| 0.10 | 0.0234 | 0.0036 | 0.0115 |
| 0.12 | 0.0331 | 0.0050 | 0.0162 |
| 0.14 | 0.0442 | 0.0065 | 0.0216 |
| 0.16 | 0.0565 | 0.0082 | 0.0276 |
| 0.18 | 0.0697 | 0.0101 | 0.0340 |
| 0.20 | 0.0837 | 0.0119 | 0.0408 |
| 0.22 | 0.0980 | 0.0138 | 0.0479 |
| 0.24 | 0.1121 | 0.0155 | 0.0551 |

Its rises and masses are found in the same way.

| Along | Rise (meV) | Mass (mₑ) |
| --- | --- | --- |
| [−1 0 −1] | 3.90 | 1.6 |
| [0 1 1] | 0.50 | 12 |
| [1 1 0] | 1.90 | 3.2 |

### Effective masses

The mass that counts for conduction averages over every valley and band that the carriers occupy. With one time τ between collisions, σ = ne²τ/m, so the calculated σ/τ and n give the tensor 1/m without any knowledge of τ.

For holes at 300 K, BoltzTraP2 returned these densities and conductivities, with σ/τ in 10¹⁶ S/(m s):

| Fermi level into the band (eV) | Holes per cm³ | xx | xy | xz | yy | yz | zz |
| --- | --- | --- | --- | --- | --- | --- | --- |
| −0.200 | 1.31×10¹⁶ | 0.0349 | 0.0000 | 0.0000 | 0.0349 | 0.0000 | 0.0246 |
| −0.180 | 2.84×10¹⁶ | 0.0757 | 0.0000 | 0.0000 | 0.0757 | 0.0000 | 0.0533 |
| −0.160 | 6.15×10¹⁶ | 0.1640 | 0.0000 | 0.0000 | 0.1640 | 0.0000 | 0.1156 |
| −0.140 | 1.33×10¹⁷ | 0.3552 | 0.0000 | 0.0000 | 0.3552 | 0.0000 | 0.2504 |
| −0.120 | 2.88×10¹⁷ | 0.7685 | 0.0000 | 0.0000 | 0.7685 | 0.0000 | 0.5418 |
| −0.100 | 6.23×10¹⁷ | 1.6592 | 0.0000 | 0.0000 | 1.6592 | 0.0000 | 1.1698 |
| −0.080 | 1.34×10¹⁸ | 3.5661 | 0.0000 | 0.0000 | 3.5661 | 0.0000 | 2.5143 |
| −0.060 | 2.85×10¹⁸ | 7.5920 | 0.0000 | 0.0000 | 7.5920 | 0.0000 | 5.3539 |
| −0.040 | 5.98×10¹⁸ | 15.8599 | 0.0000 | 0.0000 | 15.8600 | 0.0000 | 11.1887 |
| −0.020 | 1.21×10¹⁹ | 31.9939 | 0.0000 | 0.0000 | 31.9940 | 0.0000 | 22.5878 |
| 0.000 | 2.32×10¹⁹ | 60.9854 | 0.0000 | 0.0000 | 60.9855 | 0.0000 | 43.1143 |
| +0.020 | 4.15×10¹⁹ | 107.6580 | 0.0000 | 0.0000 | 107.6580 | 0.0000 | 76.2762 |
| +0.040 | 6.84×10¹⁹ | 174.4960 | 0.0000 | 0.0000 | 174.4950 | 0.0000 | 124.0180 |

Between those rows, the 1.0×10¹⁷ holes per cm³ of a net doping of 10¹⁷ have this σ/τ, in the same unit:

```
    0.2664     0.0000     0.0000
    0.0000     0.2664     0.0000
    0.0000     0.0000     0.1878
```

Dividing by ne²/mₑ = 0.2818, also in that unit, gives 1/m in 1/mₑ:

```
    0.946     0.000     0.000
    0.000     0.946     0.000
    0.000     0.000     0.667
```

Its principal masses are 1.1 along [1 0 1], 1.1 along [0 1 1] and 1.5 along [1 1 0]. The conductivity mass of grains side by side is their harmonic mean, 1.17 mₑ. The Fermi level lies 0.147 eV from the edge, inside the gap, where one parabolic band of free electrons would hold 8.36×10¹⁶ per cm³. The density-of-states mass is therefore (1.00×10¹⁷/8.36×10¹⁶)^(2/3) = 1.13 mₑ.

With four different tenths of the k-points left out of the fit, though never the two at the edges, the conductivity mass is 1.173, 1.173, 1.173 and 1.173. Its largest change, 1.3×10⁻⁴ mₑ, is taken as the error from the sampling.

For electrons at 300 K, BoltzTraP2 returned these densities and conductivities, with σ/τ in 10¹⁶ S/(m s):

| Fermi level into the band (eV) | Electrons per cm³ | xx | xy | xz | yy | yz | zz |
| --- | --- | --- | --- | --- | --- | --- | --- |
| −0.277 | 1.12×10¹⁶ | 0.0082 | 0.0000 | 0.0000 | 0.0082 | 0.0000 | 0.0057 |
| −0.257 | 2.43×10¹⁶ | 0.0178 | 0.0000 | 0.0000 | 0.0178 | 0.0000 | 0.0124 |
| −0.237 | 5.27×10¹⁶ | 0.0387 | 0.0000 | 0.0000 | 0.0387 | 0.0000 | 0.0270 |
| −0.217 | 1.14×10¹⁷ | 0.0839 | 0.0000 | 0.0000 | 0.0839 | 0.0000 | 0.0585 |
| −0.197 | 2.48×10¹⁷ | 0.1819 | 0.0000 | 0.0000 | 0.1819 | 0.0000 | 0.1268 |
| −0.177 | 5.37×10¹⁷ | 0.3942 | 0.0000 | 0.0000 | 0.3942 | 0.0000 | 0.2748 |
| −0.157 | 1.16×10¹⁸ | 0.8540 | 0.0000 | 0.0000 | 0.8540 | 0.0000 | 0.5953 |
| −0.137 | 2.52×10¹⁸ | 1.8493 | 0.0000 | 0.0000 | 1.8493 | 0.0000 | 1.2888 |
| −0.117 | 5.45×10¹⁸ | 3.9998 | 0.0000 | 0.0000 | 3.9998 | 0.0000 | 2.7866 |
| −0.097 | 1.18×10¹⁹ | 8.6292 | 0.0000 | 0.0000 | 8.6292 | 0.0000 | 6.0069 |
| −0.077 | 2.53×10¹⁹ | 18.5166 | 0.0000 | 0.0000 | 18.5166 | 0.0000 | 12.8671 |
| −0.057 | 5.38×10¹⁹ | 39.2904 | 0.0000 | 0.0000 | 39.2904 | 0.0000 | 27.2015 |

Between those rows, the 1.0×10¹⁷ electrons per cm³ of a net doping of 10¹⁷ have this σ/τ, in the same unit:

```
    0.073422     0.000000     0.000000
    0.000000     0.073422     0.000000
    0.000000     0.000000     0.051167
```

Dividing by ne²/mₑ = 0.2818, also in that unit, gives 1/m in 1/mₑ:

```
    0.26055     0.00000     0.00000
    0.00000     0.26055     0.00000
    0.00000     0.00000     0.18158
```

Its principal masses are 3.8 along [0 1 1], 3.8 along [1 0 1] and 5.5 along [1 1 0]. The conductivity mass of grains side by side is their harmonic mean, 4.27 mₑ. The Fermi level lies 0.221 eV from the edge, inside the gap, where one parabolic band of free electrons would hold 4.90×10¹⁵ per cm³. The density-of-states mass is therefore (1.00×10¹⁷/4.90×10¹⁵)^(2/3) = 7.47 mₑ.

With four different tenths of the k-points left out of the fit, though never the two at the edges, the conductivity mass is 4.281, 4.279, 4.271 and 4.279. Its largest change, 0.012 mₑ, is taken as the error from the sampling. BoltzTraP2's four fits and sums, for both carriers, took 22 s on 4 CPUs (AMD EPYC).

Hotter carriers reach further from the edge, where a band is no longer a parabola and other valleys begin:

| Carriers | T (K) | Lightest | Middle | Heaviest | Conductivity mass | Density-of-states mass |
| --- | --- | --- | --- | --- | --- | --- |
| holes | 300 | 1.06 | 1.06 | 1.50 | 1.17 | 1.13 |
| holes | 600 | 1.21 | 1.21 | 1.68 | 1.34 | 1.21 |
| holes | 900 | 1.44 | 1.44 | 1.93 | 1.58 | 1.34 |
| electrons | 300 | 3.84 | 3.84 | 5.51 | 4.27 | 7.47 |
| electrons | 600 | 5.15 | 5.15 | 8.87 | 5.99 | 7.37 |
| electrons | 900 | 6.97 | 6.97 | 11.7 | 8.05 | 7.15 |

### Polarons

A carrier in a polar crystal polarises the ions round it, and drags that cloud along. The coupling comes from the gap between the electronic permittivity ε∞ and the static one ε₀, which were calculated with the infrared response:

```
    3.881     0.000     0.000
    0.000     3.881     0.000
    0.000     0.000     3.844
```

```
    7.539     0.000     0.000
    0.000     7.539     0.000
    0.000     0.000     6.909
```

For long waves along x, y and z the longitudinal modes are the zeros of ε(ω), and each contributes a part of 1/ε∞ − 1/ε₀, here divided by three for the mean over the directions. The strongest are:

| Wave along | Energy (meV) | Frequency (THz) | Part of 1/ε∞ − 1/ε₀ |
| --- | --- | --- | --- |
| z | 21.1 | 5.10 | 0.0296 |
| y | 19.6 | 4.74 | 0.0290 |
| x | 19.6 | 4.74 | 0.0290 |
| x | 12.7 | 3.06 | 0.0061 |
| y | 12.7 | 3.06 | 0.0061 |
| z | 24.1 | 5.82 | 0.0037 |
| z | 76.4 | 18.46 | 0.0032 |
| x | 111.8 | 27.03 | 0.0029 |
| y | 111.8 | 27.03 | 0.0029 |
| x | 70.7 | 17.10 | 0.0025 |
| y | 70.7 | 17.10 | 0.0025 |
| z | 12.6 | 3.04 | 0.0018 |
| x | 21.0 | 5.09 | 0.0008 |
| y | 21.0 | 5.09 | 0.0008 |

All of them add up to 0.1218. They are replaced by the one phonon that a slow carrier would absorb as often, which is 21.5 meV at 300 K.

For holes, with their conductivity mass at 300 K, Fröhlich's coupling is α = (1/ε∞ − 1/ε₀) √(m Ry/ħω) = 0.1218 × √(1.17 × 13.606/0.0215) = 3.32. Feynman's model ties the carrier by a spring to a second particle that stands for the cloud, and chooses its two frequencies v and w, in units of ω, to make the energy least. At 0 K they are 3.49 and 2.50, which binds the polaron by 74.9 meV. At 300 K the free energy is least for 9.85 and 6.93. The length √(ħ/mω) is 17.4 Å, so the radius is 17.4 × √(3v/(2(v² − w²))) = 9.5 Å. That is only a few atoms, so the continuum is marginal. The mass rises by a factor of about (v/w)² = 2.02, and Hellwarth and Biaggio's formula gives a mobility of 5.5 cm²/(V s).

For electrons, with their conductivity mass at 300 K, Fröhlich's coupling is α = (1/ε∞ − 1/ε₀) √(m Ry/ħω) = 0.1218 × √(4.27 × 13.606/0.0215) = 6.33. Feynman's model ties the carrier by a spring to a second particle that stands for the cloud, and chooses its two frequencies v and w, in units of ω, to make the energy least. At 0 K they are 4.98 and 1.78, which binds the polaron by 154 meV. At 300 K the free energy is least for 12.64 and 5.67. The length √(ħ/mω) is 9.1 Å, so the radius is 9.1 × √(3v/(2(v² − w²))) = 3.5 Å. That is under 5 Å, no more than a few bonds, so the continuum fails: its binding isn't to be believed, and its mass and mobility aren't given. Such a carrier is likely to trap itself on one site and move by hopping.

| Carriers | T (K) | Phonon (meV) | α | v | w | Radius (Å) | Mobility (cm²/(V s)) |
| --- | --- | --- | --- | --- | --- | --- | --- |
| holes | 300 | 21.5 | 3.32 | 9.85 | 6.93 | 9.5 | 5.5 |
| holes | 600 | 21.9 | 3.29 | 17.80 | 13.95 | 8.1 | 4.1 |
| holes | 900 | 21.9 | 3.29 | 25.80 | 21.21 | 7.3 | 3.5 |
| electrons | 300 | 21.5 | 6.33 | 12.64 | 5.67 | 3.5 | none |
| electrons | 600 | 21.9 | 6.28 | 20.81 | 12.35 | 3.0 | none |
| electrons | 900 | 21.9 | 6.27 | 29.12 | 19.34 | 2.7 | none |

The model takes one round, parabolic band, with its mass at 300 K in every row, and one phonon, and leaves out the short-range pull of the lattice, which can trap a carrier even where the radius is large.

### The undoped crystal, and its dopants

A band holds carriers as N = 2(m kT/2πħ²)^(3/2) levels at its edge would, with m the density-of-states mass above. Heat then excites nᵢ = √(N_c N_v) exp(−E_g/2kT) of each kind. The gap is 1.857 eV, as these bands have it, and is kept at its value for atoms at rest.

| T (K) | N_c (per cm³) | N_v (per cm³) | E_g/2kT | nᵢ (per cm³) | Fermi level above the valence top (eV) |
| --- | --- | --- | --- | --- | --- |
| 300 | 5.12×10²⁰ | 3.00×10¹⁹ | 35.92 | 31100 | 0.892 |
| 600 | 1.42×10²¹ | 9.47×10¹⁹ | 17.96 | 5.80×10¹² | 0.859 |
| 900 | 2.49×10²¹ | 2.01×10²⁰ | 11.97 | 4.46×10¹⁵ | 0.831 |

A singly charged acceptor that kept the band's shape would hold one of its holes as a hydrogen atom does. With the mean static permittivity of 7.329, it is bound by 13.606 eV × 1.17/7.329² = 297 meV, at a radius of 0.529 Å × 7.329/1.17 = 3.3 Å. That is under 5 Å, too small for this picture, so the real level depends on the dopant and is likely to be deep.

A singly charged donor that kept the band's shape would hold one of its electrons as a hydrogen atom does. With the mean static permittivity of 7.329, it is bound by 13.606 eV × 4.27/7.329² = 1080 meV, at a radius of 0.529 Å × 7.329/4.27 = 0.91 Å. That is under 5 Å, too small for this picture, so the real level depends on the dopant and is likely to be deep.

Doping fills the band, which moves the absorption edge up once the Fermi level is inside it, and the free carriers reflect light below their plasma energy ħ√((σ/τ)/(ε_vac ε∞)), where ε_vac is the vacuum's permittivity. Carriers with a mass over 3 are left out. With a mean ε∞ of 3.87, at 300 K:

| Carriers | Per cm³ | Fermi level into the band (eV) | Mean σ/τ (10¹⁶ S/(m s)) | Plasma energy (eV) |
| --- | --- | --- | --- | --- |
| holes | 10¹⁸ | −0.088 | 2.40 | 0.0174 |
| holes | 10¹⁹ | −0.025 | 23.9 | 0.0549 |
| holes | 10²⁰ | +0.058 | 226 | 0.169 |
| holes | 10²¹ | +0.257 | 1620 | 0.452 |

### The Hall effect

With one kind of carrier alone, a Hall measurement gives n/r in place of the carriers' density n. With one time between collisions, the factor r is 1 for a single parabolic band, and departs from it where bands are warped or where light and heavy carriers conduct together. The sums were taken on a mesh of 99×99×99. For each carrier, S is the sum of v²(−∂f/∂E) along an axis, in 1/mₑ, and A is that of the slopes times the band's curvature in the plane of two axes, in 1/mₑ². For a field along axis 3, r₃ = A₁₂/(S₁S₂), and likewise for the others. None is given where the carriers would have to move along an axis with a mass over 3, since they would hop. A time that changes with energy would raise r.

For holes, axes 1, 2 and 3 lie along [0 −1 −1], [1 0 1] and [1 1 0].

| T (K) | Per cm³ | S₁ | S₂ | S₃ | A₂₃ | A₁₃ | A₁₂ | r₁ | r₂ | r₃ |
| --- | --- | --- | --- | --- | --- | --- | --- | --- | --- | --- |
| 300 | 10¹⁷ | 0.9453 | 0.9453 | 0.6665 | 0.6259 | 0.6259 | 0.8958 | 0.99 | 0.99 | 1.00 |
| 300 | 10¹⁹ | 0.9390 | 0.9390 | 0.6628 | 0.6177 | 0.6177 | 0.8838 | 0.99 | 0.99 | 1.00 |
| 300 | 10²⁰ | 0.8881 | 0.8881 | 0.6334 | 0.5522 | 0.5522 | 0.7896 | 0.98 | 0.98 | 1.00 |
| 600 | 10¹⁷ | 0.8251 | 0.8251 | 0.5965 | 0.4756 | 0.4756 | 0.6936 | 0.97 | 0.97 | 1.02 |
| 600 | 10¹⁹ | 0.8211 | 0.8211 | 0.5942 | 0.4706 | 0.4706 | 0.6870 | 0.96 | 0.96 | 1.02 |
| 600 | 10²⁰ | 0.7873 | 0.7873 | 0.5744 | 0.4285 | 0.4285 | 0.6312 | 0.95 | 0.95 | 1.02 |
| 900 | 10¹⁷ | 0.6932 | 0.6932 | 0.5180 | 0.3244 | 0.3244 | 0.5077 | 0.90 | 0.90 | 1.06 |
| 900 | 10¹⁹ | 0.6904 | 0.6904 | 0.5164 | 0.3212 | 0.3212 | 0.5037 | 0.90 | 0.90 | 1.06 |
| 900 | 10²⁰ | 0.6667 | 0.6667 | 0.5023 | 0.2936 | 0.2936 | 0.4693 | 0.88 | 0.88 | 1.06 |

### Limits

A mass's error bar is its largest change when a tenth of the k-points is left out of the fit. That covers the sampling alone, and not the functional or the model. Spin–orbit coupling is left out of S53, though heavy elements make up much of a band edge in the run that relaxed the cell, so that side's mass is uncertain. Any open shell's filling is the one in which the run settled, and wasn't compared with others. No Boltzmann mobility is given. Moments that heat has disordered would scatter the carriers and change their bands, which this calculation leaves out. Whether the crystal can be doped is a question for its defects.

## The gap against temperature of NiH2BrN in polymorph S53

Structure: S53 (I4/mmm), 20 atoms
Spins: collinear, with opposed sublattices (Ni↑, Ni↑, Ni↓, Ni↓), held fully ordered at every temperature; U − J: Ni 2.2 eV, from the calculation of the Hubbard U

Atoms move even at 0 K, and that moves the band edges. The shift is found here by freezing the motion. In a supercell every phonon is given its root mean square amplitude at a temperature, with a random sign, and DFT gives the levels of that one arrangement. Each pattern of signs is calculated forward and reversed, which cancels every term that is odd in the displacements, and several patterns show how much is left of the cross terms between modes. The same signs serve at every temperature. Freezing the atoms is sound between levels that lie far more than a phonon's energy apart, and is rough for closer ones.

The levels are from VASP with r²SCAN+rVV10+U at a cutoff of 500 eV. The density is summed at the one wave vector (¼, ¼, ¼) of the supercell, which can split degenerate levels a little, and the wave vectors of the band edges are added with no weight. The weighted point alone sets the Fermi level, so the occupations that VASP prints at the others mean nothing, and the edges are found by counting bands. Only differences from the same supercell at rest are used. A single edge's shift is measured from the cell's mean electrostatic potential, and only the gap's is free of that reference.

### The magnetic state

The crystal's own cell was first run in r²SCAN+rVV10+U with its moment free, at 600 eV and on a 4×4×4 mesh. VASP's last line, and its levels at the edges, were:

```
   1 F= -.16899394E+03 E0= -.16899394E+03  d E =-.232469E-60  mag=    -0.0000
 spin component 1
 k-point     1 :       0.0000    0.0000    0.0000
  band No.  band energies     occupation
     63       1.7320      1.00000
     64       2.3487      1.00000
     65       4.4882      0.00000
     66       4.5066      0.00000
 spin component 2
 k-point     3 :       0.5000    0.0000    0.0000
  band No.  band energies     occupation
     63       1.5830      1.00000
     64       1.9154      1.00000
     65       4.2054      0.00000
     66       4.3582      0.00000
```

The moments within the atoms' spheres, in μB, are +1.59 on Ni, +1.59 on Ni, −1.59 on Ni and −1.59 on Ni, and the gap is 1.857 eV. Every supercell is held at this cell's net moment, 0 μB for each cell in it, and takes these edges' wave vectors. The supercells' energies can't be compared with this one, as their cutoff and wave vectors differ.

### The supercells and their phonons

A displaced supercell samples only the phonons whose waves fit it, so it should be wide in every direction. Among the multiples of the cell of its size, the roundest was taken, and a smaller one to show how much the size matters.

| Supercell | Atoms | Rows, in the cell's vectors | Lengths (Å) | Volume (Å³) |
| --- | --- | --- | --- | --- |
| Main | 80 | −2 −1 −1; −1 −2 −1; 0 −1 1 | 11.06, 11.06, 11.06 | 989 |
| Small | 40 | 1 1 0; 1 0 1; 0 −1 −1 | 7.52, 8.11, 8.11 | 495 |

The phonons come from PET-MAD, a potential learned from r²SCAN, which is the one meant here unless another is named, by displacements of 0.02 Å at DFT's lattice. Relaxed in it, the atoms moved by up to 0.60 Å, to another structure, so its curvatures were taken at DFT's own positions, where its forces reach 0.84 eV/Å. The main supercell has 237 modes besides the translations, of which 6 lie under 0.25 THz or are imaginary and are given no amplitude. Their frequencies in THz are:

```
2.72i 2.60i 0.83i 0.80i 0.78i 0.73i 0.47 0.47 0.82 0.82 0.85 0.85 1.06 1.06 1.45 1.47
1.49 1.65 1.68 1.71 1.71 1.72 1.72 2.10 2.10 2.10 2.12 2.13 2.13 2.36 2.36 2.38
2.38 2.44 2.44 2.47 2.48 2.49 2.49 2.55 2.55 2.56 2.56 2.59 2.60 2.63 2.63 2.73
2.73 2.77 2.79 2.80 2.80 2.81 2.85 2.88 2.89 2.89 2.95 2.96 2.98 3.00 3.03 3.05
3.05 3.14 3.15 3.17 3.18 3.42 3.44 3.65 3.65 3.73 3.85 3.95 4.05 4.05 4.05 4.15
4.15 4.82 5.03 5.03 5.14 5.24 5.55 5.57 5.60 5.60 5.61 5.61 5.64 5.65 5.98 6.06
6.11 6.11 6.64 6.91 7.16 7.16 7.22 7.22 7.90 7.90 8.11 8.14 8.66 12.73 12.75 12.75
12.77 12.78 12.81 12.81 12.81 12.89 12.89 12.91 12.91 13.85 13.85 13.87 13.92 14.64 14.92 14.94
14.94 15.03 15.05 15.05 15.20 15.20 15.20 15.22 15.25 15.26 15.26 15.28 15.44 16.00 16.82 16.82
16.82 16.92 17.56 17.58 17.58 17.68 17.68 18.34 18.44 18.82 18.98 18.98 19.35 22.08 22.61 22.61
22.67 22.97 23.08 23.32 23.32 23.39 23.39 23.51 23.58 23.67 23.67 23.72 24.25 24.44 24.49 25.13
25.13 25.55 25.55 25.59 25.59 25.63 25.64 25.66 25.66 25.93 25.93 26.59 27.16 45.50 45.68 45.73
46.08 46.49 46.49 46.63 46.63 46.69 46.69 46.86 46.86 47.47 47.56 47.63 47.81 101.96 101.96 101.97
101.97 102.05 102.06 102.07 102.07 102.11 102.13 102.13 102.13 102.19 102.20 102.20 102.24 103.76 103.79 103.81
103.81 103.82 103.88 103.88 103.90 103.92 103.94 103.95 103.95 104.05 104.06 104.06 104.07
```

A mode of angular frequency ω has the mean square amplitude σ² = (ħ/2ω) coth(ħω/2kT), in coordinates weighted by the square root of the mass. Summed over the modes, that gives each element's root mean square displacement along one axis, in pm:

| T (K) | H | N | Ni | Br |
| --- | --- | --- | --- | --- |
| 0 | 14.6 | 6.5 | 5.5 | 5.2 |
| 75 | 15.5 | 8.3 | 8.4 | 8.2 |
| 150 | 17.1 | 10.4 | 11.4 | 11.2 |
| 300 | 20.6 | 14.1 | 15.9 | 15.7 |
| 600 | 27.1 | 19.6 | 22.4 | 22.2 |

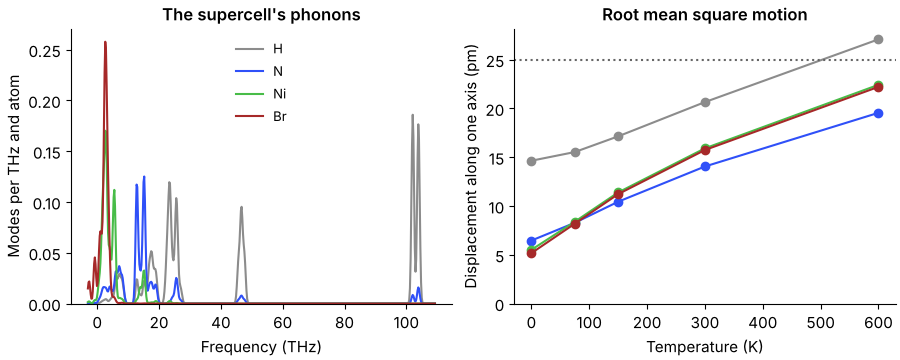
The phonons from which the supercell of 80 atoms is displaced, divided among the elements by their shares of each mode's kinetic energy (left), and each element's harmonic motion (right). Temperatures at which any element passes the dotted line aren't used.

Harmonic motion is taken as a guide only up to 25 pm, and the supercells are displaced as at 0, 150 and 300 K.

### The main supercell, of 80 atoms

At rest its 512 electrons fill 256 and 256 bands in the two spins. VASP's settings, its cycles and its levels round the gap were:

```
ENCUT = 500
EDIFF = 2.4e-05
NBANDS = 328
ISMEAR = 0
SIGMA = 0.02
ISPIN = 2
NUPDOWN = 0
LDAU = True
LDAUL = -1 -1 2 -1
LDAUU = 0.0 0.0 2.2 0.0
METAGGA = R2SCAN
LUSE_VDW = True
BPARAM = 11.95
CPARAM = 0.0093
ISYM = -1
```

```
       N       E                     dE             d eps       ncg     rms          rms(c)
DAV:   1     0.136484667480E+05    0.13648E+05   -0.19725E+05  6010   0.300E+03
DAV:   2     0.338840189432E+04   -0.10260E+05   -0.94905E+04  5400   0.118E+03
DAV:   3     0.170168929777E+03   -0.32182E+04   -0.29657E+04  7180   0.843E+02
DAV:   4    -0.598639966983E+03   -0.76881E+03   -0.66783E+03  7750   0.588E+02
DAV:   5    -0.808988394849E+03   -0.21035E+03   -0.18591E+03  7850   0.359E+02
DAV:   6    -0.870162572856E+03   -0.61174E+02   -0.57323E+02  7770   0.235E+02    0.799E+01
DAV:   7    -0.670211031465E+03    0.19995E+03   -0.58877E+02  7620   0.338E+02    0.302E+01
DAV:   8    -0.671848947743E+03   -0.16379E+01   -0.72117E+01  7450   0.867E+01    0.210E+01
DAV:   9    -0.673098223233E+03   -0.12493E+01   -0.30518E+01  7860   0.453E+01    0.123E+01
DAV:  10    -0.674829721046E+03   -0.17315E+01   -0.93642E+00  7220   0.329E+01    0.553E+00
DAV:  11    -0.675059560733E+03   -0.22984E+00   -0.23075E+00  6700   0.198E+01    0.198E+00
DAV:  12    -0.675172184404E+03   -0.11262E+00   -0.64148E-01  7310   0.100E+01    0.115E+00
DAV:  13    -0.675210931784E+03   -0.38747E-01   -0.10105E-01  7710   0.521E+00    0.740E-01
DAV:  14    -0.675217330780E+03   -0.63990E-02   -0.53890E-02  7670   0.289E+00    0.397E-01
DAV:  15    -0.675218492391E+03   -0.11616E-02   -0.12536E-02  7510   0.131E+00    0.169E-01
DAV:  16    -0.675219330138E+03   -0.83775E-03   -0.44505E-03  7810   0.674E-01    0.144E-01
DAV:  17    -0.675219312737E+03    0.17401E-04   -0.14126E-03  7240   0.420E-01    0.576E-02
DAV:  18    -0.675219320084E+03   -0.73474E-05   -0.33054E-04  6670   0.254E-01    0.436E-02
DAV:  19    -0.675219358926E+03   -0.38842E-04   -0.47221E-05  3620   0.163E-01    0.350E-02
DAV:  20    -0.675219460106E+03   -0.10118E-03   -0.35940E-05  3320   0.208E-01    0.301E-02
DAV:  21    -0.675219574798E+03   -0.11469E-03   -0.17803E-04  3960   0.259E-01    0.263E-02
DAV:  22    -0.675219635750E+03   -0.60952E-04   -0.22786E-05  3490   0.181E-01    0.184E-02
DAV:  23    -0.675219691730E+03   -0.55980E-04   -0.11793E-04  4070   0.255E-01    0.177E-02
DAV:  24    -0.675219727278E+03   -0.35548E-04   -0.15940E-04  3830   0.122E-01    0.128E-02
DAV:  25    -0.675219767110E+03   -0.39833E-04   -0.31412E-04  4670   0.104E-01    0.894E-03
DAV:  26    -0.675219773894E+03   -0.67832E-05   -0.14568E-05  3110   0.574E-02
   1 F= -.67521977E+03 E0= -.67521977E+03  d E =-.125556E-41  mag=     0.0000
```

```
 spin component 1
 k-point     2 :       0.0000    0.0000    0.0000
  band No.  band energies     occupation
    251       1.7178      1.00000
    252       1.7178      1.00000
    253       1.7361      1.00000
    254       1.9561      1.00000
    255       1.9561      1.00000
    256       2.3531      1.00000
    257       4.2329      0.00000
    258       4.2329      0.00000
    259       4.3707      0.00000
    260       4.4051      0.00000
    261       4.4051      0.00000
    262       4.4899      0.00000
 spin component 2
 k-point     3 :       0.0000   -0.5000    0.0000
  band No.  band energies     occupation
    251       1.5918      1.00000
    252       1.5918      1.00000
    253       1.7763      1.00000
    254       1.7763      1.00000
    255       1.9195      1.00000
    256       1.9195      1.00000
    257       4.2094      0.00000
    258       4.2094      0.00000
    259       4.3624      0.00000
    260       4.3625      0.00000
    261       4.4905      0.00000
    262       4.4905      0.00000
```

In the supercell's zone the valence edge lies at Γ in spin 1 (the other spin's is within 10 meV), and the conduction edge at (0, −0.5, 0) in spin 2. The gap at rest is 4.2094 − 2.3531 = 1.8563 eV, the energy is −675.2198 eV, and the root mean square force 0.050 eV/Å.

Vibrations mix levels that are closer than a phonon's energy, which here reaches 430 meV. So each edge is followed as the mean of a group of levels, cut off at the widest spacing that starts within 100 meV of the edge and ends beyond 35 meV. That is one level for the valence edge, at 2.3531 eV, and the mean of 2 levels within 0.000 eV for the conduction edge, at 4.2094 eV. Their separation at rest is 1.8563 eV, and its change is taken as the gap's shift.

#### Main supercell at 0 K

Pattern 1, forward: 28 cycles, energy −668.7826 eV, root mean square force 1.552 eV/Å.

```
 spin component 1
 k-point     2 :       0.0000    0.0000    0.0000
  band No.  band energies     occupation
    251       1.6353      1.00000
    252       1.6943      1.00000
    253       1.7653      1.00000
    254       1.9384      1.00000
    255       1.9882      1.00000
    256       2.3554      1.00000
    257       4.1927      0.00000
    258       4.2335      0.00000
    259       4.3249      0.00000
    260       4.3593      0.00000
    261       4.4428      0.00000
    262       4.4498      0.00000
 spin component 2
 k-point     3 :       0.0000   -0.5000    0.0000
  band No.  band energies     occupation
    251       1.6579      1.00000
    252       1.7690      1.00000
    253       1.8790      1.00000
    254       1.9457      1.00000
    255       2.0820      1.00000
    256       2.1142      1.00000
    257       4.0887      0.00000
    258       4.1839      0.00000
    259       4.2206      0.00000
    260       4.3643      0.00000
    261       4.3737      0.00000
    262       4.4689      0.00000
```

Pattern 1, reversed: 29 cycles, energy −668.6914 eV, root mean square force 1.523 eV/Å.

```
 spin component 1
 k-point     2 :       0.0000    0.0000    0.0000
  band No.  band energies     occupation
    251       1.7196      1.00000
    252       1.8001      1.00000
    253       1.8718      1.00000
    254       1.9673      1.00000
    255       2.0422      1.00000
    256       2.4221      1.00000
    257       4.0927      0.00000
    258       4.1125      0.00000
    259       4.2602      0.00000
    260       4.3043      0.00000
    261       4.3365      0.00000
    262       4.3583      0.00000
 spin component 2
 k-point     3 :       0.0000   -0.5000    0.0000
  band No.  band energies     occupation
    251       1.5101      1.00000
    252       1.6227      1.00000
    253       1.7223      1.00000
    254       1.8258      1.00000
    255       1.8743      1.00000
    256       1.9751      1.00000
    257       4.1803      0.00000
    258       4.1885      0.00000
    259       4.2837      0.00000
    260       4.3809      0.00000
    261       4.4336      0.00000
    262       4.4537      0.00000
```

Pattern 2, forward: 26 cycles, energy −668.6412 eV, root mean square force 1.380 eV/Å.

```
 spin component 1
 k-point     2 :       0.0000    0.0000    0.0000
  band No.  band energies     occupation
    251       1.7128      1.00000
    252       1.7485      1.00000
    253       1.8054      1.00000
    254       2.0044      1.00000
    255       2.0728      1.00000
    256       2.4232      1.00000
    257       4.1153      0.00000
    258       4.2730      0.00000
    259       4.3025      0.00000
    260       4.3344      0.00000
    261       4.4252      0.00000
    262       4.4348      0.00000
 spin component 2
 k-point     3 :       0.0000   -0.5000    0.0000
  band No.  band energies     occupation
    251       1.6469      1.00000
    252       1.6761      1.00000
    253       1.8063      1.00000
    254       1.8534      1.00000
    255       1.9349      1.00000
    256       2.0130      1.00000
    257       4.1440      0.00000
    258       4.1973      0.00000
    259       4.3860      0.00000
    260       4.3953      0.00000
    261       4.4193      0.00000
    262       4.4567      0.00000
```

Pattern 2, reversed: 26 cycles, energy −668.8241 eV, root mean square force 1.749 eV/Å.

```
 spin component 1
 k-point     2 :       0.0000    0.0000    0.0000
  band No.  band energies     occupation
    251       1.6097      1.00000
    252       1.7136      1.00000
    253       1.7464      1.00000
    254       1.9125      1.00000
    255       1.9917      1.00000
    256       2.3569      1.00000
    257       4.1204      0.00000
    258       4.2515      0.00000
    259       4.2602      0.00000
    260       4.3289      0.00000
    261       4.3703      0.00000
    262       4.4035      0.00000
 spin component 2
 k-point     3 :       0.0000   -0.5000    0.0000
  band No.  band energies     occupation
    251       1.6219      1.00000
    252       1.6638      1.00000
    253       1.7910      1.00000
    254       1.8807      1.00000
    255       1.8844      1.00000
    256       2.0605      1.00000
    257       4.1373      0.00000
    258       4.1479      0.00000
    259       4.2929      0.00000
    260       4.3364      0.00000
    261       4.3824      0.00000
    262       4.4211      0.00000
```

Pattern 3, forward: 27 cycles, energy −668.7962 eV, root mean square force 1.401 eV/Å.

```
 spin component 1
 k-point     2 :       0.0000    0.0000    0.0000
  band No.  band energies     occupation
    251       1.6769      1.00000
    252       1.7290      1.00000
    253       1.8100      1.00000
    254       1.9746      1.00000
    255       2.0451      1.00000
    256       2.4267      1.00000
    257       4.1711      0.00000
    258       4.1774      0.00000
    259       4.3149      0.00000
    260       4.3538      0.00000
    261       4.3759      0.00000
    262       4.4203      0.00000
 spin component 2
 k-point     3 :       0.0000   -0.5000    0.0000
  band No.  band energies     occupation
    251       1.6130      1.00000
    252       1.6745      1.00000
    253       1.8013      1.00000
    254       1.8374      1.00000
    255       1.9761      1.00000
    256       2.0395      1.00000
    257       4.1063      0.00000
    258       4.1804      0.00000
    259       4.3109      0.00000
    260       4.3524      0.00000
    261       4.3891      0.00000
    262       4.4499      0.00000
```

Pattern 3, reversed: 27 cycles, energy −668.4940 eV, root mean square force 1.713 eV/Å.

```
 spin component 1
 k-point     2 :       0.0000    0.0000    0.0000
  band No.  band energies     occupation
    251       1.6969      1.00000
    252       1.7316      1.00000
    253       1.8266      1.00000
    254       1.9823      1.00000
    255       2.0345      1.00000
    256       2.3859      1.00000
    257       4.1219      0.00000
    258       4.1957      0.00000
    259       4.2853      0.00000
    260       4.3172      0.00000
    261       4.3970      0.00000
    262       4.4306      0.00000
 spin component 2
 k-point     3 :       0.0000   -0.5000    0.0000
  band No.  band energies     occupation
    251       1.6004      1.00000
    252       1.6810      1.00000
    253       1.7602      1.00000
    254       1.8487      1.00000
    255       1.9453      1.00000
    256       1.9947      1.00000
    257       4.1454      0.00000
    258       4.1543      0.00000
    259       4.3182      0.00000
    260       4.3619      0.00000
    261       4.4172      0.00000
    262       4.4465      0.00000
```

| Pattern | Separation, forward (eV) | Reversed (eV) | Their mean (eV) | Less that at rest (meV) | Valence edge's shift (meV) | Conduction edge's shift (meV) |
| --- | --- | --- | --- | --- | --- | --- |
| 1 | 1.7809 | 1.7623 | 1.7716 | −84.7 | +35.6 | −49.0 |
| 2 | 1.7475 | 1.7857 | 1.7666 | −89.7 | +37.0 | −52.8 |
| 3 | 1.7167 | 1.7640 | 1.7403 | −116.0 | +53.2 | −62.8 |

The mean shift of the gap is −96.8 meV, with a standard error of 9.7 meV over the 3 patterns.

#### Main supercell at 150 K

Pattern 1, forward: 30 cycles, energy −667.1268 eV, root mean square force 1.569 eV/Å.

```
 spin component 1
 k-point     2 :       0.0000    0.0000    0.0000
  band No.  band energies     occupation
    251       1.6496      1.00000
    252       1.7577      1.00000
    253       1.8166      1.00000
    254       1.9849      1.00000
    255       2.0275      1.00000
    256       2.4138      1.00000
    257       4.0248      0.00000
    258       4.2021      0.00000
    259       4.2288      0.00000
    260       4.3362      0.00000
    261       4.4256      0.00000
    262       4.4363      0.00000
 spin component 2
 k-point     3 :       0.0000   -0.5000    0.0000
  band No.  band energies     occupation
    251       1.6426      1.00000
    252       1.8571      1.00000
    253       1.9167      1.00000
    254       2.0383      1.00000
    255       2.1829      1.00000
    256       2.3163      1.00000
    257       3.9773      0.00000
    258       4.1330      0.00000
    259       4.1391      0.00000
    260       4.3037      0.00000
    261       4.3233      0.00000
    262       4.4357      0.00000
```

Pattern 1, reversed: 30 cycles, energy −667.1575 eV, root mean square force 1.540 eV/Å.

```
 spin component 1
 k-point     2 :       0.0000    0.0000    0.0000
  band No.  band energies     occupation
    251       1.7482      1.00000
    252       1.8225      1.00000
    253       1.9536      1.00000
    254       1.9919      1.00000
    255       2.1185      1.00000
    256       2.5022      1.00000
    257       3.9381      0.00000
    258       4.0457      0.00000
    259       4.1902      0.00000
    260       4.2697      0.00000
    261       4.2845      0.00000
    262       4.3267      0.00000
 spin component 2
 k-point     3 :       0.0000   -0.5000    0.0000
  band No.  band energies     occupation
    251       1.5277      1.00000
    252       1.6536      1.00000
    253       1.7540      1.00000
    254       1.8726      1.00000
    255       1.9654      1.00000
    256       2.0425      1.00000
    257       4.0649      0.00000
    258       4.1363      0.00000
    259       4.2351      0.00000
    260       4.3267      0.00000
    261       4.3663      0.00000
    262       4.4676      0.00000
```

Pattern 2, forward: 29 cycles, energy −667.1244 eV, root mean square force 1.392 eV/Å.

```
 spin component 1
 k-point     2 :       0.0000    0.0000    0.0000
  band No.  band energies     occupation
    251       1.7269      1.00000
    252       1.7724      1.00000
    253       1.8039      1.00000
    254       2.0671      1.00000
    255       2.0804      1.00000
    256       2.4479      1.00000
    257       4.0202      0.00000
    258       4.2353      0.00000
    259       4.2671      0.00000
    260       4.3206      0.00000
    261       4.3971      0.00000
    262       4.4439      0.00000
 spin component 2
 k-point     3 :       0.0000   -0.5000    0.0000
  band No.  band energies     occupation
    251       1.6925      1.00000
    252       1.7482      1.00000
    253       1.8380      1.00000
    254       1.9213      1.00000
    255       2.0222      1.00000
    256       2.0756      1.00000
    257       4.1081      0.00000
    258       4.1864      0.00000
    259       4.3547      0.00000
    260       4.3681      0.00000
    261       4.4003      0.00000
    262       4.4362      0.00000
```

Pattern 2, reversed: 28 cycles, energy −667.5971 eV, root mean square force 1.730 eV/Å.

```
 spin component 1
 k-point     2 :       0.0000    0.0000    0.0000
  band No.  band energies     occupation
    251       1.6255      1.00000
    252       1.7277      1.00000
    253       1.8153      1.00000
    254       1.9400      1.00000
    255       2.0399      1.00000
    256       2.3908      1.00000
    257       4.0745      0.00000
    258       4.1690      0.00000
    259       4.2120      0.00000
    260       4.3054      0.00000
    261       4.3334      0.00000
    262       4.3740      0.00000
 spin component 2
 k-point     3 :       0.0000   -0.5000    0.0000
  band No.  band energies     occupation
    251       1.6310      1.00000
    252       1.7107      1.00000
    253       1.8050      1.00000
    254       1.8865      1.00000
    255       1.9924      1.00000
    256       2.1621      1.00000
    257       4.0992      0.00000
    258       4.1378      0.00000
    259       4.2635      0.00000
    260       4.2937      0.00000
    261       4.3602      0.00000
    262       4.4135      0.00000
```

Pattern 3, forward: 30 cycles, energy −667.4138 eV, root mean square force 1.424 eV/Å.

```
 spin component 1
 k-point     2 :       0.0000    0.0000    0.0000
  band No.  band energies     occupation
    251       1.6961      1.00000
    252       1.7508      1.00000
    253       1.8167      1.00000
    254       1.9965      1.00000
    255       2.1261      1.00000
    256       2.4889      1.00000
    257       4.0746      0.00000
    258       4.1355      0.00000
    259       4.2810      0.00000
    260       4.3291      0.00000
    261       4.3503      0.00000
    262       4.3784      0.00000
 spin component 2
 k-point     3 :       0.0000   -0.5000    0.0000
  band No.  band energies     occupation
    251       1.6778      1.00000
    252       1.6863      1.00000
    253       1.8508      1.00000
    254       1.9246      1.00000
    255       2.0616      1.00000
    256       2.1451      1.00000
    257       4.0439      0.00000
    258       4.1606      0.00000
    259       4.2532      0.00000
    260       4.3131      0.00000
    261       4.3642      0.00000
    262       4.4385      0.00000
```

Pattern 3, reversed: 29 cycles, energy −666.6815 eV, root mean square force 1.756 eV/Å.

```
 spin component 1
 k-point     2 :       0.0000    0.0000    0.0000
  band No.  band energies     occupation
    251       1.6999      1.00000
    252       1.7783      1.00000
    253       1.8621      1.00000
    254       1.9894      1.00000
    255       2.0798      1.00000
    256       2.4142      1.00000
    257       4.0099      0.00000
    258       4.0675      0.00000
    259       4.1849      0.00000
    260       4.2786      0.00000
    261       4.3122      0.00000
    262       4.4062      0.00000
 spin component 2
 k-point     3 :       0.0000   -0.5000    0.0000
  band No.  band energies     occupation
    251       1.6191      1.00000
    252       1.7577      1.00000
    253       1.8305      1.00000
    254       1.8743      1.00000
    255       2.0646      1.00000
    256       2.1245      1.00000
    257       4.0421      0.00000
    258       4.0813      0.00000
    259       4.2861      0.00000
    260       4.3470      0.00000
    261       4.3778      0.00000
    262       4.4086      0.00000
```

| Pattern | Separation, forward (eV) | Reversed (eV) | Their mean (eV) | Less that at rest (meV) | Valence edge's shift (meV) | Conduction edge's shift (meV) |
| --- | --- | --- | --- | --- | --- | --- |
| 1 | 1.6414 | 1.5984 | 1.6199 | −236.4 | +104.9 | −131.5 |
| 2 | 1.6993 | 1.7277 | 1.7135 | −142.8 | +66.3 | −76.5 |
| 3 | 1.6133 | 1.6475 | 1.6304 | −225.9 | +98.5 | −127.4 |

The mean shift of the gap is −201.7 meV, with a standard error of 29.6 meV over the 3 patterns.

#### Main supercell at 300 K

Pattern 1, forward: 30 cycles, energy −664.3086 eV, root mean square force 1.634 eV/Å.

```
 spin component 1
 k-point     2 :       0.0000    0.0000    0.0000
  band No.  band energies     occupation
    251       1.6883      1.00000
    252       1.8057      1.00000
    253       1.8839      1.00000
    254       2.0262      1.00000
    255       2.1008      1.00000
    256       2.4881      1.00000
    257       3.8235      0.00000
    258       4.1520      0.00000
    259       4.1646      0.00000
    260       4.3153      0.00000
    261       4.3761      0.00000
    262       4.4171      0.00000
 spin component 2
 k-point     3 :       0.0000   -0.5000    0.0000
  band No.  band energies     occupation
    251       1.6454      1.00000
    252       1.9368      1.00000
    253       1.9846      1.00000
    254       2.1419      1.00000
    255       2.2862      1.00000
    256       2.5468      1.00000
    257       3.8683      0.00000
    258       4.0538      0.00000
    259       4.0723      0.00000
    260       4.2176      0.00000
    261       4.2773      0.00000
    262       4.3722      0.00000
```

Pattern 1, reversed: 31 cycles, energy −664.6366 eV, root mean square force 1.592 eV/Å.

```
 spin component 1
 k-point     2 :       0.0000    0.0000    0.0000
  band No.  band energies     occupation
    251       1.7723      1.00000
    252       1.8655      1.00000
    253       1.9997      1.00000
    254       2.0507      1.00000
    255       2.2097      1.00000
    256       2.6105      1.00000
    257       3.8069      0.00000
    258       3.9811      0.00000
    259       4.1098      0.00000
    260       4.2018      0.00000
    261       4.2365      0.00000
    262       4.2992      0.00000
 spin component 2
 k-point     3 :       0.0000   -0.5000    0.0000
  band No.  band energies     occupation
    251       1.5470      1.00000
    252       1.6831      1.00000
    253       1.7941      1.00000
    254       1.9191      1.00000
    255       2.0649      1.00000
    256       2.1194      1.00000
    257       3.9426      0.00000
    258       4.0649      0.00000
    259       4.1996      0.00000
    260       4.2683      0.00000
    261       4.2812      0.00000
    262       4.4748      0.00000
```

Pattern 2, forward: 29 cycles, energy −664.5046 eV, root mean square force 1.456 eV/Å.

```
 spin component 1
 k-point     2 :       0.0000    0.0000    0.0000
  band No.  band energies     occupation
    251       1.7328      1.00000
    252       1.7996      1.00000
    253       1.8085      1.00000
    254       2.0944      1.00000
    255       2.1484      1.00000
    256       2.4837      1.00000
    257       3.8945      0.00000
    258       4.1673      0.00000
    259       4.2479      0.00000
    260       4.2891      0.00000
    261       4.3350      0.00000
    262       4.4240      0.00000
 spin component 2
 k-point     3 :       0.0000   -0.5000    0.0000
  band No.  band energies     occupation
    251       1.7209      1.00000
    252       1.8015      1.00000
    253       1.8954      1.00000
    254       2.0113      1.00000
    255       2.1054      1.00000
    256       2.1675      1.00000
    257       4.0514      0.00000
    258       4.1594      0.00000
    259       4.3197      0.00000
    260       4.3344      0.00000
    261       4.3627      0.00000
    262       4.4059      0.00000
```

Pattern 2, reversed: 30 cycles, energy −665.3560 eV, root mean square force 1.772 eV/Å.

```
 spin component 1
 k-point     2 :       0.0000    0.0000    0.0000
  band No.  band energies     occupation
    251       1.6440      1.00000
    252       1.7396      1.00000
    253       1.8764      1.00000
    254       2.0040      1.00000
    255       2.0945      1.00000
    256       2.4403      1.00000
    257       4.0316      0.00000
    258       4.0865      0.00000
    259       4.1642      0.00000
    260       4.2475      0.00000
    261       4.2663      0.00000
    262       4.3650      0.00000
 spin component 2
 k-point     3 :       0.0000   -0.5000    0.0000
  band No.  band energies     occupation
    251       1.6700      1.00000
    252       1.7857      1.00000
    253       1.8295      1.00000
    254       1.8924      1.00000
    255       2.1106      1.00000
    256       2.2721      1.00000
    257       4.0483      0.00000
    258       4.1039      0.00000
    259       4.2098      0.00000
    260       4.2214      0.00000
    261       4.3459      0.00000
    262       4.4005      0.00000
```

Pattern 3, forward: 31 cycles, energy −664.9555 eV, root mean square force 1.500 eV/Å.

```
 spin component 1
 k-point     2 :       0.0000    0.0000    0.0000
  band No.  band energies     occupation
    251       1.7242      1.00000
    252       1.7714      1.00000
    253       1.8375      1.00000
    254       2.0259      1.00000
    255       2.2130      1.00000
    256       2.5669      0.98006
    257       3.9839      0.00000
    258       4.0844      0.00000
    259       4.2346      0.00000
    260       4.2686      0.00000
    261       4.3171      0.00000
    262       4.3398      0.00000
 spin component 2
 k-point     3 :       0.0000   -0.5000    0.0000
  band No.  band energies     occupation
    251       1.6902      1.00000
    252       1.7665      1.00000
    253       1.9185      1.00000
    254       2.0216      1.00000
    255       2.1468      1.00000
    256       2.2640      1.00000
    257       3.9892      0.00000
    258       4.1287      0.00000
    259       4.2019      0.00000
    260       4.2681      0.00000
    261       4.3397      0.00000
    262       4.4084      0.00000
```

Pattern 3, reversed: 33 cycles, energy −663.2764 eV, root mean square force 1.946 eV/Å.

```
 spin component 1
 k-point     2 :       0.0000    0.0000    0.0000
  band No.  band energies     occupation
    251       1.7051      1.00000
    252       1.8194      1.00000
    253       1.9178      1.00000
    254       2.0058      1.00000
    255       2.1426      1.00000
    256       2.4462      1.00000
    257       3.7808      0.00000
    258       3.9128      0.00000
    259       4.0949      0.00000
    260       4.1656      0.00000
    261       4.2710      0.00000
    262       4.3809      0.00000
 spin component 2
 k-point     3 :       0.0000   -0.5000    0.0000
  band No.  band energies     occupation
    251       1.6766      1.00000
    252       1.8111      1.00000
    253       1.8779      1.00000
    254       1.9483      1.00000
    255       2.2444      1.00000
    256       2.2747      1.00000
    257       3.9463      0.00000
    258       3.9581      0.00000
    259       4.2451      0.00000
    260       4.3233      0.00000
    261       4.3492      0.00000
    262       4.3773      0.00000
```

| Pattern | Separation, forward (eV) | Reversed (eV) | Their mean (eV) | Less that at rest (meV) | Valence edge's shift (meV) | Conduction edge's shift (meV) |
| --- | --- | --- | --- | --- | --- | --- |
| 1 | 1.4729 | 1.3933 | 1.4331 | −423.2 | +196.2 | −227.0 |
| 2 | 1.6217 | 1.6358 | 1.6287 | −227.5 | +108.9 | −118.6 |
| 3 | 1.4921 | 1.5060 | 1.4990 | −357.3 | +153.4 | −203.8 |

The mean shift of the gap is −336.0 meV, with a standard error of 57.5 meV over the 3 patterns.

### The small supercell, of 40 atoms

At rest its 256 electrons fill 128 and 128 bands in the two spins. VASP's settings, its cycles and its levels round the gap were:

```
ENCUT = 500
EDIFF = 1.2e-05
NBANDS = 164
ISMEAR = 0
SIGMA = 0.02
ISPIN = 2
NUPDOWN = 0
LDAU = True
LDAUL = -1 -1 2 -1
LDAUU = 0.0 0.0 2.2 0.0
METAGGA = R2SCAN
LUSE_VDW = True
BPARAM = 11.95
CPARAM = 0.0093
ISYM = -1
```

```
       N       E                     dE             d eps       ncg     rms          rms(c)
DAV:   1     0.536107465745E+04    0.53611E+04   -0.11807E+05  3270   0.301E+03
DAV:   2     0.710325012389E+03   -0.46507E+04   -0.43377E+04  3480   0.116E+03
DAV:   3    -0.265617470280E+03   -0.97594E+03   -0.89186E+03  3960   0.705E+02
DAV:   4    -0.422122749751E+03   -0.15651E+03   -0.14919E+03  3960   0.366E+02
DAV:   5    -0.438365954903E+03   -0.16243E+02   -0.15760E+02  3915   0.160E+02
DAV:   6    -0.440953995919E+03   -0.25880E+01   -0.25175E+01  3960   0.422E+01    0.592E+01
DAV:   7    -0.335569463937E+03    0.10538E+03   -0.34370E+02  3540   0.330E+02    0.219E+01
DAV:   8    -0.335603953881E+03   -0.34490E-01   -0.24086E+01  3555   0.726E+01    0.153E+01
DAV:   9    -0.336697684036E+03   -0.10937E+01   -0.17231E+01  3915   0.500E+01    0.885E+00
DAV:  10    -0.337388582090E+03   -0.69090E+00   -0.27723E+00  3960   0.263E+01    0.546E+00
DAV:  11    -0.337624645582E+03   -0.23606E+00   -0.14498E+00  3840   0.213E+01    0.169E+00
DAV:  12    -0.337698727874E+03   -0.74082E-01   -0.29422E-01  3495   0.127E+01    0.889E-01
DAV:  13    -0.337715070969E+03   -0.16343E-01   -0.65083E-02  3945   0.402E+00    0.475E-01
DAV:  14    -0.337720073227E+03   -0.50023E-02   -0.18392E-02  3855   0.213E+00    0.219E-01
DAV:  15    -0.337721564423E+03   -0.14912E-02   -0.20196E-03  3930   0.841E-01    0.151E-01
DAV:  16    -0.337722697911E+03   -0.11335E-02   -0.22429E-03  3915   0.103E+00    0.103E-01
DAV:  17    -0.337723004023E+03   -0.30611E-03   -0.66905E-04  3915   0.470E-01    0.858E-02
DAV:  18    -0.337723489080E+03   -0.48506E-03   -0.98672E-04  3690   0.765E-01    0.736E-02
DAV:  19    -0.337724008766E+03   -0.51969E-03   -0.14351E-03  3795   0.952E-01    0.652E-02
DAV:  20    -0.337724416897E+03   -0.40813E-03   -0.24584E-03  3930   0.131E+00    0.515E-02
DAV:  21    -0.337724723386E+03   -0.30649E-03   -0.40088E-04  3315   0.386E-01    0.280E-02
DAV:  22    -0.337724780698E+03   -0.57312E-04   -0.31154E-05  2100   0.244E-01    0.170E-02
DAV:  23    -0.337724818950E+03   -0.38252E-04   -0.87717E-05  1740   0.110E-01    0.123E-02
DAV:  24    -0.337724819658E+03   -0.70803E-06   -0.73637E-06  1530   0.108E-01
   1 F= -.33772482E+03 E0= -.33772482E+03  d E =-.183844-117  mag=     0.0000
```

```
 spin component 1
 k-point     2 :       0.0000    0.0000    0.0000
  band No.  band energies     occupation
    123       0.8059      1.00000
    124       0.8852      1.00000
    125       0.8940      1.00000
    126       1.3369      1.00000
    127       1.7335      1.00000
    128       2.3506      0.99984
    129       4.3574      0.00000
    130       4.4942      0.00000
    131       4.4969      0.00000
    132       4.5003      0.00000
    133       4.5159      0.00000
    134       4.6173      0.00000
 spin component 2
 k-point     3 :      -0.5000   -0.5000    0.0000
  band No.  band energies     occupation
    123       1.0250      1.00000
    124       1.0253      1.00000
    125       1.5837      1.00000
    126       1.5855      1.00000
    127       1.9170      1.00000
    128       1.9178      1.00000
    129       4.2137      0.00000
    130       4.2156      0.00000
    131       4.3648      0.00000
    132       4.3682      0.00000
    133       5.0077      0.00000
    134       5.0103      0.00000
```

In the supercell's zone the valence edge lies at Γ in spin 1 (the other spin's is within 10 meV), and the conduction edge at (−0.5, −0.5, 0) in spin 2. The gap at rest is 4.2137 − 2.3506 = 1.8631 eV, the energy is −337.7248 eV, and the root mean square force 0.037 eV/Å.

Vibrations mix levels that are closer than a phonon's energy, which here reaches 430 meV. So each edge is followed as the mean of a group of levels, cut off at the widest spacing that starts within 100 meV of the edge and ends beyond 35 meV. That is one level for the valence edge, at 2.3506 eV, and the mean of 2 levels within 0.002 eV for the conduction edge, at 4.2147 eV. Their separation at rest is 1.8641 eV, and its change is taken as the gap's shift.

#### Small supercell at 300 K

Pattern 1, forward: 29 cycles, energy −333.6639 eV, root mean square force 1.467 eV/Å.

```
 spin component 1
 k-point     2 :       0.0000    0.0000    0.0000
  band No.  band energies     occupation
    123       0.9792      1.00000
    124       1.0972      1.00000
    125       1.1637      1.00000
    126       1.3448      1.00000
    127       1.7395      1.00000
    128       2.3321      0.00000
    129       4.3491      0.00000
    130       4.3977      0.00000
    131       4.5029      0.00000
    132       4.5256      0.00000
    133       4.5814      0.00000
    134       4.6261      0.00000
 spin component 2
 k-point     3 :      -0.5000   -0.5000    0.0000
  band No.  band energies     occupation
    123       1.1366      1.00000
    124       1.2101      1.00000
    125       1.5486      1.00000
    126       1.7844      1.00000
    127       1.9378      1.00000
    128       2.2019      1.00000
    129       4.0170      0.00000
    130       4.1682      0.00000
    131       4.2374      0.00000
    132       4.3870      0.00000
    133       4.8109      0.00000
    134       4.8550      0.00000
```

Pattern 1, reversed: 26 cycles, energy −333.3479 eV, root mean square force 1.847 eV/Å.

```
 spin component 1
 k-point     2 :       0.0000    0.0000    0.0000
  band No.  band energies     occupation
    123       0.9269      1.00000
    124       0.9940      1.00000
    125       1.1512      1.00000
    126       1.3847      1.00000
    127       1.7895      1.00000
    128       2.4099      0.00439
    129       4.3310      0.00000
    130       4.3423      0.00000
    131       4.4047      0.00000
    132       4.4329      0.00000
    133       4.4925      0.00000
    134       4.5803      0.00000
 spin component 2
 k-point     3 :      -0.5000   -0.5000    0.0000
  band No.  band energies     occupation
    123       1.0876      1.00000
    124       1.1907      1.00000
    125       1.6355      1.00000
    126       1.6769      1.00000
    127       1.8978      1.00000
    128       2.0597      1.00000
    129       4.0902      0.00000
    130       4.2144      0.00000
    131       4.3119      0.00000
    132       4.3829      0.00000
    133       4.8522      0.00000
    134       5.0822      0.00000
```

Pattern 2, forward: 30 cycles, energy −333.0472 eV, root mean square force 1.798 eV/Å.

```
 spin component 1
 k-point     2 :       0.0000    0.0000    0.0000
  band No.  band energies     occupation
    123       0.9746      1.00000
    124       1.0313      1.00000
    125       1.1720      1.00000
    126       1.3852      1.00000
    127       1.7451      1.00000
    128       2.3709      0.00000
    129       4.2834      0.00000
    130       4.3342      0.00000
    131       4.3573      0.00000
    132       4.4148      0.00000
    133       4.5256      0.00000
    134       4.5926      0.00000
 spin component 2
 k-point     3 :      -0.5000   -0.5000    0.0000
  band No.  band energies     occupation
    123       1.1511      1.00000
    124       1.2153      1.00000
    125       1.6255      1.00000
    126       1.6318      1.00000
    127       1.9197      1.00000
    128       2.0569      1.00000
    129       4.0229      0.00000
    130       4.1904      0.00000
    131       4.2760      0.00000
    132       4.3877      0.00000
    133       4.8551      0.00000
    134       4.9837      0.00000
```

Pattern 2, reversed: 27 cycles, energy −333.9072 eV, root mean square force 1.469 eV/Å.

```
 spin component 1
 k-point     2 :       0.0000    0.0000    0.0000
  band No.  band energies     occupation
    123       0.9464      1.00000
    124       0.9742      1.00000
    125       1.1248      1.00000
    126       1.4095      1.00000
    127       1.8511      1.00000
    128       2.4550      0.00000
    129       4.3349      0.00000
    130       4.3495      0.00000
    131       4.4278      0.00000
    132       4.4939      0.00000
    133       4.5218      0.00000
    134       4.6746      0.00000
 spin component 2
 k-point     3 :      -0.5000   -0.5000    0.0000
  band No.  band energies     occupation
    123       1.0927      1.00000
    124       1.1564      1.00000
    125       1.5438      1.00000
    126       1.6118      1.00000
    127       1.9557      1.00000
    128       2.0217      1.00000
    129       4.1059      0.00000
    130       4.2809      0.00000
    131       4.3451      0.00000
    132       4.3762      0.00000
    133       4.8716      0.00000
    134       5.1125      0.00000
```

| Pattern | Separation, forward (eV) | Reversed (eV) | Their mean (eV) | Less that at rest (meV) | Valence edge's shift (meV) | Conduction edge's shift (meV) |
| --- | --- | --- | --- | --- | --- | --- |
| 1 | 1.7605 | 1.7424 | 1.7515 | −112.6 | +20.4 | −92.2 |
| 2 | 1.7358 | 1.7384 | 1.7371 | −127.0 | +62.3 | −64.6 |

The mean shift of the gap is −119.8 meV, with a standard error of 7.2 meV over the 2 patterns.

### Wider groups of levels

Displacements also make the edge's levels repel those a little further out. That narrows the gap in the real crystal too, but a supercell holds only a few of those levels, and one that happens to lie close can push far too hard. In a flat band the outermost level is also just that of the site which the displacements favour most. The mean of a wider group, cut off at the widest spacing between 0.15 and 0.35 eV from the edge, has none of these effects among its own levels, real or not, though it keeps those with deeper ones, and may take in other bands that move differently. Its difference from the edge's own shift is counted as an error. In the main supercell the wide groups have 1 and 2 of the valence and conduction levels, whose means lie 1.8563 eV apart at rest. In the small supercell the wide groups have 1 and 4 of the valence and conduction levels, whose means lie 1.9400 eV apart at rest.

| Supercell | T (K) | Pattern | Separation, forward (eV) | Reversed (eV) | Their mean less that at rest (meV) |
| --- | --- | --- | --- | --- | --- |
| Main | 0 | 1 | 1.7809 | 1.7623 | −84.7 |
| Main | 0 | 2 | 1.7475 | 1.7857 | −89.7 |
| Main | 0 | 3 | 1.7167 | 1.7640 | −116.0 |
| Main | 150 | 1 | 1.6414 | 1.5984 | −236.4 |
| Main | 150 | 2 | 1.6993 | 1.7277 | −142.8 |
| Main | 150 | 3 | 1.6133 | 1.6475 | −225.9 |
| Main | 300 | 1 | 1.4729 | 1.3933 | −423.2 |
| Main | 300 | 2 | 1.6217 | 1.6358 | −227.5 |
| Main | 300 | 3 | 1.4921 | 1.5060 | −357.3 |
| Small | 300 | 1 | 1.8703 | 1.8400 | −84.9 |
| Small | 300 | 2 | 1.8483 | 1.8220 | −104.8 |

### The amplitudes against DFT's forces

The displaced supercells also test the amplitudes. DFT's forces F do the work W = −F·u against the displacements u, which for harmonic motion is twice the energy E above rest. So 2E − W/2 is the quadratic part of DFT's energy, which should equal the potential's harmonic energy, and W/2 − E is the quartic part.

| T (K) | Pattern | Potential's harmonic energy (eV) | E, mean of the pair (eV) | W, mean of the pair (eV) | Quadratic part (eV) | Quartic part (eV) |
| --- | --- | --- | --- | --- | --- | --- |
| 0 | 1 | 6.128 | 6.483 | 12.988 | 6.472 | 0.011 |
| 0 | 2 | 6.128 | 6.487 | 13.034 | 6.457 | 0.030 |
| 0 | 3 | 6.128 | 6.575 | 13.146 | 6.576 | −0.001 |
| 150 | 1 | 6.516 | 8.078 | 16.635 | 7.838 | 0.240 |
| 150 | 2 | 6.516 | 7.859 | 16.239 | 7.598 | 0.261 |
| 150 | 3 | 6.516 | 8.172 | 16.916 | 7.886 | 0.286 |
| 300 | 1 | 7.307 | 10.747 | 23.271 | 9.859 | 0.888 |
| 300 | 2 | 7.307 | 10.290 | 22.473 | 9.342 | 0.947 |
| 300 | 3 | 7.307 | 11.104 | 24.740 | 9.838 | 1.266 |

The mean work over twice the potential's mean harmonic energy is r = 1.065 at 0 K, r = 1.274 at 150 K and r = 1.608 at 300 K. A ratio above 1, from either part, means that DFT's own amplitudes would be smaller. Their squares, and with them the shift, go as 1/√r at 0 K and nearer to 1/r when warm.

### Polar waves longer than the supercell

A periodic supercell holds no wave longer than itself, and so misses the long-range field of those longitudinal optical phonons, which binds a free electron and a free hole. That part is added by Fröhlich's model, to lowest order, over a sphere of wave vectors with the volume of the supercell's zone. Its radius is q = (6π²/989)^(1/3) = 0.3912 Å⁻¹. A phonon of energy ħω and strength s moves an edge of mass m into the gap by s (e²k/π) [(n + 1) arctan(q/k) + (n/2) ln|(q − k)/(q + k)|], where k = √(2mω/ħ), n is its Bose occupation and e² = 14.400 eV Å. The second term, for absorption, works against the first, so this part need not grow on warming. Its singularity at q = k is rounded off over a tenth of k.

The phonons and strengths are the poles of the inverse of the direction-averaged permittivity, from this structure's Born charges, modes at Γ and electronic permittivity, ε∞ = 3.869. Those three are taken from the calculation of the permittivity and Born charges, by perturbation theory and finite displacements. The strengths add up to 0.1220, which is 1/ε∞ less the inverse of the static permittivity. The bands' curvatures are second differences of VASP's r²SCAN levels in the relaxed structure, at each edge and 0.05 Å⁻¹ to either side of it:

| Inverse mass (1/mₑ) | Along x | Along y | Along z |
| --- | --- | --- | --- |
| Holes | 1.008 | 1.008 | 0.619 |
| Electrons | 0.115 | 0.115 | 0.126 |

The masses are the inverses of these. The formula is averaged over 400 directions d, along each of which the inverse mass is the sum of d²/m over x, y and z. Those masses are from a run without a U that started from parallel spins, and the permittivity has its own calculation's spin order and U, so they need not be of the supercell's electronic state.

| Phonon (meV) | Strength s | Hole at 0 K (meV) | Electron at 0 K (meV) | Hole at 150 K (meV) | Electron at 150 K (meV) | Hole at 300 K (meV) | Electron at 300 K (meV) |
| --- | --- | --- | --- | --- | --- | --- | --- |
| 12.01 | 0.0034 | 1.3 | 3.0 | 2.1 | 4.3 | 3.4 | 6.2 |
| 12.60 | 0.0110 | 4.4 | 9.8 | 6.7 | 13.4 | 10.6 | 19.3 |
| 16.38 | 0.0007 | 0.3 | 0.7 | 0.4 | 0.8 | 0.6 | 1.1 |
| 20.20 | 0.0856 | 42.1 | 89.2 | 51.7 | 99.6 | 72.4 | 122.4 |
| 21.04 | 0.0038 | 1.9 | 4.0 | 2.3 | 4.4 | 3.2 | 5.3 |
| 23.90 | 0.0026 | 1.4 | 2.8 | 1.6 | 3.0 | 2.1 | 3.5 |
| 70.32 | 0.0044 | 3.5 | 6.2 | 3.6 | 6.1 | 3.7 | 5.8 |
| 75.48 | 0.0038 | 3.1 | 5.4 | 3.2 | 5.4 | 3.3 | 5.1 |
| 111.18 | 0.0059 | 5.6 | 9.0 | 5.6 | 9.0 | 5.7 | 8.9 |
| 192.85 | 0.0005 | 0.6 | 0.8 | 0.6 | 0.8 | 0.6 | 0.8 |
| 428.73 | 0.0002 | 0.3 | 0.3 | 0.3 | 0.3 | 0.3 | 0.3 |
| 437.02 | 0.0002 | 0.2 | 0.3 | 0.2 | 0.3 | 0.2 | 0.3 |
| Sum | 0.1220 | 64.8 | 131.5 | 78.2 | 147.5 | 106.0 | 179.0 |

Both edges move into the gap, so its shift is minus their sum. A band isn't parabolic over the whole sphere, so the sum is repeated with every mass halved and doubled, and the larger change is its error bar.

| T (K) | Shift of the gap (meV) | With the masses halved | Doubled | Error bar |
| --- | --- | --- | --- | --- |
| 0 | −196.3 | −154.2 | −241.9 | 45.6 |
| 150 | −225.6 | −182.6 | −259.2 | 43.1 |
| 300 | −285.0 | −241.0 | −293.0 | 44.0 |

Fröhlich's coupling constant, the sum of s e²k/2ħω averaged over directions, is 3.29 for holes and 8.88 for electrons with these masses. The carriers' calculation uses its own bands' thermally averaged masses and one effective phonon, so its constants differ.

### Thermal expansion

The supercells keep the static lattice. In the calculation of compression and biaxial strain, VASP's relaxations under pressure changed this polymorph's gap by dE/d ln V = 2.37 eV. The calculation of thermal expansion and heat capacity works to first order in the phonons' Grüneisen tensors, in the structure search's learned potential, which isn't PET-MAD. It gave the volume's expansion coefficient, in 10⁻⁶/K, as 64.5 at 100 K, 74.3 at 200 K and 77.0 at 300 K. That is joined by straight lines from zero at 0 K and integrated. This leaves out the expansion by zero-point motion, and takes the cell to swell in the shape in which it shrinks under pressure.

| T (K) | ΔV/V | Shift of the gap (meV) |
| --- | --- | --- |
| 150 | 0.00657 | 2.37 eV × 0.00657 = +15.6 |
| 300 | 0.01773 | 2.37 eV × 0.01773 = +42.0 |

### Error bars and the sum

The sampling error is the standard error over the patterns. The error from the choice of levels is the difference from the wide groups' mean shifts, of −96.8 meV at 0 K, −201.7 meV at 150 K and −336.0 meV at 300 K. The error from the size is the difference between the two supercells' wide groups at 300 K, |−336.0 − (−94.8)| = 241.2 meV, or that difference's standard error of 58.3 meV if it is more. It includes the smaller supercell's sampling noise and its coarser sum over the electrons' wave vectors, and tests no direction in which the two are equally long. At another temperature it is multiplied by the ratio of the wide groups' shifts, capped at 2. The error from the amplitudes is the shift times |1/√r − 1| at 0 K, and times |1/r − 1| above.

| T (K) | Sampling (meV) | Choice of levels (meV) | Supercell's size, by the wider groups (meV) | Amplitudes (meV) | In quadrature (meV) | DFT's restoring work over the harmonic one |
| --- | --- | --- | --- | --- | --- | --- |
| 0 | 9.7 | 0.0 | 69.5 | 3.0 | 70.2 | 1.07 |
| 150 | 29.6 | 0.0 | 144.8 | 43.3 | 154.0 | 1.27 |
| 300 | 57.5 | 0.0 | 241.2 | 127.0 | 278.6 | 1.61 |

The parts add up as follows, and their bars in quadrature.

| T (K) | In the supercell (meV) | By longer polar waves (meV) | By expansion (meV) | In all (meV) |
| --- | --- | --- | --- | --- |
| 0 | −97 ± 70 | −196 ± 46 | 0 | −293 ± 84 |
| 150 | −202 ± 154 | −226 ± 43 | +16 | −412 ± 160 |
| 300, with strained bonds | −336 ± 279 | −285 ± 44 | +42 | −579 ± 282 |

Between 0 and 150 K the slope is (−412 − (−293))/150 = −0.793 meV/K. The patterns' own slopes in the supercell are −1.012, −0.354 and −0.733 meV/K, with a standard error of 0.191. The errors from the levels, the size and the amplitudes change between those temperatures by 0.000, 0.502 and 0.269 meV/K, and all four in quadrature give ±0.600 meV/K.

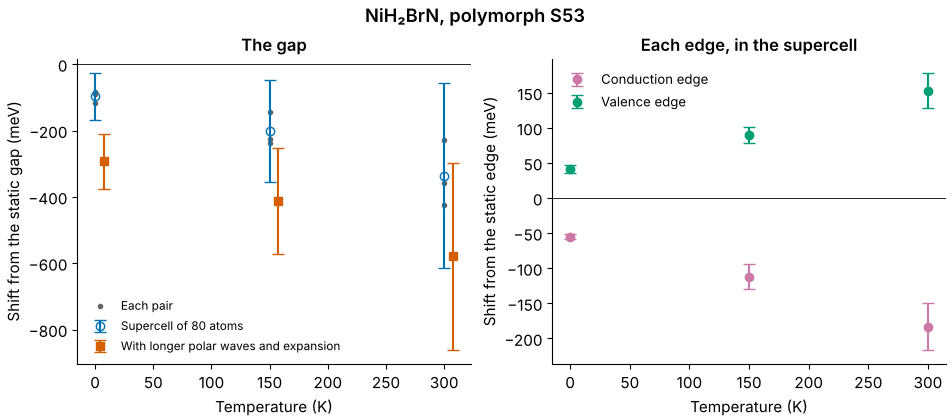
The gap's shift from its value with the atoms at rest, with its error bars (left), and each edge's shift in the main supercell, with its standard error (right). Points of one temperature are set a little apart. The harmonic points at 300 K have strained bonds.

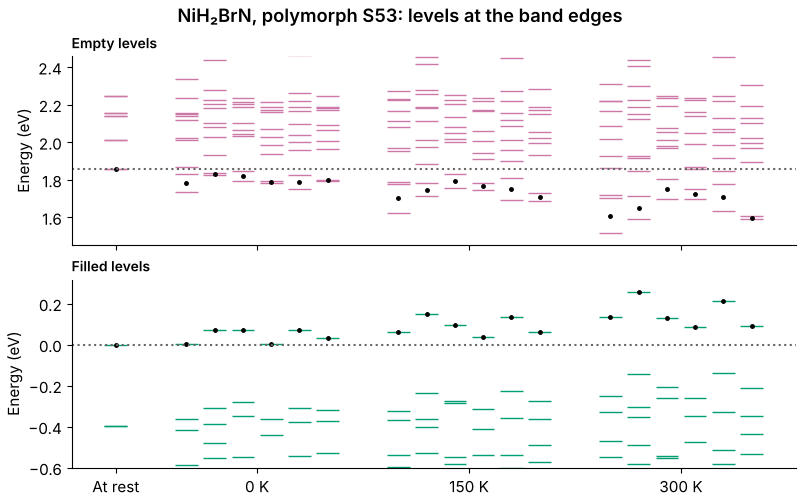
The levels at each band edge's wave vector in the main supercell, at rest and in each displaced arrangement that is used, measured from the highest filled level at rest. Black dots are the means that stand for the edges, and the dotted lines are those at rest.

### Limits

No bar covers the functional's error in the coupling, or the error of the expansion's part. Self-trapping, spin disorder and spin–orbit coupling are left out. Each edge is followed at one wave vector and in one spin, and another may pass it.

6 of the supercell's 237 modes are imaginary or under 0.25 THz in the potential. They are given no amplitude, so their part of the harmonic shift is missing and no bar covers it.

The potential has no minimum at this structure, as relaxing moved its atoms by up to 0.60 Å. Its curvatures were taken at DFT's positions, where its forces reach 0.84 eV/Å, and no dynamics was run in it. It has no spins.

At 150 and 300 K DFT's restoring work is over 1.25 times the harmonic one. The amplitudes' error is then one-sided, towards a smaller shift. Rows where it is over 1.5 times are marked as strained. At 300 K the most shortened contact, H–H, closes from 2.39 to 1.65 Å.

Fröhlich's coupling constant is 3.3 for holes and 8.9 for electrons, from the masses at the very edges and summed over all polar phonons (thermally averaged masses and one effective phonon, as used for mobility, give other values). The longer polar waves are taken only to lowest order, which no bar covers.

The longer polar waves' part is for a free electron and a free hole, and would be smaller for a bound pair. Its bar is from halving and doubling the masses. They come from a run without a U that started from parallel spins, so this state's own may lie outside that range.

The expansion by zero-point motion is left out.

Harmonic motion would pass 25 pm at 600 K, so no harmonic displacements were made above 300 K.

### Wall time and hardware

Phonons by finite displacements in PET-MAD, supercells of 80 and 40 atoms: 58 s of wall time on 16 virtual x86-64 CPUs (Intel(R) Xeon(R) Processor), loading included

## Molecular dynamics of NiH2BrN, polymorph S53

Classical molecular dynamics in a learned interatomic potential, by velocity Verlet with stochastic rescaling of the velocities and of the cell, which sample the constant-temperature, constant-pressure ensemble. It asks whether the structure survives heat, where it melts, and how its atoms move. The nuclei are classical, which overstates the heat capacity and the expansion of light or stiffly bound atoms near room temperature, and understates their motion. The potential has no explicit electrons or spins. The runs last tens of picoseconds in small boxes, so surviving them shows that nothing happens quickly, and says nothing of slow decomposition.

### The box

Relaxed again in the learned potential, the cell has 20 atoms, with a = 6.867, b = 6.867 and c = 6.867 Å, α = 107.8°, β = 107.8° and γ = 112.9°. Its volume is 12.428 Å³ per atom, 0.5% more than in r²SCAN+rVV10. This is the smallest cell with its shortest edges, and all directions below refer to it.

| Atom | Element | x | y | z |
| --- | --- | --- | --- | --- |
| 1 | H | 0.0990 | 0.0990 | 0.4088 |
| 2 | H | 0.3097 | 0.3097 | 0.4088 |
| 3 | H | 0.3097 | 0.9010 | 0.0000 |
| 4 | H | 0.6903 | 0.6903 | 0.5912 |
| 5 | H | 0.9010 | 0.3097 | 0.0000 |
| 6 | H | 0.9010 | 0.9010 | 0.5912 |
| 7 | H | 0.6903 | 0.0990 | 0.0000 |
| 8 | H | 0.0990 | 0.6903 | 0.0000 |
| 9 | N | 0.7408 | 0.2592 | 0.0000 |
| 10 | N | 0.2592 | 0.2592 | 0.5184 |
| 11 | N | 0.2592 | 0.7408 | 0.0000 |
| 12 | N | 0.7408 | 0.7408 | 0.4816 |
| 13 | Ni | 0.7660 | 0.5000 | 0.2660 |
| 14 | Ni | 0.2340 | 0.5000 | 0.7340 |
| 15 | Ni | 0.5000 | 0.7660 | 0.2660 |
| 16 | Ni | 0.5000 | 0.2340 | 0.7340 |
| 17 | Br | 0.2500 | 0.7500 | 0.5000 |
| 18 | Br | 0.7304 | 0.7304 | 0.0000 |
| 19 | Br | 0.7500 | 0.2500 | 0.5000 |
| 20 | Br | 0.2696 | 0.2696 | 0.0000 |

It was repeated 3×3×2 times, which gives 360 atoms and a box 11.4 Å wide at its narrowest. The time step was 0.8 fs, set by the lightest atom.

### Heating until it flows

Three independent runs began at 100 K and were heated at 20 K/ps at zero pressure, with the cell free to change size and shape. The first run's table has every element. Each row is a mean over 2 ps. An element's order is the projection of its 20 strongest Bragg amplitudes on those of the crystal at rest, Re Σ F(hkl) F₀(hkl)* / Σ |F₀(hkl)|². Vibration lowers it gently, and melting takes it to 0. Its move is the mean squared shift, in Å², of its atoms' mean positions since two rows before. The order counts as lost from where its mean over the atoms stays under 0.25, which sliding layers or turning groups can bring about too. The box flows from where every element's move stays over 1.5 Å².

| T (K) | Enthalpy (meV/atom) | V (Å³/atom) | H order | N order | Ni order | Br order | Mean order | H move | N move | Ni move | Br move |
| --- | --- | --- | --- | --- | --- | --- | --- | --- | --- | --- | --- |
| 120 | 0.0 | 12.536 | 0.95 | 0.98 | 0.98 | 0.99 | 0.97 | 0.00 | 0.00 | 0.00 | 0.00 |
| 159 | 9.8 | 12.535 | 0.94 | 0.98 | 0.97 | 0.98 | 0.96 | 0.00 | 0.00 | 0.00 | 0.00 |
| 199 | 19.7 | 12.570 | 0.92 | 0.97 | 0.96 | 0.97 | 0.95 | 0.00 | 0.00 | 0.00 | 0.00 |
| 239 | 31.0 | 12.668 | 0.90 | 0.97 | 0.96 | 0.97 | 0.94 | 0.00 | 0.00 | 0.00 | 0.00 |
| 278 | 41.7 | 12.685 | 0.88 | 0.96 | 0.95 | 0.96 | 0.92 | 0.00 | 0.00 | 0.00 | 0.00 |
| 318 | 50.8 | 12.780 | 0.87 | 0.95 | 0.94 | 0.96 | 0.92 | 0.00 | 0.00 | 0.00 | 0.00 |
| 358 | 65.5 | 12.856 | 0.84 | 0.94 | 0.93 | 0.94 | 0.90 | 0.00 | 0.00 | 0.00 | 0.00 |
| 397 | 72.9 | 12.811 | 0.84 | 0.94 | 0.92 | 0.94 | 0.90 | 0.00 | 0.00 | 0.00 | 0.00 |
| 437 | 84.1 | 12.849 | 0.82 | 0.93 | 0.92 | 0.93 | 0.89 | 0.00 | 0.00 | 0.00 | 0.00 |
| 477 | 94.9 | 12.820 | 0.81 | 0.93 | 0.90 | 0.93 | 0.88 | 0.00 | 0.00 | 0.00 | 0.00 |
| 516 | 103.6 | 12.935 | 0.80 | 0.92 | 0.90 | 0.92 | 0.87 | 0.00 | 0.00 | 0.00 | 0.00 |
| 556 | 114.6 | 13.133 | 0.78 | 0.91 | 0.88 | 0.91 | 0.85 | 0.01 | 0.00 | 0.01 | 0.00 |
| 596 | 124.7 | 13.162 | 0.76 | 0.90 | 0.87 | 0.90 | 0.84 | 0.00 | 0.00 | 0.01 | 0.00 |
| 636 | 130.1 | 13.114 | 0.76 | 0.90 | 0.87 | 0.90 | 0.84 | 0.01 | 0.00 | 0.01 | 0.00 |
| 675 | 148.6 | 13.181 | 0.73 | 0.89 | 0.86 | 0.89 | 0.82 | 0.01 | 0.00 | 0.01 | 0.01 |
| 715 | 160.1 | 13.108 | 0.72 | 0.89 | 0.84 | 0.88 | 0.81 | 0.01 | 0.00 | 0.01 | 0.01 |
| 755 | 167.0 | 13.339 | 0.71 | 0.88 | 0.85 | 0.88 | 0.81 | 0.01 | 0.00 | 0.01 | 0.01 |
| 794 | 183.2 | 13.493 | 0.68 | 0.86 | 0.81 | 0.86 | 0.78 | 0.01 | 0.01 | 0.02 | 0.01 |
| 834 | 199.3 | 13.499 | 0.65 | 0.84 | 0.79 | 0.84 | 0.76 | 0.01 | 0.01 | 0.02 | 0.01 |
| 874 | 211.9 | 13.483 | 0.65 | 0.85 | 0.80 | 0.84 | 0.76 | 0.02 | 0.01 | 0.03 | 0.01 |
| 913 | 226.9 | 13.672 | 0.65 | 0.85 | 0.78 | 0.83 | 0.75 | 0.02 | 0.01 | 0.03 | 0.01 |
| 953 | 232.0 | 13.715 | 0.64 | 0.83 | 0.76 | 0.82 | 0.74 | 0.03 | 0.01 | 0.04 | 0.02 |
| 993 | 236.1 | 13.777 | 0.62 | 0.82 | 0.75 | 0.82 | 0.73 | 0.02 | 0.01 | 0.04 | 0.02 |
| 1032 | 242.7 | 13.709 | 0.62 | 0.82 | 0.77 | 0.82 | 0.73 | 0.03 | 0.01 | 0.04 | 0.02 |
| 1072 | 268.5 | 13.808 | 0.58 | 0.78 | 0.71 | 0.80 | 0.69 | 0.03 | 0.02 | 0.05 | 0.02 |
| 1112 | 277.2 | 13.932 | 0.55 | 0.76 | 0.68 | 0.77 | 0.66 | 0.03 | 0.02 | 0.06 | 0.02 |
| 1151 | 298.3 | 14.192 | 0.50 | 0.72 | 0.64 | 0.74 | 0.62 | 0.05 | 0.03 | 0.10 | 0.03 |
| 1191 | 327.4 | 14.768 | 0.41 | 0.61 | 0.52 | 0.66 | 0.52 | 0.16 | 0.07 | 0.22 | 0.07 |
| 1231 | 338.8 | 14.983 | 0.34 | 0.54 | 0.43 | 0.62 | 0.45 | 0.25 | 0.11 | 0.56 | 0.11 |
| 1270 | 353.8 | 15.013 | 0.36 | 0.54 | 0.44 | 0.62 | 0.47 | 0.21 | 0.10 | 0.45 | 0.12 |
| 1310 | 366.3 | 15.554 | 0.28 | 0.45 | 0.37 | 0.52 | 0.38 | 0.29 | 0.14 | 0.56 | 0.16 |
| 1350 | 387.9 | 16.445 | 0.18 | 0.29 | 0.22 | 0.37 | 0.25 | 0.83 | 0.42 | 1.22 | 0.51 |
| 1389 | 409.4 | 17.101 | 0.11 | 0.16 | 0.16 | 0.20 | 0.15 | 1.98 | 1.34 | 1.63 | 2.32 |
| 1429 | 438.6 | 17.799 | 0.05 | 0.08 | 0.09 | 0.09 | 0.07 | 4.81 | 3.50 | 3.28 | 6.50 |
| 1469 | 464.7 | 18.054 | 0.01 | 0.03 | 0.01 | 0.02 | 0.02 | 10.56 | 8.17 | 7.28 | 13.09 |
| 1508 | 472.9 | 18.385 | 0.01 | 0.00 | 0.00 | 0.00 | 0.00 | 10.50 | 7.71 | 5.67 | 13.55 |
| 1548 | 480.6 | 18.202 | 0.00 | 0.00 | 0.01 | 0.00 | 0.00 | 11.13 | 8.99 | 7.43 | 11.85 |
| 1588 | 501.8 | 18.662 | 0.01 | 0.00 | 0.01 | 0.00 | 0.00 | 11.19 | 9.30 | 8.35 | 12.75 |

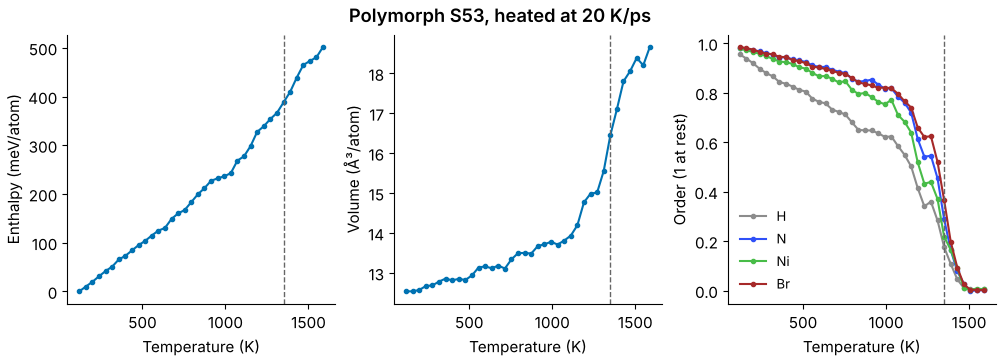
The enthalpy (from the first point), volume and each element's order as polymorph S53 is heated at 20 K/ps in the learned potential. The dashed line, at 1350 K, is where the order's mean over the atoms falls under 0.25 for good.

Heated at 20 K/ps, the crystal lost its order at about 1350 K, and all its atoms flowed from about 1429 K. A perfect crystal with no surface superheats at this rate, so it would melt below where it flowed.

Another run, with the order's mean over the atoms, and the least move among the elements:

| T (K) | Enthalpy (meV/atom) | V (Å³/atom) | Mean order | Move |
| --- | --- | --- | --- | --- |
| 120 | 0.0 | 12.566 | 0.97 | 0.00 |
| 159 | 8.0 | 12.551 | 0.96 | 0.00 |
| 199 | 20.6 | 12.589 | 0.95 | 0.00 |
| 239 | 29.4 | 12.656 | 0.94 | 0.00 |
| 278 | 40.3 | 12.671 | 0.93 | 0.00 |
| 318 | 52.0 | 12.734 | 0.92 | 0.00 |
| 358 | 62.3 | 12.778 | 0.91 | 0.00 |
| 397 | 69.9 | 12.854 | 0.90 | 0.00 |
| 437 | 81.7 | 12.863 | 0.89 | 0.00 |
| 477 | 94.9 | 12.968 | 0.88 | 0.00 |
| 516 | 102.8 | 12.926 | 0.87 | 0.00 |
| 556 | 113.5 | 12.971 | 0.86 | 0.00 |
| 596 | 126.2 | 13.072 | 0.83 | 0.00 |
| 636 | 134.2 | 13.143 | 0.82 | 0.00 |
| 675 | 146.2 | 13.141 | 0.81 | 0.00 |
| 715 | 159.1 | 13.161 | 0.80 | 0.00 |
| 755 | 168.9 | 13.333 | 0.79 | 0.00 |
| 794 | 183.0 | 13.346 | 0.77 | 0.01 |
| 834 | 195.4 | 13.256 | 0.77 | 0.01 |
| 874 | 212.2 | 13.469 | 0.74 | 0.01 |
| 913 | 225.0 | 13.588 | 0.73 | 0.01 |
| 953 | 233.9 | 13.713 | 0.72 | 0.01 |
| 993 | 248.6 | 13.998 | 0.67 | 0.02 |
| 1032 | 259.4 | 14.134 | 0.66 | 0.02 |
| 1072 | 274.5 | 14.246 | 0.63 | 0.03 |
| 1112 | 283.4 | 14.502 | 0.59 | 0.04 |
| 1151 | 299.1 | 14.977 | 0.52 | 0.08 |
| 1191 | 322.7 | 15.100 | 0.52 | 0.09 |
| 1231 | 336.4 | 15.257 | 0.43 | 0.10 |
| 1270 | 349.3 | 15.189 | 0.43 | 0.12 |
| 1310 | 366.3 | 15.820 | 0.39 | 0.13 |
| 1350 | 392.2 | 16.673 | 0.24 | 0.44 |
| 1389 | 412.1 | 16.999 | 0.12 | 1.77 |
| 1429 | 428.4 | 18.197 | 0.05 | 3.84 |
| 1469 | 443.9 | 18.561 | 0.01 | 6.13 |
| 1508 | 473.6 | 18.917 | 0.01 | 10.93 |
| 1548 | 494.3 | 19.244 | 0.00 | 10.43 |

Another run, with the order's mean over the atoms, and the least move among the elements:

| T (K) | Enthalpy (meV/atom) | V (Å³/atom) | Mean order | Move |
| --- | --- | --- | --- | --- |
| 120 | 0.0 | 12.548 | 0.97 | 0.00 |
| 159 | 9.4 | 12.514 | 0.96 | 0.00 |
| 199 | 21.4 | 12.594 | 0.95 | 0.00 |
| 239 | 30.1 | 12.630 | 0.94 | 0.00 |
| 278 | 42.7 | 12.721 | 0.93 | 0.00 |
| 318 | 52.5 | 12.705 | 0.92 | 0.00 |
| 358 | 62.9 | 12.787 | 0.91 | 0.00 |
| 397 | 74.5 | 12.850 | 0.89 | 0.00 |
| 437 | 84.9 | 12.886 | 0.89 | 0.00 |
| 477 | 93.6 | 12.810 | 0.87 | 0.00 |
| 516 | 104.2 | 12.813 | 0.87 | 0.00 |
| 556 | 114.7 | 13.003 | 0.86 | 0.00 |
| 596 | 129.9 | 13.048 | 0.85 | 0.00 |
| 636 | 137.6 | 13.050 | 0.84 | 0.00 |
| 675 | 143.9 | 13.106 | 0.83 | 0.00 |
| 715 | 160.6 | 13.172 | 0.81 | 0.00 |
| 755 | 178.0 | 13.374 | 0.79 | 0.00 |
| 794 | 185.4 | 13.369 | 0.78 | 0.01 |
| 834 | 197.2 | 13.373 | 0.77 | 0.01 |
| 874 | 202.2 | 13.459 | 0.76 | 0.01 |
| 913 | 219.5 | 13.550 | 0.74 | 0.01 |
| 953 | 219.5 | 13.552 | 0.74 | 0.01 |
| 993 | 244.2 | 13.947 | 0.70 | 0.02 |
| 1032 | 256.4 | 14.106 | 0.67 | 0.03 |
| 1072 | 267.6 | 14.034 | 0.65 | 0.02 |
| 1112 | 275.0 | 13.922 | 0.68 | 0.02 |
| 1151 | 291.7 | 13.859 | 0.66 | 0.03 |
| 1191 | 313.4 | 14.261 | 0.61 | 0.03 |
| 1231 | 328.9 | 14.565 | 0.56 | 0.06 |
| 1270 | 336.5 | 14.697 | 0.51 | 0.07 |
| 1310 | 344.2 | 15.011 | 0.48 | 0.12 |
| 1350 | 373.5 | 15.553 | 0.39 | 0.12 |
| 1389 | 381.6 | 15.860 | 0.35 | 0.22 |
| 1429 | 417.7 | 16.449 | 0.22 | 0.82 |
| 1469 | 433.7 | 17.011 | 0.12 | 1.70 |
| 1508 | 457.4 | 17.839 | 0.03 | 4.13 |
| 1548 | 481.7 | 19.316 | 0.00 | 9.71 |
| 1588 | 505.4 | 20.257 | 0.01 | 16.68 |
| 1628 | 517.0 | 20.135 | 0.00 | 15.40 |

Read in the same way, the runs give:

| Run | Order lost (K) | Flows (K) |
| --- | --- | --- |
| 1 | 1350 | 1429 |
| 2 | 1350 | 1389 |
| 3 | 1429 | 1469 |

Over 3 independent heating runs the order was lost at 1376 ± 26 K. That error is the runs' scatter, and leaves out the potential's own. It is the standard error of the mean, or half the step between rows if that is larger.

### The crystal beside its own melt

A second copy of the box was melted, and cooled to 950 K. That melt and the crystal were each followed there for 4 ps at zero pressure. The enthalpy is from the crystal at rest. Errors are from five blocks, and are doubled, since blocks so short are correlated.

|  | Enthalpy (meV/atom) | V (Å³/atom) |
| --- | --- | --- |
| Crystal | 254.4 ± 3.4 | 13.572 ± 0.138 |
| Melt | 324.4 ± 7.3 | 17.878 ± 0.380 |

So the heat of melting at that temperature is 324.4 − 254.4 = 70 ± 8 meV per atom, and the volume changes by 17.878/13.572 − 1 = 32%. A melt that is thick at that temperature may not have had time to settle, which those errors leave out.

A surface takes away the barrier to melting, so such a melt was stacked on a slab of the crystal 34.4 Å thick, cut across the a axis where that leaves the least dipole. That gave 1080 atoms, 56.9 Å long, with two interfaces of 287 Å². Copies settled for 2 ps at each temperature and then ran for 20 ps at zero pressure. Melting takes up heat and freezing gives it out, so the enthalpy shows which side grows. The table has it in meV per atom, from the mean of each run's first three values.

| Time (ps) | 780 K | 880 K | 970 K | 1070 K | 1170 K | 1260 K |
| --- | --- | --- | --- | --- | --- | --- |
| 0.5 | -0.5 | 1.9 | -2.1 | -6.3 | 2.2 | 2.4 |
| 1.5 | -0.3 | 4.3 | 2.7 | 5.0 | -0.1 | 0.2 |
| 2.5 | 0.8 | -6.2 | -0.5 | 1.4 | -2.2 | -2.5 |
| 3.5 | 0.3 | -4.1 | -2.0 | -1.6 | -2.3 | 8.5 |
| 4.5 | -4.7 | -6.3 | 3.6 | 0.5 | 5.6 | 5.3 |
| 5.5 | -1.4 | -8.0 | 4.6 | 2.3 | 1.1 | 5.9 |
| 6.5 | -6.1 | -0.6 | -2.7 | 3.8 | 3.3 | 8.6 |
| 7.5 | -5.6 | -2.0 | -6.7 | 10.6 | 5.6 | 15.3 |
| 8.5 | -8.4 | 2.3 | -4.0 | 13.2 | 10.9 | 6.6 |
| 9.5 | -7.1 | 3.2 | -4.4 | 4.6 | 11.3 | 8.8 |
| 10.5 | -7.5 | 1.3 | -1.9 | 10.6 | 9.8 | 15.3 |
| 11.5 | -12.9 | 5.1 | -6.1 | 6.7 | 4.0 | 14.6 |
| 12.5 | -8.0 | 1.2 | -12.8 | 5.3 | 16.3 | 10.1 |
| 13.5 | -7.0 | -5.4 | -3.0 | 9.2 | 1.6 | 11.2 |
| 14.5 | -11.1 | -4.3 | -6.0 | 5.6 | -4.9 | 14.9 |
| 15.5 | -7.6 | -4.7 | -8.4 | 6.7 | 7.5 | 29.6 |
| 16.5 | -9.7 | -5.5 | -4.9 | 6.6 | 7.0 | 21.6 |
| 17.5 | -10.2 | -4.1 | -5.3 | 4.5 | 9.2 | 21.0 |
| 18.5 | -10.0 | -7.4 | -4.0 | 6.9 | 12.5 | 31.0 |
| 19.5 | -14.2 | -6.9 | -6.4 | 7.4 | 12.7 | 37.4 |

The mean of the last three values, over the heat of melting of 70 meV per atom, is the run's rise, which is about the share of the box that melted between those times. It misses what melted sooner, so it can be small in a hot run whose slab has gone. Its error is from the scatter between successive values, taken 1.6 times since they are correlated. The table also gives the share of each element's atoms in the slab that ended within 1.5 Å of where they began, and the share of the melt's atoms within 0.7 Å of the crystal's lattice, carried on beyond its faces, at the start and at the end. A run melts if its rise is over 6% and over twice its error. If instead no element kept 30% of its places, its slab counts as gone, by melting while it settled, provided that a colder run melted. Otherwise it has only left its places, as sliding would do too. It grows if half the melt ends on the lattice, or if the enthalpy fell by 6% and the share on the lattice rose by 10 points, since a cold melt also gives out heat by relaxing.

| T (K) | Rise (%) | H kept (%) | N kept (%) | Ni kept (%) | Br kept (%) | Melt on the lattice (%) | Verdict |
| --- | --- | --- | --- | --- | --- | --- | --- |
| 780 | -16 ± 4 | 100 | 100 | 100 | 100 | 4 to 4 | steady |
| 880 | -9 ± 5 | 99 | 100 | 98 | 99 | 3 to 4 | steady |
| 970 | -8 ± 6 | 98 | 99 | 97 | 98 | 2 to 2 | steady |
| 1070 | 9 ± 6 | 83 | 86 | 83 | 87 | 4 to 2 | steady |
| 1170 | 16 ± 8 | 54 | 62 | 50 | 56 | 3 to 2 | steady |
| 1260 | 43 ± 8 | 19 | 24 | 26 | 24 | 2 to 3 | melts |

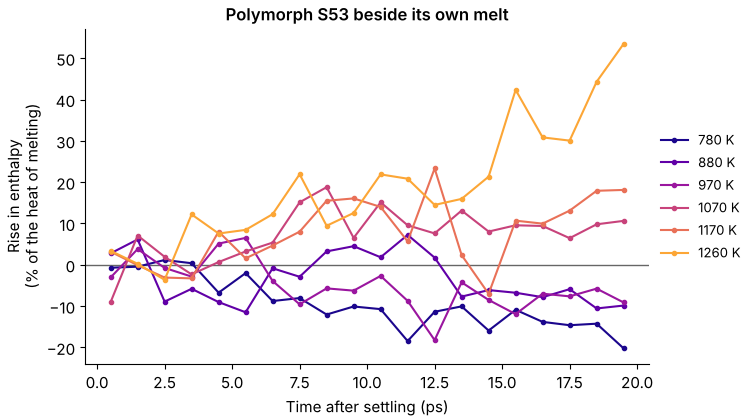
The enthalpy of a box of polymorph S53 and its melt against time, at 6 temperatures, from each run's start and as a share of the heat of melting. A rising line is melting, and a falling one is growth or a relaxing melt. A level line is a slab that neither melts nor grows, or one that has already gone.

Beside its own melt it melted from 1260 K, and at 1170 K did not clearly melt in 20 ps. It was never seen to grow, so the melting point may be well below 1260 K, and below runs in which the slab stood. A complex crystal grows far more slowly than it melts, and a slab this thin can melt a little below the bulk. This is melting to a liquid of the same composition, and a real sample may first split into other compounds, which takes longer than any of these runs.

### Runs at fixed temperatures

Independent runs began from the crystal at rest. Each settled for 5 ps and was measured for 10 ps at zero pressure, and then ran for 10 ps in its mean cell with a weak thermostat, so that the vibrations are undisturbed. The temperatures were chosen from the runs above. The enthalpy is measured from the crystal at rest, and errors are from five blocks, taken 1.5 times since blocks so short are correlated.

| T set (K) | T found (K) | Enthalpy (meV/atom) | V (Å³/atom) | a (Å) | b (Å) | c (Å) | α (°) | β (°) | γ (°) |
| --- | --- | --- | --- | --- | --- | --- | --- | --- | --- |
| 300 | 298 | 78.2 ± 1.2 | 12.746 ± 0.020 | 6.939 ± 0.019 | 6.913 ± 0.014 | 6.919 ± 0.010 | 107.90 ± 0.16 | 107.99 ± 0.19 | 112.57 ± 0.24 |
| 475 | 484 | 127.7 ± 3.3 | 12.956 ± 0.057 | 6.982 ± 0.022 | 6.955 ± 0.015 | 6.965 ± 0.014 | 107.90 ± 0.18 | 108.32 ± 0.28 | 112.46 ± 0.27 |
| 650 | 661 | 175.6 ± 1.8 | 13.115 ± 0.046 | 6.991 ± 0.019 | 6.985 ± 0.015 | 6.977 ± 0.027 | 108.31 ± 0.40 | 108.42 ± 0.37 | 111.59 ± 0.22 |
| 800 | 788 | 213.5 ± 2.7 | 13.477 ± 0.071 | 7.093 ± 0.034 | 6.976 ± 0.009 | 7.052 ± 0.017 | 108.00 ± 0.16 | 108.42 ± 0.16 | 111.62 ± 0.26 |
| 975 | 968 | 270.4 ± 3.4 | 13.946 ± 0.075 | 7.102 ± 0.034 | 7.145 ± 0.047 | 7.200 ± 0.045 | 109.69 ± 0.56 | 109.84 ± 0.42 | 109.51 ± 0.16 |

A run that is still changing shows a drift. These are successive tenths of each measured stretch, as the enthalpy in meV per atom and V in Å³ per atom.

| Tenth | 300 K | 475 K | 650 K | 800 K | 975 K |
| --- | --- | --- | --- | --- | --- |
| 1 | 80.4, 12.717 | 131.7, 12.945 | 176.9, 12.997 | 211.1, 13.498 | 267.0, 13.739 |
| 2 | 80.5, 12.762 | 132.5, 12.996 | 180.6, 13.077 | 215.0, 13.595 | 264.1, 13.843 |
| 3 | 78.2, 12.820 | 135.2, 13.076 | 172.7, 13.031 | 215.4, 13.626 | 267.1, 13.896 |
| 4 | 78.5, 12.726 | 132.2, 12.997 | 172.5, 13.113 | 211.7, 13.633 | 271.0, 14.000 |
| 5 | 80.9, 12.786 | 127.3, 12.929 | 180.9, 13.219 | 208.8, 13.421 | 273.9, 13.928 |
| 6 | 78.1, 12.765 | 124.4, 12.780 | 171.0, 13.214 | 209.1, 13.374 | 267.8, 14.166 |
| 7 | 76.0, 12.721 | 125.0, 12.875 | 177.1, 13.133 | 211.4, 13.421 | 265.6, 14.059 |
| 8 | 76.7, 12.685 | 122.6, 12.888 | 177.8, 13.090 | 212.9, 13.368 | 270.0, 14.054 |
| 9 | 75.5, 12.685 | 119.9, 12.964 | 172.8, 13.083 | 219.4, 13.382 | 281.0, 14.058 |
| 10 | 77.0, 12.792 | 126.0, 13.106 | 173.3, 13.193 | 220.5, 13.452 | 276.8, 13.720 |

Straight lines were put through the runs at 300, 475, 650, 800 and 975 K. They take the two coldest runs, and further ones for as long as the framework stands, no element diffuses and the relaxed frame stays within 3 meV per atom of the coldest's (below). A line's slope is Σ (T − T̄) y / Σ (T − T̄)², where T is the temperature found and Σ (T − T̄)² = 271229 K². With y = ln V, the volume's expansion is 35.869/271229 = 132 ± 19 × 10⁻⁶/K. The same for a, b and c gives 37 ± 8, 42 ± 13 and 55 ± 13 × 10⁻⁶/K. With y the enthalpy in meV, the heat capacity is 77517/271229 = 0.2858 meV/K per atom, or 3.32 ± 0.08 k. The errors are from the blocks' errors, or from the points' scatter about the line where that is larger. These are means over that range with classical nuclei, and a classical harmonic crystal has exactly 3 k.

### Whether it survives

The last frame of each run was relaxed at 0 K, cell and all. A crystal that only vibrated returns to its starting energy, one that gathered defects ends above it, and an end below it is a lower structure or distortion that this box can hold. The framework counts as standing if the order's mean over the atoms is over 0.2 and some element's is over 0.3.

| T (K) | H order | N order | Ni order | Br order | Mean order | Relaxed energy (meV/atom) | Relaxed V (Å³/atom) | Atoms off their sites |
| --- | --- | --- | --- | --- | --- | --- | --- | --- |
| 300 | 0.88 | 0.96 | 0.94 | 0.95 | 0.92 | 0.0 | 12.431 | 0 |
| 475 | 0.81 | 0.93 | 0.91 | 0.93 | 0.88 | 0.0 | 12.429 | 0 |
| 650 | 0.75 | 0.90 | 0.87 | 0.90 | 0.83 | 0.0 | 12.430 | 0 |
| 800 | 0.66 | 0.84 | 0.79 | 0.84 | 0.76 | 0.0 | 12.427 | 0 |
| 975 | 0.59 | 0.80 | 0.73 | 0.79 | 0.70 | 0.0 | 12.427 | 0 |

The framework stood for 25 ps at 300, 475, 650, 800 and 975 K. Relaxed at 0 K, the last frame from 300, 475, 650, 800 and 975 K returned to the starting structure. No element's own diffusion was resolved while the framework stood.

### Thermal motion

The atoms' paths were followed over the last 20 ps of each run.

The mean squared displacement of H, in Å²:

| Time (ps) | 300 K | 475 K | 650 K | 800 K | 975 K |
| --- | --- | --- | --- | --- | --- |
| 0.05 | 0.132 | 0.210 | 0.285 | 0.349 | 0.435 |
| 0.10 | 0.229 | 0.356 | 0.488 | 0.612 | 0.781 |
| 0.15 | 0.164 | 0.259 | 0.368 | 0.494 | 0.664 |
| 0.20 | 0.180 | 0.292 | 0.406 | 0.525 | 0.692 |
| 0.30 | 0.193 | 0.306 | 0.439 | 0.603 | 0.860 |
| 0.50 | 0.178 | 0.288 | 0.429 | 0.591 | 0.842 |
| 0.79 | 0.172 | 0.284 | 0.405 | 0.565 | 0.813 |
| 1.24 | 0.183 | 0.294 | 0.412 | 0.531 | 0.779 |
| 1.98 | 0.173 | 0.287 | 0.415 | 0.563 | 0.833 |
| 3.03 | 0.179 | 0.286 | 0.414 | 0.554 | 0.794 |
| 4.02 | 0.173 | 0.280 | 0.410 | 0.556 | 0.804 |
| 5.01 | 0.172 | 0.278 | 0.391 | 0.547 | 0.809 |
| 6.00 | 0.174 | 0.277 | 0.398 | 0.534 | 0.793 |
| 6.99 | 0.170 | 0.291 | 0.417 | 0.562 | 0.807 |
| 8.04 | 0.169 | 0.286 | 0.420 | 0.578 | 0.843 |

The mean squared displacement of N, in Å²:

| Time (ps) | 300 K | 475 K | 650 K | 800 K | 975 K |
| --- | --- | --- | --- | --- | --- |
| 0.05 | 0.037 | 0.060 | 0.085 | 0.107 | 0.137 |
| 0.10 | 0.073 | 0.115 | 0.162 | 0.206 | 0.268 |
| 0.15 | 0.067 | 0.106 | 0.150 | 0.202 | 0.278 |
| 0.20 | 0.075 | 0.124 | 0.175 | 0.238 | 0.323 |
| 0.30 | 0.092 | 0.150 | 0.218 | 0.310 | 0.435 |
| 0.50 | 0.070 | 0.118 | 0.194 | 0.296 | 0.435 |
| 0.79 | 0.070 | 0.120 | 0.181 | 0.271 | 0.399 |
| 1.24 | 0.075 | 0.124 | 0.177 | 0.233 | 0.354 |
| 1.98 | 0.071 | 0.120 | 0.188 | 0.267 | 0.400 |
| 3.03 | 0.073 | 0.123 | 0.188 | 0.258 | 0.371 |
| 4.02 | 0.071 | 0.115 | 0.179 | 0.252 | 0.380 |
| 5.01 | 0.068 | 0.114 | 0.165 | 0.252 | 0.391 |
| 6.00 | 0.068 | 0.114 | 0.171 | 0.252 | 0.388 |
| 6.99 | 0.064 | 0.125 | 0.190 | 0.259 | 0.380 |
| 8.04 | 0.070 | 0.117 | 0.196 | 0.269 | 0.408 |

The mean squared displacement of Ni, in Å²:

| Time (ps) | 300 K | 475 K | 650 K | 800 K | 975 K |
| --- | --- | --- | --- | --- | --- |
| 0.05 | 0.025 | 0.041 | 0.054 | 0.069 | 0.084 |
| 0.10 | 0.074 | 0.119 | 0.158 | 0.202 | 0.248 |
| 0.15 | 0.108 | 0.175 | 0.232 | 0.306 | 0.383 |
| 0.20 | 0.125 | 0.203 | 0.272 | 0.370 | 0.478 |
| 0.30 | 0.133 | 0.219 | 0.311 | 0.454 | 0.637 |
| 0.50 | 0.090 | 0.160 | 0.252 | 0.423 | 0.684 |
| 0.79 | 0.097 | 0.167 | 0.246 | 0.389 | 0.633 |
| 1.24 | 0.098 | 0.164 | 0.231 | 0.345 | 0.598 |
| 1.98 | 0.098 | 0.165 | 0.255 | 0.383 | 0.656 |
| 3.03 | 0.099 | 0.171 | 0.255 | 0.382 | 0.610 |
| 4.02 | 0.094 | 0.161 | 0.236 | 0.375 | 0.627 |
| 5.01 | 0.094 | 0.165 | 0.233 | 0.383 | 0.633 |
| 6.00 | 0.094 | 0.165 | 0.237 | 0.367 | 0.637 |
| 6.99 | 0.086 | 0.176 | 0.255 | 0.357 | 0.607 |
| 8.04 | 0.095 | 0.170 | 0.255 | 0.412 | 0.645 |

The mean squared displacement of Br, in Å²:

| Time (ps) | 300 K | 475 K | 650 K | 800 K | 975 K |
| --- | --- | --- | --- | --- | --- |
| 0.05 | 0.021 | 0.035 | 0.046 | 0.059 | 0.072 |
| 0.10 | 0.064 | 0.108 | 0.142 | 0.185 | 0.227 |
| 0.15 | 0.098 | 0.167 | 0.223 | 0.299 | 0.377 |
| 0.20 | 0.107 | 0.186 | 0.255 | 0.359 | 0.475 |
| 0.30 | 0.084 | 0.149 | 0.220 | 0.348 | 0.522 |
| 0.50 | 0.080 | 0.143 | 0.219 | 0.330 | 0.486 |
| 0.79 | 0.072 | 0.130 | 0.191 | 0.301 | 0.464 |
| 1.24 | 0.074 | 0.135 | 0.191 | 0.274 | 0.425 |
| 1.98 | 0.077 | 0.136 | 0.204 | 0.301 | 0.465 |
| 3.03 | 0.079 | 0.140 | 0.211 | 0.297 | 0.434 |
| 4.02 | 0.076 | 0.129 | 0.190 | 0.296 | 0.440 |
| 5.01 | 0.073 | 0.131 | 0.189 | 0.299 | 0.462 |
| 6.00 | 0.071 | 0.133 | 0.187 | 0.299 | 0.445 |
| 6.99 | 0.068 | 0.143 | 0.214 | 0.305 | 0.449 |
| 8.04 | 0.077 | 0.134 | 0.207 | 0.302 | 0.491 |

U is the variance of an atom's position along one direction, for the atoms that kept to one site, with their mean position over each picosecond within 1 Å of it, and B = 8π²U is the thermal factor that diffraction would measure. Their errors are from the scatter among copies of one site, and from how far the run was off its temperature, and are doubled, since the copies don't move independently. The counts and the furthest move compare an atom's mean position in the last picosecond with that in the first, so they leave out vibration and fast turning. D is a sixth of the slope of the mean squared displacement, between a tenth and four tenths of the run. It is resolved if it's over three times its error, from resampling the atoms, and ten atoms went beyond 2 Å, or if it's over twice its error and five went beyond 6 Å. The element then diffuses if two went beyond 6 Å, and otherwise D is an upper limit. Short of that, it changes place if any atom went beyond 2 Å, and strays if over a quarter of its atoms didn't keep to one site. Otherwise it vibrates, off its site if half its atoms ended over 0.5 Å from any.

| T (K) | Element | Atoms | Kept one site | Median from a site (Å) | U (Å²) | B (Å²) | Over 2 Å | Over 6 Å | Furthest (Å) | D (cm²/s) | Verdict |
| --- | --- | --- | --- | --- | --- | --- | --- | --- | --- | --- | --- |
| 300 | H | 144 | 144 | 0.05 | 0.0290 ± 0.0004 | 2.29 ± 0.03 | 0 | 0 | 0.1 | not resolved | vibrates |
| 300 | N | 72 | 72 | 0.03 | 0.0117 ± 0.0002 | 0.92 ± 0.02 | 0 | 0 | 0.1 | not resolved | vibrates |
| 300 | Ni | 72 | 72 | 0.04 | 0.0161 ± 0.0003 | 1.27 ± 0.03 | 0 | 0 | 0.1 | not resolved | vibrates |
| 300 | Br | 72 | 72 | 0.03 | 0.0125 ± 0.0003 | 0.99 ± 0.02 | 0 | 0 | 0.1 | not resolved | vibrates |
| 475 | H | 144 | 144 | 0.08 | 0.0469 ± 0.0018 | 3.70 ± 0.15 | 0 | 0 | 0.2 | not resolved | vibrates |
| 475 | N | 72 | 72 | 0.05 | 0.0196 ± 0.0008 | 1.54 ± 0.06 | 0 | 0 | 0.1 | not resolved | vibrates |
| 475 | Ni | 72 | 72 | 0.06 | 0.0272 ± 0.0012 | 2.15 ± 0.09 | 0 | 0 | 0.3 | not resolved | vibrates |
| 475 | Br | 72 | 72 | 0.05 | 0.0220 ± 0.0010 | 1.74 ± 0.08 | 0 | 0 | 0.1 | not resolved | vibrates |
| 650 | H | 144 | 144 | 0.10 | 0.0673 ± 0.0023 | 5.32 ± 0.18 | 0 | 0 | 0.2 | not resolved | vibrates |
| 650 | N | 72 | 72 | 0.05 | 0.0294 ± 0.0011 | 2.32 ± 0.09 | 0 | 0 | 0.1 | not resolved | vibrates |
| 650 | Ni | 72 | 72 | 0.06 | 0.0397 ± 0.0015 | 3.14 ± 0.12 | 0 | 0 | 0.3 | not resolved | vibrates |
| 650 | Br | 72 | 72 | 0.05 | 0.0322 ± 0.0013 | 2.54 ± 0.10 | 0 | 0 | 0.2 | not resolved | vibrates |
| 800 | H | 144 | 144 | 0.16 | 0.0923 ± 0.0029 | 7.29 ± 0.23 | 0 | 0 | 0.4 | not resolved | vibrates |
| 800 | N | 72 | 72 | 0.09 | 0.0426 ± 0.0015 | 3.37 ± 0.12 | 0 | 0 | 0.2 | not resolved | vibrates |
| 800 | Ni | 72 | 72 | 0.11 | 0.0626 ± 0.0025 | 4.94 ± 0.20 | 0 | 0 | 0.5 | not resolved | vibrates |
| 800 | Br | 72 | 72 | 0.08 | 0.0490 ± 0.0017 | 3.87 ± 0.13 | 0 | 0 | 0.3 | not resolved | vibrates |
| 975 | H | 144 | 144 | 0.20 | 0.1329 ± 0.0025 | 10.49 ± 0.20 | 0 | 0 | 0.5 | not resolved | vibrates |
| 975 | N | 72 | 72 | 0.12 | 0.0631 ± 0.0014 | 4.98 ± 0.11 | 0 | 0 | 0.4 | not resolved | vibrates |
| 975 | Ni | 72 | 72 | 0.18 | 0.1025 ± 0.0038 | 8.09 ± 0.30 | 0 | 0 | 0.7 | not resolved | vibrates |
| 975 | Br | 72 | 72 | 0.13 | 0.0740 ± 0.0018 | 5.84 ± 0.14 | 0 | 0 | 0.5 | not resolved | vibrates |

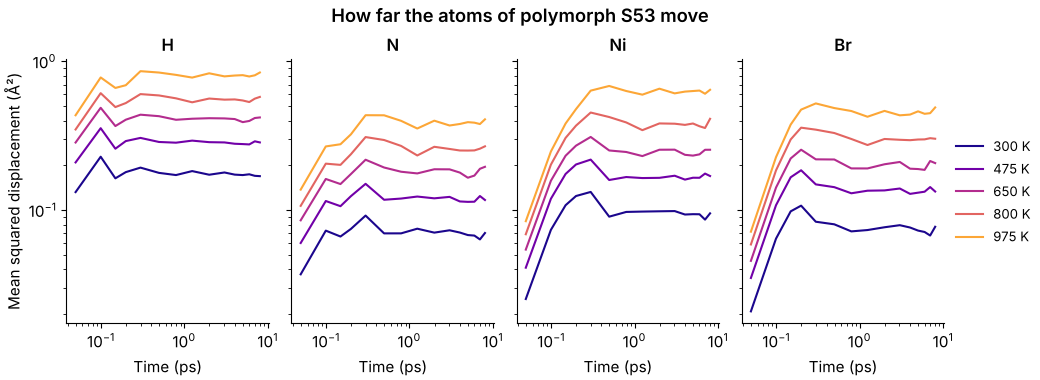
Each element's mean squared displacement against time in polymorph S53, with no defects put in. A level line is bounded motion, such as vibration or a group's turning, and one that keeps rising is hopping, diffusion or the sliding of layers or chains.

### Radial distributions

g(r) is the density of one element's atoms at a distance r from another's, over their mean density. It was gathered in the mean cell in steps of 0.05 Å, and is printed in steps of 0.1 Å from the first that isn't empty.

At 300 K:

| r (Å) | H–H | H–N | H–Ni | H–Br | N–N | N–Ni | N–Br | Ni–Ni | Ni–Br | Br–Br |
| --- | --- | --- | --- | --- | --- | --- | --- | --- | --- | --- |
| 0.95 | 0 | 10.89 | 0 | 0 | 0 | 0 | 0 | 0 | 0 | 0 |
| 1.05 | 0 | 37.84 | 0 | 0 | 0 | 0 | 0 | 0 | 0 | 0 |
| 1.15 | 0 | 0.11 | 0 | 0 | 0 | 0 | 0 | 0 | 0 | 0 |
| 1.25 | 0 | 0 | 0 | 0 | 0 | 0 | 0 | 0 | 0 | 0 |
| 1.35 | 0 | 0 | 0 | 0 | 0 | 0 | 0 | 0 | 0 | 0 |
| 1.45 | 0.27 | 0 | 0 | 0 | 0 | 0 | 0 | 0 | 0 | 0 |
| 1.55 | 4.53 | 0 | 0 | 0 | 0 | 0 | 0 | 0 | 0 | 0 |
| 1.65 | 4.74 | 0 | 0 | 0 | 0 | 0 | 0 | 0 | 0 | 0 |
| 1.75 | 0.33 | 0 | 0 | 0 | 0 | 0 | 0 | 0 | 0 | 0 |
| 1.85 | 0.04 | 0 | 0 | 0 | 0 | 2.13 | 0 | 0 | 0 | 0 |
| 1.95 | 0.15 | 0 | 0 | 0 | 0 | 17.84 | 0 | 0 | 0 | 0 |
| 2.05 | 0.27 | 0 | 0 | 0 | 0 | 6.13 | 0 | 0 | 0 | 0 |
| 2.15 | 0.41 | 0 | 0 | 0 | 0 | 0.12 | 0 | 0 | 0 | 0 |
| 2.25 | 0.49 | 0 | 0.07 | 0 | 0 | 0 | 0 | 0 | 0 | 0 |
| 2.35 | 0.66 | 0 | 1.10 | 0.04 | 0 | 0 | 0 | 0 | 0.06 | 0 |
| 2.45 | 0.58 | 0.01 | 4.64 | 0.39 | 0 | 0 | 0 | 0 | 0.82 | 0 |
| 2.55 | 0.57 | 0.06 | 6.39 | 1.15 | 0 | 0 | 0 | 0 | 3.75 | 0 |
| 2.65 | 0.40 | 0.18 | 3.13 | 1.81 | 0 | 0 | 0 | 0.01 | 6.78 | 0 |
| 2.75 | 0.29 | 0.34 | 0.44 | 2.04 | 0 | 0 | 0 | 0.04 | 6.71 | 0 |
| 2.85 | 0.22 | 0.69 | 0.03 | 1.84 | 0 | 0 | 0 | 0.73 | 4.53 | 0 |
| 2.95 | 0.23 | 0.95 | 0.03 | 1.97 | 0 | 0 | 0.03 | 2.86 | 2.56 | 0 |
| 3.05 | 0.41 | 0.96 | 0.11 | 2.41 | 0 | 0 | 0.44 | 3.93 | 1.12 | 0 |
| 3.15 | 0.63 | 0.86 | 0.30 | 2.52 | 0 | 0 | 2.10 | 2.68 | 0.40 | 0 |
| 3.25 | 0.80 | 0.65 | 0.76 | 2.18 | 0.02 | 0 | 4.60 | 0.63 | 0.10 | 0 |
| 3.35 | 1.11 | 0.35 | 1.21 | 1.82 | 0.01 | 0 | 6.58 | 0.05 | 0.01 | 0.09 |
| 3.45 | 1.12 | 0.27 | 1.59 | 1.58 | 0.17 | 0 | 7.35 | 0.08 | 0.01 | 0.45 |
| 3.55 | 1.17 | 0.35 | 1.55 | 1.59 | 0.43 | 0 | 6.10 | 0.18 | 0 | 0.97 |
| 3.65 | 1.17 | 0.64 | 1.24 | 1.54 | 0.83 | 0 | 3.74 | 0.43 | 0 | 0.94 |
| 3.75 | 1.13 | 1.05 | 0.80 | 1.59 | 1.81 | 0 | 1.97 | 0.81 | 0 | 1.40 |
| 3.85 | 1.05 | 1.30 | 0.40 | 1.80 | 4.53 | 0.02 | 0.75 | 0.85 | 0 | 2.19 |
| 3.95 | 0.92 | 1.31 | 0.26 | 1.89 | 4.16 | 0.13 | 0.24 | 0.73 | 0 | 3.39 |
| 4.05 | 0.67 | 1.01 | 0.32 | 1.95 | 1.78 | 0.46 | 0.06 | 0.58 | 0 | 3.79 |
| 4.15 | 0.60 | 0.82 | 0.55 | 1.74 | 1.71 | 1.17 | 0 | 0.61 | 0 | 3.09 |
| 4.25 | 0.44 | 1.02 | 0.82 | 1.39 | 1.82 | 2.29 | 0 | 0.69 | 0 | 1.79 |
| 4.35 | 0.50 | 1.61 | 1.10 | 0.74 | 1.24 | 3.74 | 0 | 0.85 | 0 | 0.78 |
| 4.45 | 0.74 | 2.17 | 1.06 | 0.22 | 0.51 | 4.66 | 0 | 1.36 | 0 | 0.22 |
| 4.55 | 1.10 | 2.02 | 0.98 | 0.05 | 0.11 | 4.29 | 0 | 1.57 | 0.07 | 0.05 |
| 4.65 | 1.40 | 1.67 | 0.78 | 0.01 | 0.02 | 2.49 | 0 | 2.07 | 0.39 | 0.01 |
| 4.75 | 1.60 | 1.53 | 0.76 | 0 | 0 | 0.90 | 0 | 1.91 | 1.47 | 0 |
| 4.85 | 1.65 | 1.14 | 0.99 | 0 | 0 | 0.29 | 0 | 1.40 | 3.22 | 0 |
| 4.95 | 1.54 | 0.73 | 1.41 | 0.01 | 0 | 0.05 | 0 | 0.78 | 4.49 | 0 |
| 5.05 | 1.28 | 0.46 | 2.00 | 0.06 | 0 | 0.01 | 0 | 0.34 | 3.79 | 0.01 |
| 5.15 | 0.92 | 0.48 | 2.33 | 0.17 | 0.05 | 0 | 0 | 0.13 | 2.08 | 0.06 |
| 5.25 | 0.72 | 0.72 | 2.21 | 0.31 | 0.28 | 0 | 0 | 0.19 | 0.71 | 0.48 |
| 5.35 | 0.75 | 0.99 | 1.70 | 0.49 | 1.07 | 0.01 | 0 | 0.55 | 0.17 | 1.29 |
| 5.45 | 1.02 | 1.15 | 1.25 | 0.57 | 2.81 | 0.08 | 0 | 1.02 | 0.03 | 2.50 |
| 5.55 | 1.40 | 1.22 | 1.07 | 0.63 | 4.15 | 0.32 | 0 | 1.46 | 0.01 | 3.47 |
| 5.65 | 1.57 | 1.30 | 1.04 | 0.70 | 3.93 | 0.73 | 0 | 1.48 | 0.05 | 3.80 |

At 475 K:

| r (Å) | H–H | H–N | H–Ni | H–Br | N–N | N–Ni | N–Br | Ni–Ni | Ni–Br | Br–Br |
| --- | --- | --- | --- | --- | --- | --- | --- | --- | --- | --- |
| 0.95 | 0 | 13.82 | 0 | 0 | 0 | 0 | 0 | 0 | 0 | 0 |
| 1.05 | 0 | 35.31 | 0 | 0 | 0 | 0 | 0 | 0 | 0 | 0 |
| 1.15 | 0 | 0.45 | 0 | 0 | 0 | 0 | 0 | 0 | 0 | 0 |
| 1.25 | 0 | 0 | 0 | 0 | 0 | 0 | 0 | 0 | 0 | 0 |
| 1.35 | 0.01 | 0 | 0 | 0 | 0 | 0 | 0 | 0 | 0 | 0 |
| 1.45 | 0.75 | 0 | 0 | 0 | 0 | 0 | 0 | 0 | 0 | 0 |
| 1.55 | 4.10 | 0 | 0 | 0 | 0 | 0 | 0 | 0 | 0 | 0 |
| 1.65 | 4.50 | 0 | 0 | 0 | 0 | 0 | 0 | 0 | 0 | 0 |
| 1.75 | 0.72 | 0 | 0 | 0 | 0 | 0.05 | 0 | 0 | 0 | 0 |
| 1.85 | 0.10 | 0 | 0 | 0 | 0 | 3.54 | 0 | 0 | 0 | 0 |
| 1.95 | 0.23 | 0 | 0 | 0 | 0 | 14.94 | 0 | 0 | 0 | 0 |
| 2.05 | 0.28 | 0 | 0 | 0 | 0 | 7.28 | 0 | 0 | 0 | 0 |
| 2.15 | 0.46 | 0 | 0.02 | 0 | 0 | 0.72 | 0 | 0 | 0 | 0 |
| 2.25 | 0.46 | 0 | 0.39 | 0.02 | 0 | 0.02 | 0 | 0 | 0.01 | 0 |
| 2.35 | 0.54 | 0.01 | 1.69 | 0.15 | 0 | 0 | 0 | 0 | 0.32 | 0 |
| 2.45 | 0.47 | 0.03 | 4.24 | 0.46 | 0 | 0 | 0 | 0 | 1.90 | 0 |
| 2.55 | 0.42 | 0.12 | 5.32 | 0.94 | 0 | 0 | 0 | 0 | 4.07 | 0 |
| 2.65 | 0.40 | 0.22 | 3.28 | 1.41 | 0 | 0 | 0 | 0.04 | 5.63 | 0 |
| 2.75 | 0.30 | 0.44 | 0.97 | 1.93 | 0 | 0 | 0 | 0.14 | 5.01 | 0 |
| 2.85 | 0.33 | 0.64 | 0.19 | 2.17 | 0 | 0 | 0.02 | 1.03 | 4.17 | 0 |
| 2.95 | 0.40 | 0.77 | 0.08 | 2.19 | 0 | 0 | 0.18 | 2.72 | 2.71 | 0 |
| 3.05 | 0.49 | 0.72 | 0.21 | 2.25 | 0 | 0 | 0.78 | 3.28 | 1.68 | 0 |
| 3.15 | 0.63 | 0.70 | 0.41 | 2.31 | 0 | 0 | 2.41 | 2.53 | 0.88 | 0 |
| 3.25 | 0.73 | 0.67 | 0.68 | 2.24 | 0.02 | 0 | 4.27 | 1.06 | 0.41 | 0.04 |
| 3.35 | 0.91 | 0.50 | 0.94 | 1.93 | 0.06 | 0 | 5.93 | 0.25 | 0.19 | 0.16 |
| 3.45 | 1.04 | 0.46 | 1.18 | 1.69 | 0.18 | 0 | 6.38 | 0.17 | 0.05 | 0.44 |
| 3.55 | 1.06 | 0.51 | 1.23 | 1.60 | 0.47 | 0 | 5.43 | 0.30 | 0.02 | 0.77 |
| 3.65 | 1.17 | 0.68 | 1.14 | 1.57 | 0.98 | 0.01 | 4.08 | 0.39 | 0 | 1.03 |
| 3.75 | 1.09 | 0.86 | 0.99 | 1.65 | 2.06 | 0.03 | 2.46 | 0.59 | 0 | 1.63 |
| 3.85 | 0.96 | 1.01 | 0.69 | 1.70 | 3.82 | 0.09 | 1.31 | 0.70 | 0 | 2.32 |
| 3.95 | 0.86 | 1.05 | 0.52 | 1.72 | 3.69 | 0.25 | 0.60 | 0.66 | 0 | 2.86 |
| 4.05 | 0.81 | 1.08 | 0.53 | 1.78 | 2.18 | 0.63 | 0.27 | 0.71 | 0 | 3.07 |
| 4.15 | 0.70 | 1.09 | 0.60 | 1.76 | 1.57 | 1.27 | 0.06 | 0.76 | 0 | 2.86 |
| 4.25 | 0.68 | 1.32 | 0.77 | 1.45 | 1.51 | 2.17 | 0.02 | 0.76 | 0 | 1.98 |
| 4.35 | 0.70 | 1.74 | 0.88 | 0.92 | 1.22 | 3.03 | 0 | 0.97 | 0.02 | 1.23 |
| 4.45 | 0.80 | 2.02 | 0.95 | 0.41 | 0.92 | 3.84 | 0 | 1.26 | 0.07 | 0.60 |
| 4.55 | 1.02 | 1.83 | 0.93 | 0.14 | 0.38 | 3.84 | 0 | 1.47 | 0.22 | 0.19 |
| 4.65 | 1.19 | 1.52 | 0.93 | 0.05 | 0.16 | 2.74 | 0 | 1.60 | 0.68 | 0.07 |
| 4.75 | 1.39 | 1.27 | 0.93 | 0.02 | 0.05 | 1.62 | 0 | 1.59 | 1.61 | 0.02 |
| 4.85 | 1.50 | 1.15 | 1.08 | 0.02 | 0.01 | 0.70 | 0 | 1.31 | 2.63 | 0 |
| 4.95 | 1.52 | 0.95 | 1.31 | 0.02 | 0.01 | 0.28 | 0 | 0.95 | 3.31 | 0.01 |
| 5.05 | 1.38 | 0.75 | 1.76 | 0.07 | 0.03 | 0.10 | 0 | 0.66 | 3.41 | 0.06 |
| 5.15 | 1.16 | 0.66 | 2.05 | 0.16 | 0.15 | 0.03 | 0 | 0.47 | 2.34 | 0.21 |
| 5.25 | 0.94 | 0.77 | 2.03 | 0.25 | 0.46 | 0.02 | 0 | 0.36 | 1.39 | 0.63 |
| 5.35 | 0.92 | 0.87 | 1.76 | 0.39 | 1.23 | 0.03 | 0 | 0.58 | 0.59 | 1.33 |
| 5.45 | 1.02 | 1.02 | 1.47 | 0.52 | 2.43 | 0.16 | 0 | 0.85 | 0.21 | 2.14 |
| 5.55 | 1.18 | 1.17 | 1.22 | 0.60 | 3.29 | 0.40 | 0 | 1.24 | 0.09 | 2.91 |
| 5.65 | 1.34 | 1.24 | 1.03 | 0.73 | 3.30 | 0.68 | 0 | 1.23 | 0.10 | 3.29 |

At 650 K:

| r (Å) | H–H | H–N | H–Ni | H–Br | N–N | N–Ni | N–Br | Ni–Ni | Ni–Br | Br–Br |
| --- | --- | --- | --- | --- | --- | --- | --- | --- | --- | --- |
| 0.85 | 0 | 0.04 | 0 | 0 | 0 | 0 | 0 | 0 | 0 | 0 |
| 0.95 | 0 | 16.38 | 0 | 0 | 0 | 0 | 0 | 0 | 0 | 0 |
| 1.05 | 0 | 32.14 | 0 | 0 | 0 | 0 | 0 | 0 | 0 | 0 |
| 1.15 | 0 | 1.59 | 0 | 0 | 0 | 0 | 0 | 0 | 0 | 0 |
| 1.25 | 0 | 0 | 0 | 0 | 0 | 0 | 0 | 0 | 0 | 0 |
| 1.35 | 0.14 | 0 | 0 | 0 | 0 | 0 | 0 | 0 | 0 | 0 |
| 1.45 | 1.13 | 0 | 0 | 0 | 0 | 0 | 0 | 0 | 0 | 0 |
| 1.55 | 3.80 | 0 | 0 | 0 | 0 | 0 | 0 | 0 | 0 | 0 |
| 1.65 | 4.10 | 0 | 0 | 0 | 0 | 0 | 0 | 0 | 0 | 0 |
| 1.75 | 1.03 | 0 | 0 | 0 | 0 | 0.12 | 0 | 0 | 0 | 0 |
| 1.85 | 0.17 | 0 | 0 | 0 | 0 | 4.44 | 0 | 0 | 0 | 0 |
| 1.95 | 0.17 | 0 | 0.01 | 0 | 0 | 13.21 | 0 | 0 | 0 | 0 |
| 2.05 | 0.31 | 0 | 0.02 | 0 | 0 | 7.51 | 0 | 0 | 0 | 0 |
| 2.15 | 0.29 | 0 | 0.12 | 0 | 0 | 1.36 | 0 | 0 | 0 | 0 |
| 2.25 | 0.41 | 0.01 | 0.69 | 0.06 | 0 | 0.14 | 0 | 0 | 0.04 | 0 |
| 2.35 | 0.45 | 0.01 | 1.97 | 0.22 | 0 | 0.01 | 0 | 0 | 0.53 | 0 |
| 2.45 | 0.45 | 0.03 | 3.97 | 0.47 | 0 | 0 | 0 | 0 | 2.23 | 0 |
| 2.55 | 0.45 | 0.11 | 4.56 | 0.97 | 0 | 0 | 0 | 0 | 4.21 | 0 |
| 2.65 | 0.36 | 0.21 | 3.35 | 1.48 | 0 | 0 | 0 | 0.05 | 5.04 | 0 |
| 2.75 | 0.41 | 0.40 | 1.23 | 1.82 | 0 | 0 | 0 | 0.27 | 4.70 | 0 |
| 2.85 | 0.40 | 0.46 | 0.38 | 2.05 | 0 | 0 | 0.05 | 1.47 | 3.57 | 0 |
| 2.95 | 0.46 | 0.61 | 0.19 | 2.12 | 0 | 0 | 0.33 | 2.38 | 2.63 | 0 |
| 3.05 | 0.56 | 0.66 | 0.21 | 2.27 | 0.01 | 0 | 1.17 | 3.16 | 1.86 | 0 |
| 3.15 | 0.66 | 0.68 | 0.38 | 2.18 | 0.01 | 0 | 2.54 | 2.23 | 1.11 | 0 |
| 3.25 | 0.77 | 0.64 | 0.61 | 2.14 | 0.03 | 0 | 4.10 | 1.19 | 0.66 | 0.04 |
| 3.35 | 0.92 | 0.62 | 0.80 | 2.01 | 0.08 | 0 | 5.19 | 0.45 | 0.33 | 0.14 |
| 3.45 | 1.03 | 0.55 | 0.94 | 1.81 | 0.22 | 0 | 5.84 | 0.23 | 0.15 | 0.36 |
| 3.55 | 1.00 | 0.69 | 1.03 | 1.68 | 0.42 | 0 | 5.22 | 0.26 | 0.06 | 0.78 |
| 3.65 | 0.98 | 0.81 | 1.00 | 1.53 | 0.96 | 0.03 | 4.07 | 0.43 | 0.02 | 1.23 |
| 3.75 | 0.99 | 0.87 | 0.94 | 1.62 | 2.02 | 0.05 | 2.61 | 0.54 | 0.01 | 1.70 |
| 3.85 | 0.96 | 1.00 | 0.87 | 1.63 | 3.37 | 0.13 | 1.64 | 0.67 | 0.01 | 2.23 |
| 3.95 | 0.85 | 0.97 | 0.77 | 1.76 | 3.35 | 0.32 | 0.87 | 0.77 | 0 | 2.71 |
| 4.05 | 0.83 | 1.08 | 0.69 | 1.76 | 2.46 | 0.70 | 0.42 | 0.70 | 0 | 2.87 |
| 4.15 | 0.78 | 1.15 | 0.77 | 1.70 | 1.75 | 1.30 | 0.23 | 0.85 | 0 | 2.64 |
| 4.25 | 0.73 | 1.41 | 0.76 | 1.38 | 1.52 | 2.01 | 0.07 | 0.86 | 0.01 | 1.80 |
| 4.35 | 0.84 | 1.63 | 0.90 | 1.00 | 1.34 | 2.73 | 0.02 | 0.96 | 0.05 | 1.44 |
| 4.45 | 0.87 | 1.83 | 0.91 | 0.57 | 0.93 | 3.37 | 0 | 1.13 | 0.15 | 0.71 |
| 4.55 | 1.00 | 1.74 | 0.87 | 0.25 | 0.52 | 3.36 | 0 | 1.26 | 0.34 | 0.41 |
| 4.65 | 1.15 | 1.42 | 0.90 | 0.11 | 0.24 | 2.74 | 0 | 1.37 | 0.92 | 0.20 |
| 4.75 | 1.32 | 1.22 | 1.00 | 0.04 | 0.11 | 1.94 | 0 | 1.26 | 1.63 | 0.05 |
| 4.85 | 1.41 | 1.13 | 1.12 | 0.02 | 0.02 | 1.09 | 0 | 1.25 | 2.39 | 0.04 |
| 4.95 | 1.49 | 1.00 | 1.38 | 0.03 | 0.03 | 0.54 | 0 | 1.03 | 2.96 | 0.04 |
| 5.05 | 1.37 | 0.90 | 1.65 | 0.06 | 0.08 | 0.24 | 0 | 0.79 | 2.88 | 0.10 |
| 5.15 | 1.16 | 0.85 | 1.80 | 0.12 | 0.23 | 0.10 | 0 | 0.66 | 2.34 | 0.36 |
| 5.25 | 1.07 | 0.86 | 1.83 | 0.22 | 0.66 | 0.05 | 0 | 0.64 | 1.46 | 0.78 |
| 5.35 | 1.02 | 0.94 | 1.74 | 0.34 | 1.24 | 0.08 | 0 | 0.74 | 0.88 | 1.29 |
| 5.45 | 1.06 | 0.98 | 1.55 | 0.45 | 2.18 | 0.19 | 0 | 0.83 | 0.42 | 1.94 |
| 5.55 | 1.14 | 1.17 | 1.34 | 0.57 | 2.63 | 0.42 | 0 | 0.89 | 0.20 | 2.46 |
| 5.65 | 1.22 | 1.21 | 1.18 | 0.65 | 3.07 | 0.65 | 0 | 0.97 | 0.18 | 2.90 |

At 800 K:

| r (Å) | H–H | H–N | H–Ni | H–Br | N–N | N–Ni | N–Br | Ni–Ni | Ni–Br | Br–Br |
| --- | --- | --- | --- | --- | --- | --- | --- | --- | --- | --- |
| 0.95 | 0 | 14.65 | 0 | 0 | 0 | 0 | 0 | 0 | 0 | 0 |
| 1.05 | 0 | 34.58 | 0 | 0 | 0 | 0 | 0 | 0 | 0 | 0 |
| 1.15 | 0 | 1.82 | 0 | 0 | 0 | 0 | 0 | 0 | 0 | 0 |
| 1.25 | 0.01 | 0.01 | 0 | 0 | 0 | 0 | 0 | 0 | 0 | 0 |
| 1.35 | 0.12 | 0 | 0 | 0 | 0 | 0 | 0 | 0 | 0 | 0 |
| 1.45 | 1.28 | 0 | 0 | 0 | 0 | 0 | 0 | 0 | 0 | 0 |
| 1.55 | 3.51 | 0 | 0 | 0 | 0 | 0 | 0 | 0 | 0 | 0 |
| 1.65 | 4.00 | 0 | 0 | 0 | 0 | 0 | 0 | 0 | 0 | 0 |
| 1.75 | 1.53 | 0 | 0 | 0 | 0 | 0.26 | 0 | 0 | 0 | 0 |
| 1.85 | 0.30 | 0 | 0 | 0 | 0 | 4.33 | 0 | 0 | 0 | 0 |
| 1.95 | 0.26 | 0 | 0.02 | 0 | 0 | 12.19 | 0 | 0 | 0 | 0 |
| 2.05 | 0.29 | 0 | 0.07 | 0 | 0 | 7.88 | 0 | 0 | 0 | 0 |
| 2.15 | 0.37 | 0 | 0.31 | 0.02 | 0 | 2.27 | 0 | 0 | 0 | 0 |
| 2.25 | 0.37 | 0.02 | 0.92 | 0.08 | 0 | 0.32 | 0 | 0 | 0.15 | 0 |
| 2.35 | 0.39 | 0.06 | 2.24 | 0.23 | 0 | 0.02 | 0 | 0 | 1.01 | 0 |
| 2.45 | 0.37 | 0.10 | 3.59 | 0.50 | 0 | 0 | 0 | 0 | 2.77 | 0 |
| 2.55 | 0.38 | 0.16 | 4.08 | 0.92 | 0 | 0 | 0 | 0.03 | 4.14 | 0 |
| 2.65 | 0.39 | 0.25 | 3.19 | 1.30 | 0 | 0 | 0 | 0.12 | 4.21 | 0 |
| 2.75 | 0.39 | 0.35 | 1.70 | 1.66 | 0 | 0 | 0.02 | 0.47 | 3.93 | 0 |
| 2.85 | 0.42 | 0.50 | 0.62 | 1.95 | 0 | 0 | 0.11 | 1.19 | 3.22 | 0 |
| 2.95 | 0.51 | 0.54 | 0.27 | 2.18 | 0 | 0 | 0.52 | 2.01 | 2.40 | 0 |
| 3.05 | 0.54 | 0.59 | 0.28 | 2.15 | 0.01 | 0 | 1.40 | 2.77 | 1.81 | 0.01 |
| 3.15 | 0.62 | 0.58 | 0.41 | 2.17 | 0.07 | 0.01 | 2.47 | 2.19 | 1.28 | 0.01 |
| 3.25 | 0.73 | 0.59 | 0.55 | 2.12 | 0.12 | 0.01 | 3.84 | 1.46 | 0.96 | 0.02 |
| 3.35 | 0.75 | 0.61 | 0.66 | 2.02 | 0.14 | 0.01 | 4.75 | 0.87 | 0.63 | 0.15 |
| 3.45 | 0.85 | 0.63 | 0.78 | 1.86 | 0.35 | 0.01 | 4.88 | 0.39 | 0.36 | 0.42 |
| 3.55 | 0.89 | 0.68 | 0.90 | 1.78 | 0.61 | 0.03 | 4.75 | 0.42 | 0.23 | 0.82 |
| 3.65 | 0.98 | 0.70 | 0.90 | 1.73 | 1.01 | 0.06 | 3.95 | 0.48 | 0.14 | 1.38 |
| 3.75 | 0.95 | 0.82 | 0.89 | 1.58 | 1.81 | 0.14 | 2.96 | 0.46 | 0.09 | 1.64 |
| 3.85 | 0.93 | 0.84 | 0.89 | 1.68 | 2.95 | 0.27 | 1.92 | 0.56 | 0.04 | 2.25 |
| 3.95 | 0.93 | 0.93 | 0.83 | 1.61 | 3.11 | 0.49 | 1.34 | 0.64 | 0.02 | 2.41 |
| 4.05 | 0.88 | 1.06 | 0.82 | 1.75 | 2.42 | 0.85 | 0.80 | 0.82 | 0.01 | 2.30 |
| 4.15 | 0.87 | 1.21 | 0.82 | 1.61 | 1.66 | 1.18 | 0.48 | 0.76 | 0.02 | 2.17 |
| 4.25 | 0.84 | 1.53 | 0.80 | 1.38 | 1.20 | 1.84 | 0.27 | 0.89 | 0.04 | 1.91 |
| 4.35 | 0.88 | 1.71 | 0.84 | 1.11 | 1.13 | 2.36 | 0.11 | 0.99 | 0.12 | 1.40 |
| 4.45 | 0.94 | 1.77 | 0.88 | 0.73 | 1.01 | 2.70 | 0.06 | 1.12 | 0.21 | 1.07 |
| 4.55 | 1.04 | 1.69 | 0.92 | 0.42 | 0.68 | 2.78 | 0.04 | 1.26 | 0.48 | 0.66 |
| 4.65 | 1.11 | 1.47 | 0.98 | 0.23 | 0.49 | 2.52 | 0.01 | 1.19 | 0.95 | 0.42 |
| 4.75 | 1.25 | 1.19 | 1.08 | 0.14 | 0.40 | 1.96 | 0 | 1.13 | 1.47 | 0.29 |
| 4.85 | 1.33 | 1.15 | 1.19 | 0.06 | 0.21 | 1.42 | 0 | 1.05 | 1.92 | 0.17 |
| 4.95 | 1.34 | 0.98 | 1.31 | 0.06 | 0.19 | 0.98 | 0 | 0.93 | 2.39 | 0.15 |
| 5.05 | 1.34 | 0.90 | 1.51 | 0.08 | 0.21 | 0.58 | 0 | 0.93 | 2.35 | 0.26 |
| 5.15 | 1.30 | 0.92 | 1.59 | 0.12 | 0.37 | 0.36 | 0 | 0.84 | 2.20 | 0.42 |
| 5.25 | 1.20 | 0.91 | 1.69 | 0.22 | 0.72 | 0.23 | 0 | 0.83 | 1.75 | 0.80 |
| 5.35 | 1.11 | 0.94 | 1.66 | 0.31 | 1.26 | 0.22 | 0 | 0.77 | 1.26 | 1.20 |
| 5.45 | 1.11 | 1.02 | 1.44 | 0.41 | 1.77 | 0.31 | 0 | 0.82 | 0.86 | 1.63 |
| 5.55 | 1.11 | 1.05 | 1.35 | 0.49 | 2.22 | 0.48 | 0.01 | 0.84 | 0.57 | 2.08 |
| 5.65 | 1.18 | 1.18 | 1.23 | 0.64 | 2.47 | 0.68 | 0.02 | 0.91 | 0.44 | 2.41 |
| 5.75 | 1.16 | 1.23 | 1.10 | 0.74 | 2.44 | 0.93 | 0.04 | 0.89 | 0.40 | 2.45 |

At 975 K:

| r (Å) | H–H | H–N | H–Ni | H–Br | N–N | N–Ni | N–Br | Ni–Ni | Ni–Br | Br–Br |
| --- | --- | --- | --- | --- | --- | --- | --- | --- | --- | --- |
| 0.85 | 0 | 0.04 | 0 | 0 | 0 | 0 | 0 | 0 | 0 | 0 |
| 0.95 | 0 | 17.03 | 0 | 0 | 0 | 0 | 0 | 0 | 0 | 0 |
| 1.05 | 0 | 32.81 | 0 | 0 | 0 | 0 | 0 | 0 | 0 | 0 |
| 1.15 | 0 | 2.99 | 0 | 0 | 0 | 0 | 0 | 0 | 0 | 0 |
| 1.25 | 0.02 | 0.03 | 0 | 0 | 0 | 0 | 0 | 0 | 0 | 0 |
| 1.35 | 0.20 | 0 | 0 | 0 | 0 | 0 | 0 | 0 | 0 | 0 |
| 1.45 | 1.26 | 0 | 0 | 0 | 0 | 0 | 0 | 0 | 0 | 0 |
| 1.55 | 3.66 | 0 | 0 | 0 | 0 | 0 | 0 | 0 | 0 | 0 |
| 1.65 | 3.86 | 0 | 0 | 0 | 0 | 0 | 0 | 0 | 0 | 0 |
| 1.75 | 1.62 | 0 | 0 | 0 | 0 | 0.42 | 0 | 0 | 0 | 0 |
| 1.85 | 0.37 | 0 | 0 | 0 | 0 | 4.84 | 0 | 0 | 0 | 0 |
| 1.95 | 0.15 | 0 | 0 | 0 | 0 | 11.83 | 0 | 0 | 0 | 0 |
| 2.05 | 0.24 | 0 | 0.12 | 0.01 | 0 | 8.23 | 0 | 0 | 0 | 0 |
| 2.15 | 0.28 | 0.01 | 0.40 | 0.05 | 0 | 2.33 | 0 | 0 | 0.04 | 0 |
| 2.25 | 0.27 | 0.01 | 1.18 | 0.09 | 0 | 0.48 | 0 | 0 | 0.33 | 0 |
| 2.35 | 0.28 | 0.03 | 2.44 | 0.29 | 0 | 0.06 | 0 | 0 | 1.48 | 0 |
| 2.45 | 0.32 | 0.06 | 3.63 | 0.59 | 0 | 0.01 | 0 | 0.04 | 3.02 | 0 |
| 2.55 | 0.37 | 0.14 | 4.02 | 0.83 | 0 | 0 | 0 | 0.06 | 3.91 | 0 |
| 2.65 | 0.42 | 0.21 | 3.07 | 1.16 | 0 | 0 | 0 | 0.38 | 3.97 | 0 |
| 2.75 | 0.40 | 0.20 | 1.71 | 1.54 | 0 | 0 | 0.04 | 0.68 | 3.52 | 0 |
| 2.85 | 0.47 | 0.28 | 0.79 | 1.65 | 0.01 | 0 | 0.20 | 1.28 | 2.71 | 0 |
| 2.95 | 0.54 | 0.36 | 0.31 | 2.01 | 0.01 | 0 | 0.64 | 1.97 | 2.19 | 0 |
| 3.05 | 0.55 | 0.48 | 0.25 | 2.18 | 0.05 | 0.01 | 1.41 | 2.57 | 1.79 | 0 |
| 3.15 | 0.68 | 0.57 | 0.33 | 2.15 | 0.07 | 0.01 | 2.60 | 2.01 | 1.30 | 0 |
| 3.25 | 0.73 | 0.60 | 0.33 | 2.06 | 0.15 | 0.01 | 3.63 | 1.52 | 1.00 | 0.07 |
| 3.35 | 0.77 | 0.63 | 0.49 | 2.10 | 0.18 | 0.02 | 4.17 | 0.92 | 0.77 | 0.16 |
| 3.45 | 0.82 | 0.68 | 0.59 | 1.93 | 0.48 | 0.04 | 4.78 | 0.55 | 0.52 | 0.49 |
| 3.55 | 0.88 | 0.74 | 0.70 | 1.81 | 0.47 | 0.08 | 4.23 | 0.47 | 0.33 | 0.81 |
| 3.65 | 0.93 | 0.78 | 0.76 | 1.72 | 0.93 | 0.10 | 3.69 | 0.41 | 0.28 | 1.26 |
| 3.75 | 0.88 | 0.85 | 0.78 | 1.72 | 1.64 | 0.18 | 2.81 | 0.59 | 0.20 | 1.70 |
| 3.85 | 0.86 | 0.97 | 0.88 | 1.70 | 2.73 | 0.29 | 2.13 | 0.61 | 0.15 | 2.04 |
| 3.95 | 0.90 | 1.09 | 0.88 | 1.71 | 2.78 | 0.47 | 1.64 | 0.76 | 0.12 | 2.07 |
| 4.05 | 0.94 | 1.20 | 0.93 | 1.69 | 2.03 | 0.81 | 1.13 | 0.75 | 0.10 | 2.07 |
| 4.15 | 0.89 | 1.34 | 0.90 | 1.58 | 1.68 | 1.16 | 0.78 | 0.77 | 0.08 | 2.06 |
| 4.25 | 0.91 | 1.43 | 0.93 | 1.45 | 1.35 | 1.54 | 0.52 | 0.90 | 0.13 | 1.82 |
| 4.35 | 0.90 | 1.61 | 1.00 | 1.13 | 1.24 | 2.02 | 0.34 | 0.90 | 0.20 | 1.55 |
| 4.45 | 1.01 | 1.67 | 0.96 | 0.87 | 1.13 | 2.40 | 0.21 | 0.94 | 0.41 | 1.15 |
| 4.55 | 1.03 | 1.53 | 0.96 | 0.55 | 0.96 | 2.38 | 0.11 | 0.98 | 0.58 | 0.79 |
| 4.65 | 1.19 | 1.30 | 1.04 | 0.34 | 0.73 | 2.26 | 0.05 | 0.93 | 0.99 | 0.65 |
| 4.75 | 1.25 | 1.11 | 1.16 | 0.21 | 0.55 | 1.94 | 0.02 | 0.92 | 1.34 | 0.45 |
| 4.85 | 1.32 | 1.02 | 1.27 | 0.13 | 0.40 | 1.57 | 0.01 | 1.01 | 1.71 | 0.33 |
| 4.95 | 1.37 | 0.99 | 1.29 | 0.09 | 0.26 | 1.25 | 0.01 | 0.97 | 1.97 | 0.31 |
| 5.05 | 1.35 | 1.01 | 1.43 | 0.09 | 0.31 | 0.87 | 0 | 0.87 | 2.10 | 0.35 |
| 5.15 | 1.25 | 0.99 | 1.46 | 0.11 | 0.47 | 0.67 | 0 | 0.83 | 1.97 | 0.54 |
| 5.25 | 1.20 | 1.00 | 1.50 | 0.14 | 0.75 | 0.47 | 0 | 0.84 | 1.67 | 0.80 |
| 5.35 | 1.12 | 1.01 | 1.41 | 0.21 | 1.10 | 0.44 | 0 | 0.81 | 1.40 | 1.01 |
| 5.45 | 1.07 | 1.11 | 1.38 | 0.28 | 1.39 | 0.39 | 0 | 0.87 | 1.03 | 1.53 |
| 5.55 | 1.05 | 1.11 | 1.36 | 0.37 | 1.78 | 0.48 | 0.01 | 0.83 | 0.80 | 1.81 |
| 5.65 | 1.09 | 1.19 | 1.26 | 0.50 | 1.97 | 0.66 | 0.02 | 0.77 | 0.60 | 2.08 |
| 5.75 | 1.15 | 1.23 | 1.17 | 0.65 | 2.24 | 0.82 | 0.04 | 0.86 | 0.50 | 1.98 |

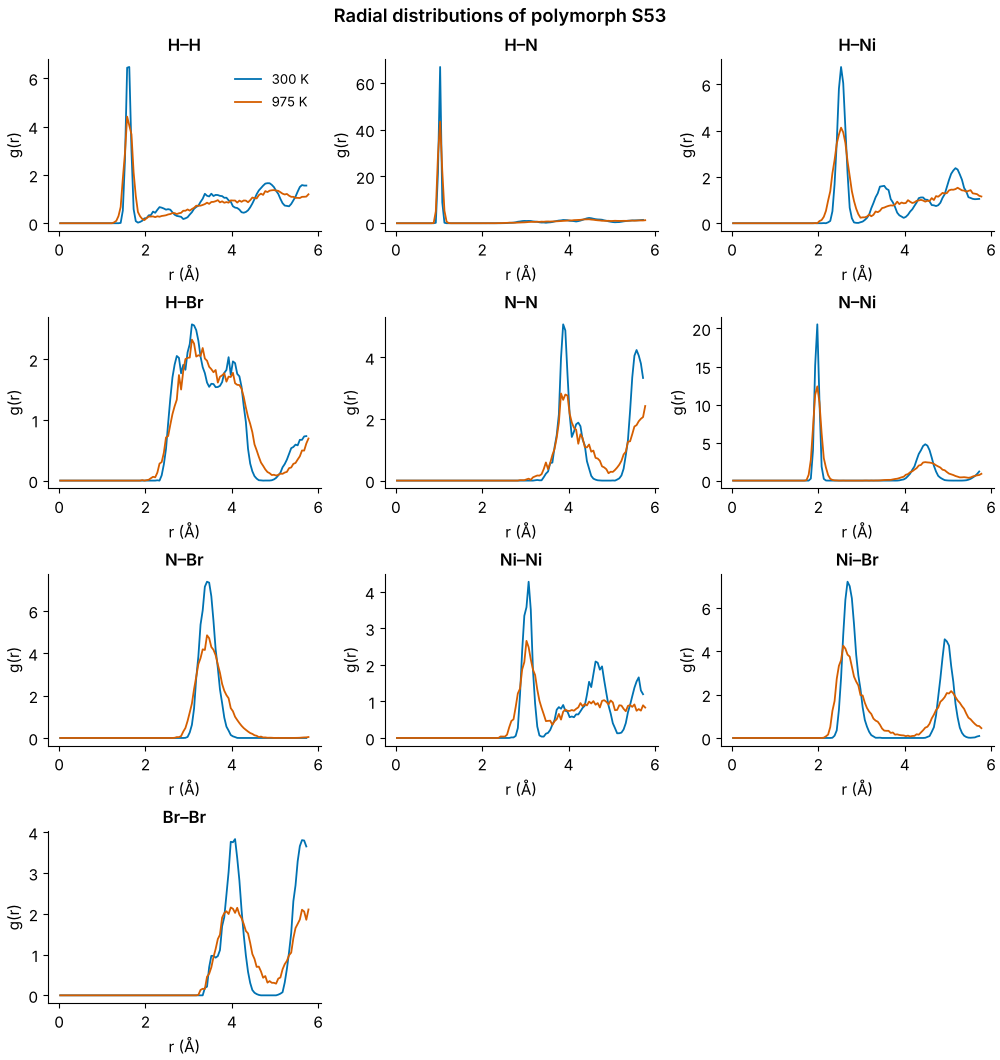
The radial distribution of each pair of elements in polymorph S53, at 300 and 975 K.

The number of neighbours is the integral of 4πr²ρ g(r) out to the minimum after the first peak, on the finer steps. A peak under 0.8 doesn't count, and a pair is left out unless g(r), smoothed, then falls to under 1 and under 0.6 of the peak within the range gathered.

| T (K) | Pair | Peak (Å) | Height | Minimum (Å) | Of the second round the first | Of the first round the second |
| --- | --- | --- | --- | --- | --- | --- |
| 300 | H–H | 1.62 | 6.5 | 1.90 | 1.01 | 1.01 |
| 475 | H–H | 1.62 | 5.6 | 1.90 | 1.02 | 1.02 |
| 650 | H–H | 1.58 | 4.6 | 1.95 | 1.03 | 1.03 |
| 800 | H–H | 1.62 | 4.8 | 2.00 | 1.08 | 1.08 |
| 975 | H–H | 1.58 | 4.4 | 2.00 | 1.05 | 1.05 |
| 300 | H–N | 1.03 | 66.8 | 1.30 | 1.00 | 2.00 |
| 475 | H–N | 1.03 | 55.6 | 1.35 | 1.00 | 2.00 |
| 650 | H–N | 1.03 | 45.9 | 1.35 | 1.00 | 2.00 |
| 800 | H–N | 1.03 | 46.8 | 1.40 | 1.00 | 2.00 |
| 975 | H–N | 1.03 | 43.4 | 1.40 | 1.00 | 2.00 |
| 300 | H–Ni | 2.53 | 6.7 | 2.95 | 2.00 | 4.00 |
| 475 | H–Ni | 2.53 | 5.6 | 2.95 | 2.01 | 4.02 |
| 650 | H–Ni | 2.53 | 4.9 | 3.00 | 2.03 | 4.06 |
| 800 | H–Ni | 2.53 | 4.2 | 3.05 | 2.07 | 4.14 |
| 975 | H–Ni | 2.53 | 4.1 | 3.05 | 2.06 | 4.13 |
| 475 | H–Br | 3.12 | 2.4 | 4.90 | 8.01 | 16.01 |
| 650 | H–Br | 3.08 | 2.3 | 4.90 | 8.00 | 16.00 |
| 800 | H–Br | 3.03 | 2.2 | 4.95 | 8.01 | 16.01 |
| 975 | H–Br | 3.08 | 2.3 | 5.05 | 7.99 | 15.97 |
| 300 | N–N | 3.88 | 5.1 | 4.90 | 6.00 | 6.00 |
| 475 | N–N | 3.88 | 4.4 | 4.90 | 6.00 | 6.00 |
| 650 | N–N | 3.88 | 3.6 | 4.90 | 6.00 | 6.00 |
| 800 | N–N | 3.93 | 3.2 | 5.00 | 6.00 | 6.00 |
| 975 | N–N | 3.83 | 2.8 | 5.00 | 5.98 | 5.98 |
| 300 | N–Ni | 1.98 | 20.5 | 2.35 | 2.00 | 2.00 |
| 475 | N–Ni | 1.98 | 16.1 | 2.45 | 2.00 | 2.00 |
| 650 | N–Ni | 1.98 | 13.8 | 2.60 | 2.00 | 2.00 |
| 800 | N–Ni | 1.98 | 12.7 | 2.60 | 2.00 | 2.00 |
| 975 | N–Ni | 1.98 | 12.4 | 2.75 | 2.00 | 2.00 |
| 300 | N–Br | 3.43 | 7.4 | 4.30 | 8.00 | 8.00 |
| 475 | N–Br | 3.43 | 6.5 | 4.50 | 8.00 | 8.00 |
| 650 | N–Br | 3.48 | 5.9 | 4.80 | 8.00 | 8.00 |
| 800 | N–Br | 3.43 | 5.0 | 5.25 | 8.00 | 8.00 |
| 975 | N–Br | 3.43 | 4.8 | 5.35 | 8.00 | 8.00 |
| 300 | Ni–Ni | 3.08 | 4.3 | 3.45 | 2.01 | 2.01 |
| 475 | Ni–Ni | 3.08 | 3.6 | 3.45 | 2.02 | 2.02 |
| 650 | Ni–Ni | 3.08 | 3.2 | 3.50 | 2.05 | 2.05 |
| 800 | Ni–Ni | 3.03 | 2.9 | 3.55 | 2.08 | 2.08 |
| 975 | Ni–Ni | 3.03 | 2.7 | 3.65 | 2.18 | 2.18 |
| 300 | Ni–Br | 2.68 | 7.2 | 3.60 | 4.00 | 4.00 |
| 475 | Ni–Br | 2.68 | 5.6 | 3.85 | 4.00 | 4.00 |
| 650 | Ni–Br | 2.62 | 5.1 | 4.10 | 4.00 | 4.00 |
| 800 | Ni–Br | 2.62 | 4.4 | 4.05 | 3.99 | 3.99 |
| 975 | Ni–Br | 2.58 | 4.2 | 4.15 | 3.99 | 3.99 |
| 300 | Br–Br | 4.08 | 3.8 | 4.80 | 6.00 | 6.00 |
| 475 | Br–Br | 4.03 | 3.1 | 4.90 | 6.00 | 6.00 |
| 650 | Br–Br | 4.03 | 3.1 | 4.90 | 5.99 | 5.99 |
| 800 | Br–Br | 3.93 | 2.5 | 4.95 | 6.00 | 6.00 |
| 975 | Br–Br | 3.98 | 2.2 | 4.95 | 5.92 | 5.92 |

### Vibrational spectra

Each element's spectrum is the power of the Fourier transform of its velocities, in overlapping windows of 4 ps, with the frequencies corrected for the time step. For comparison the 1080 harmonic modes of the same box were found at 0 K by finite displacements, up to 106.0 THz, and none is imaginary beyond 0.3i THz. The difference between the two is from expansion and anharmonic motion.

The spectrum of H in 1/THz, smoothed by a Gaussian of σ = 1.20 THz, up to 121.0 THz and without the empty rows:

| THz | Harmonic | 300 K | 475 K | 650 K | 800 K | 975 K |
| --- | --- | --- | --- | --- | --- | --- |
| 1.00 | 0.001 | 0.001 | 0.001 | 0.001 | 0.001 | 0.002 |
| 3.00 | 0.005 | 0.004 | 0.004 | 0.004 | 0.004 | 0.005 |
| 5.00 | 0.015 | 0.013 | 0.014 | 0.013 | 0.012 | 0.013 |
| 7.00 | 0.014 | 0.013 | 0.014 | 0.012 | 0.012 | 0.011 |
| 9.00 | 0.002 | 0.002 | 0.003 | 0.003 | 0.003 | 0.003 |
| 11.00 | 0.000 | 0.001 | 0.001 | 0.002 | 0.003 | 0.003 |
| 13.00 | 0.004 | 0.005 | 0.006 | 0.007 | 0.008 | 0.008 |
| 15.00 | 0.015 | 0.016 | 0.016 | 0.017 | 0.020 | 0.019 |
| 17.00 | 0.036 | 0.038 | 0.032 | 0.034 | 0.035 | 0.031 |
| 19.00 | 0.023 | 0.024 | 0.018 | 0.019 | 0.019 | 0.019 |
| 21.00 | 0.004 | 0.008 | 0.012 | 0.013 | 0.018 | 0.017 |
| 23.00 | 0.026 | 0.033 | 0.038 | 0.036 | 0.042 | 0.037 |
| 25.00 | 0.063 | 0.061 | 0.060 | 0.051 | 0.051 | 0.048 |
| 27.00 | 0.050 | 0.045 | 0.038 | 0.032 | 0.031 | 0.031 |
| 29.00 | 0.009 | 0.009 | 0.008 | 0.008 | 0.009 | 0.010 |
| 31.00 | 0.000 | 0.001 | 0.001 | 0.002 | 0.003 | 0.003 |
| 33.00 | 0.000 | 0.000 | 0.001 | 0.001 | 0.002 | 0.002 |
| 35.00 | 0.000 | 0.001 | 0.001 | 0.001 | 0.001 | 0.001 |
| 37.00 | 0.000 | 0.000 | 0.000 | 0.001 | 0.001 | 0.001 |
| 39.00 | 0.000 | 0.000 | 0.001 | 0.001 | 0.002 | 0.003 |
| 41.00 | 0.000 | 0.000 | 0.001 | 0.002 | 0.005 | 0.006 |
| 43.00 | 0.000 | 0.002 | 0.007 | 0.011 | 0.016 | 0.016 |
| 45.00 | 0.005 | 0.019 | 0.027 | 0.025 | 0.025 | 0.021 |
| 47.00 | 0.038 | 0.037 | 0.028 | 0.020 | 0.015 | 0.013 |
| 49.00 | 0.032 | 0.015 | 0.011 | 0.008 | 0.008 | 0.007 |
| 51.00 | 0.003 | 0.004 | 0.005 | 0.006 | 0.006 | 0.006 |
| 53.00 | 0.000 | 0.003 | 0.004 | 0.004 | 0.004 | 0.004 |
| 55.00 | 0.000 | 0.001 | 0.001 | 0.002 | 0.002 | 0.002 |
| 57.00 | 0.000 | 0.000 | 0.001 | 0.001 | 0.001 | 0.001 |
| 59.00 | 0.000 | 0.000 | 0.000 | 0.001 | 0.001 | 0.001 |
| 61.00 | 0.000 | 0.000 | 0.000 | 0.001 | 0.001 | 0.001 |
| 63.00 | 0.000 | 0.000 | 0.001 | 0.001 | 0.001 | 0.001 |
| 75.00 | 0.000 | 0.000 | 0.000 | 0.000 | 0.000 | 0.001 |
| 77.00 | 0.000 | 0.000 | 0.000 | 0.001 | 0.001 | 0.001 |
| 79.00 | 0.000 | 0.000 | 0.001 | 0.001 | 0.001 | 0.001 |
| 81.00 | 0.000 | 0.000 | 0.000 | 0.001 | 0.001 | 0.001 |
| 83.00 | 0.000 | 0.000 | 0.000 | 0.001 | 0.001 | 0.001 |
| 85.00 | 0.000 | 0.000 | 0.000 | 0.001 | 0.001 | 0.001 |
| 87.00 | 0.000 | 0.000 | 0.001 | 0.001 | 0.001 | 0.001 |
| 89.00 | 0.000 | 0.000 | 0.000 | 0.001 | 0.001 | 0.001 |
| 91.00 | 0.000 | 0.000 | 0.000 | 0.000 | 0.000 | 0.001 |
| 93.00 | 0.000 | 0.000 | 0.000 | 0.001 | 0.001 | 0.001 |
| 95.00 | 0.000 | 0.000 | 0.001 | 0.001 | 0.001 | 0.003 |
| 97.00 | 0.000 | 0.001 | 0.001 | 0.002 | 0.003 | 0.006 |
| 99.00 | 0.000 | 0.001 | 0.003 | 0.008 | 0.010 | 0.018 |
| 101.00 | 0.003 | 0.012 | 0.021 | 0.038 | 0.035 | 0.042 |
| 103.00 | 0.044 | 0.053 | 0.058 | 0.060 | 0.047 | 0.043 |
| 105.00 | 0.073 | 0.055 | 0.044 | 0.036 | 0.025 | 0.020 |
| 107.00 | 0.034 | 0.014 | 0.008 | 0.006 | 0.004 | 0.004 |
| 109.00 | 0.002 | 0.001 | 0.001 | 0.001 | 0.001 | 0.001 |
| 111.00 | 0.000 | 0.000 | 0.000 | 0.000 | 0.000 | 0.001 |
| 117.00 | 0.000 | 0.000 | 0.000 | 0.000 | 0.000 | 0.001 |

The spectrum of N in 1/THz, smoothed by a Gaussian of σ = 1.20 THz, up to 121.0 THz and without the empty rows:

| THz | Harmonic | 300 K | 475 K | 650 K | 800 K | 975 K |
| --- | --- | --- | --- | --- | --- | --- |
| 1.00 | 0.011 | 0.011 | 0.011 | 0.012 | 0.013 | 0.015 |
| 3.00 | 0.026 | 0.026 | 0.025 | 0.026 | 0.028 | 0.032 |
| 5.00 | 0.059 | 0.054 | 0.054 | 0.054 | 0.053 | 0.059 |
| 7.00 | 0.045 | 0.045 | 0.048 | 0.044 | 0.042 | 0.039 |
| 9.00 | 0.006 | 0.009 | 0.011 | 0.011 | 0.012 | 0.013 |
| 11.00 | 0.001 | 0.005 | 0.009 | 0.012 | 0.019 | 0.025 |
| 13.00 | 0.041 | 0.051 | 0.061 | 0.069 | 0.077 | 0.079 |
| 15.00 | 0.113 | 0.112 | 0.115 | 0.111 | 0.104 | 0.095 |
| 17.00 | 0.100 | 0.089 | 0.078 | 0.071 | 0.063 | 0.055 |
| 19.00 | 0.031 | 0.027 | 0.020 | 0.020 | 0.018 | 0.017 |
| 21.00 | 0.002 | 0.003 | 0.004 | 0.004 | 0.005 | 0.005 |
| 23.00 | 0.001 | 0.002 | 0.003 | 0.004 | 0.005 | 0.005 |
| 25.00 | 0.009 | 0.010 | 0.011 | 0.010 | 0.009 | 0.009 |
| 27.00 | 0.019 | 0.017 | 0.013 | 0.011 | 0.010 | 0.010 |
| 29.00 | 0.004 | 0.004 | 0.003 | 0.004 | 0.004 | 0.004 |
| 31.00 | 0.000 | 0.001 | 0.001 | 0.001 | 0.001 | 0.001 |
| 41.00 | 0.000 | 0.000 | 0.000 | 0.000 | 0.001 | 0.001 |
| 43.00 | 0.000 | 0.000 | 0.001 | 0.002 | 0.003 | 0.003 |
| 45.00 | 0.001 | 0.003 | 0.004 | 0.004 | 0.004 | 0.004 |
| 47.00 | 0.006 | 0.006 | 0.004 | 0.003 | 0.002 | 0.002 |
| 49.00 | 0.005 | 0.002 | 0.002 | 0.001 | 0.001 | 0.001 |
| 51.00 | 0.000 | 0.001 | 0.001 | 0.001 | 0.001 | 0.001 |
| 53.00 | 0.000 | 0.000 | 0.001 | 0.001 | 0.001 | 0.001 |
| 97.00 | 0.000 | 0.000 | 0.000 | 0.000 | 0.000 | 0.001 |
| 99.00 | 0.000 | 0.000 | 0.000 | 0.001 | 0.001 | 0.002 |
| 101.00 | 0.000 | 0.001 | 0.002 | 0.004 | 0.004 | 0.005 |
| 103.00 | 0.004 | 0.006 | 0.007 | 0.008 | 0.006 | 0.006 |
| 105.00 | 0.010 | 0.008 | 0.007 | 0.006 | 0.004 | 0.003 |
| 107.00 | 0.006 | 0.002 | 0.001 | 0.001 | 0.001 | 0.001 |

The spectrum of Ni in 1/THz, smoothed by a Gaussian of σ = 1.20 THz, up to 121.0 THz and without the empty rows:

| THz | Harmonic | 300 K | 475 K | 650 K | 800 K | 975 K |
| --- | --- | --- | --- | --- | --- | --- |
| 1.00 | 0.099 | 0.096 | 0.094 | 0.099 | 0.106 | 0.108 |
| 3.00 | 0.179 | 0.175 | 0.175 | 0.170 | 0.168 | 0.160 |
| 5.00 | 0.129 | 0.132 | 0.127 | 0.126 | 0.118 | 0.119 |
| 7.00 | 0.029 | 0.032 | 0.034 | 0.032 | 0.031 | 0.034 |
| 9.00 | 0.001 | 0.003 | 0.004 | 0.005 | 0.006 | 0.008 |
| 11.00 | 0.000 | 0.001 | 0.001 | 0.002 | 0.003 | 0.004 |
| 13.00 | 0.000 | 0.001 | 0.003 | 0.004 | 0.007 | 0.009 |
| 15.00 | 0.012 | 0.016 | 0.021 | 0.023 | 0.024 | 0.022 |
| 17.00 | 0.033 | 0.027 | 0.025 | 0.021 | 0.017 | 0.013 |
| 19.00 | 0.008 | 0.005 | 0.004 | 0.004 | 0.004 | 0.003 |
| 21.00 | 0.000 | 0.001 | 0.001 | 0.001 | 0.001 | 0.001 |
| 23.00 | 0.000 | 0.001 | 0.001 | 0.001 | 0.001 | 0.001 |
| 25.00 | 0.001 | 0.001 | 0.001 | 0.001 | 0.001 | 0.001 |
| 27.00 | 0.001 | 0.000 | 0.000 | 0.000 | 0.001 | 0.001 |

The spectrum of Br in 1/THz, smoothed by a Gaussian of σ = 1.20 THz, up to 121.0 THz and without the empty rows:

| THz | Harmonic | 300 K | 475 K | 650 K | 800 K | 975 K |
| --- | --- | --- | --- | --- | --- | --- |
| 1.00 | 0.100 | 0.112 | 0.113 | 0.121 | 0.135 | 0.148 |
| 3.00 | 0.261 | 0.255 | 0.254 | 0.247 | 0.235 | 0.220 |
| 5.00 | 0.117 | 0.106 | 0.103 | 0.098 | 0.092 | 0.088 |
| 7.00 | 0.012 | 0.016 | 0.017 | 0.018 | 0.019 | 0.020 |
| 9.00 | 0.001 | 0.002 | 0.003 | 0.003 | 0.004 | 0.004 |
| 11.00 | 0.000 | 0.000 | 0.001 | 0.001 | 0.001 | 0.001 |
| 13.00 | 0.000 | 0.000 | 0.000 | 0.001 | 0.001 | 0.001 |

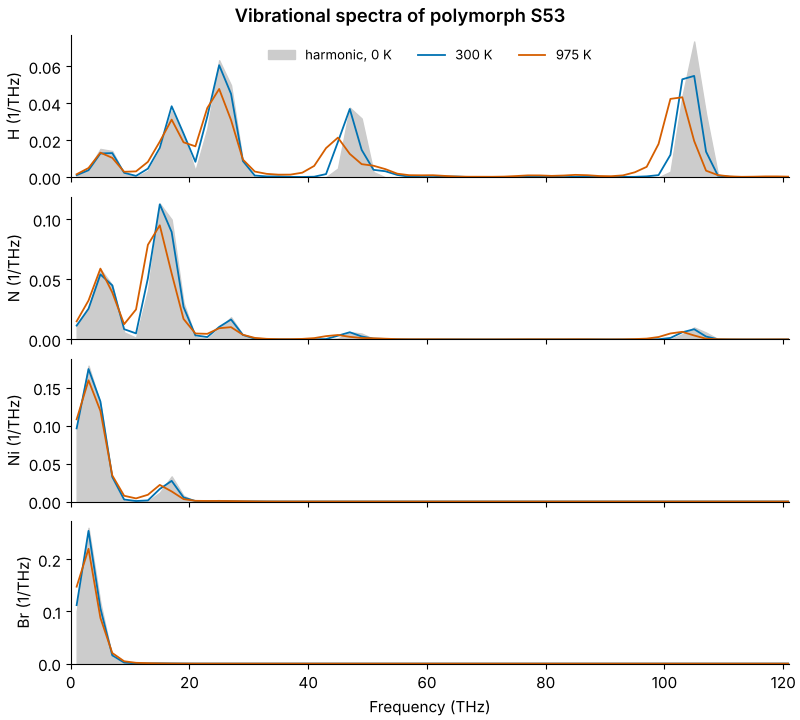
Each element's vibrational spectrum in polymorph S53, from its velocities at 300 and 975 K, over the harmonic spectrum of the same box at 0 K (grey). Each curve has an area of 1.

Each element's mean frequency is the first moment of its spectrum before smoothing, from 0.2 THz to a quarter above the highest harmonic mode. Broad tails count in it, so it can rise while the peaks fall. The table has it in THz, with the error from the scatter between parts of the run, as a root mean square over the temperatures, and its change from the harmonic one.

| Element | Harmonic | 300 K | 475 K | 650 K | 800 K | 975 K |
| --- | --- | --- | --- | --- | --- | --- |
| H | 50.95 | 48.42 ± 0.47 (−5.0%) | 48.50 ± 0.47 (−4.8%) | 51.07 ± 0.47 (+0.2%) | 47.07 ± 0.47 (−7.6%) | 48.90 ± 0.47 (−4.0%) |
| N | 17.81 | 17.52 ± 0.20 (−1.6%) | 17.22 ± 0.20 (−3.3%) | 17.60 ± 0.20 (−1.2%) | 16.70 ± 0.20 (−6.2%) | 16.72 ± 0.20 (−6.1%) |
| Ni | 4.84 | 4.86 ± 0.08 (+0.3%) | 4.95 ± 0.08 (+2.1%) | 4.88 ± 0.08 (+0.8%) | 4.79 ± 0.08 (−1.1%) | 4.69 ± 0.08 (−3.1%) |
| Br | 3.14 | 3.09 ± 0.02 (−1.4%) | 3.11 ± 0.02 (−0.9%) | 3.06 ± 0.02 (−2.6%) | 2.97 ± 0.02 (−5.3%) | 2.91 ± 0.02 (−7.3%) |

## Field gradients and hyperfine fields at the nuclei of NiH2BrN, polymorph S53

A nucleus with a spin above 1/2 isn't spherical, so its energy depends on its direction in the gradient of the electric field at its site. That gradient is a traceless tensor, zero at a cubic site, and comes mostly from the atom's own p and d electrons close to the nucleus. It is therefore a sensitive mark of how a site is bonded. Its principal values are ordered so that |Vxx| ≤ |Vyy| ≤ |Vzz|, and it is described by Vzz and the asymmetry η = |Vxx − Vyy|/|Vzz|. The sign of Vzz means little where η is near 1.

VASP finds the tensor from the all-electron density that the PAW method rebuilds inside each atom. The structures are held as they were relaxed in r²SCAN+rVV10, and the dispersion term, which hardly touches the density, is left out here. Each run is made in r²SCAN+U and again in LAK, a meta-GGA of another design, and the difference is the error bar. Each functional has its own zero of total energy, so the two energies can't be compared. The bar shows how far a value hangs on the functional, and leaves out the error of the structure, vibrations and spin–orbit coupling. Like atoms' values are averaged. A gradient under 0.005×10²¹ V/m² is within the numerical noise, and gets no η or coupling.

The coupling C_Q = eQVzz/h sets the levels of H = h C_Q [3Iz² − I(I + 1) + η(Ix² − Iy²)]/(4I(2I − 1)), whose transitions in no magnetic field are the lines of quadrupole resonance. Nuclear constants, which are inputs: ²H, spin 1, Q = 2.858 mb; ¹⁴N, spin 1, Q = 20.44 mb; ⁶¹Ni, spin 3/2, Q = 162 mb; ⁷⁹Br, spin 3/2, Q = 308.7 mb.

In a magnet, the spin density at and around a nucleus gives it a field. The contact part has a share from the valence electrons and one from the core, which their exchange polarises. VASP estimates the core's share afterwards, and in PBE whatever the valence's functional. The field at an ion with a large moment also hangs strongly on how exchange is treated, so it is far less sure than the change between two meta-GGAs says. The core here is only what the PAW file freezes, so a semicore s shell that the file treats as valence counts in the valence share. The two shares have opposite signs at an ion with a large moment. The dipolar part, from the spin density round the nucleus, is a traceless tensor, of which the principal value of largest size is given. The orbital part is left out.

Polymorph S53 has the space group I4/mmm and 20 atoms in its cell. Taken as metals: Ni.

Spins in S53 are collinear and opposed, the lowest order found in this cell; in NiH6Br2N2 are parallel (ferromagnetic), as relaxed, which need not be the lowest order; in Ni are parallel (ferromagnetic), as relaxed, which need not be the lowest order; in NiBr2 are parallel (ferromagnetic), as relaxed, which need not be the lowest order. The atoms of S53 stay where they were relaxed with parallel spins, and ± leaves out relaxing them again. U − J is 2.2 eV on Ni (set by HSE06's moment), in r²SCAN and LAK alike. The orbitals' filling isn't controlled, so a shell that can be filled in several ways need not be in the lowest, or in the same one in every run. There is no Hubbard U in Ni, since metals and phases without spin get none, so a comparison between a phase with it and one without mixes two methods, which ± leaves out.

For reference, NiH6Br2N2, Ni, NiBr2 and N2 are relaxed in the same way and put through the same calculation, but for the U. They made up the lowest mixture of competing phases at 0 K in the learned potential of the structure search. DFT may favour another mixture, so a sample that split could hold other phases, with other spectra.

### NiH2BrN, polymorph S53

Within 0.02 Å its space group is I4/mmm, and its cell of 20 atoms has these vectors in Å, which fix x, y and z: a₁ = (-4.0544, 4.0544, 3.7603); a₂ = (4.0544, -4.0544, 3.7603); a₃ = (4.0544, 4.0544, -3.7603). Each atom's number in VASP's tables for this cell (a supercell has its own), its site and its fractional coordinates are:

```
  1 H1    0.09950 0.09950 0.41163
  2 H1    0.31213 0.31213 0.41163
  3 H1    0.31213 0.90050 0.00000
  4 H1    0.68787 0.68787 0.58837
  5 H1    0.90050 0.31213 0.00000
  6 H1    0.90050 0.90050 0.58837
  7 H1    0.68787 0.09950 0.00000
  8 H1    0.09950 0.68787 0.00000
  9 N1    0.73922 0.26078 0.00000
 10 N1    0.26078 0.26078 0.52157
 11 N1    0.26078 0.73922 0.00000
 12 N1    0.73922 0.73922 0.47843
 13 Ni1   0.76380 0.50000 0.26380
 14 Ni1   0.23620 0.50000 0.73620
 15 Ni1   0.50000 0.76380 0.26380
 16 Ni1   0.50000 0.23620 0.73620
 17 Br1   0.25000 0.75000 0.50000
 18 Br2   0.73654 0.73654 0.00000
 19 Br1   0.75000 0.25000 0.50000
 20 Br2   0.26346 0.26346 0.00000
```

| Site | Atoms in the cell | Neighbours (within 1.2 times either atom's nearest, as they are or scaled by covalent radii, with no atom but hydrogen between; a cation among anions lists only those) |
| --- | --- | --- |
| H1 | 8 | 1 N at 1.02 Å; 1 Br at 2.64 Å; 2 Br at 3.11 Å |
| N1 | 4 | 2 H at 1.02 Å; 2 Ni at 1.95 Å |
| Ni1 | 4 | 2 N at 1.95 Å; 4 Br at 2.68–2.78 Å |
| Br1 | 2 | 4 Ni at 2.68 Å; 8 H at 3.11 Å |
| Br2 | 2 | 4 H at 2.64 Å; 4 Ni at 2.78 Å |

The main run is in r²SCAN+U, on a 4×4×4 mesh of k-points. Its settings, its last cycles and its gradients are:

```
ENCUT = 600
LASPH = True
EDIFF = 4e-06
ISMEAR = 0
SIGMA = 0.03
ISPIN = 2
LDAU = True
LDAUL = -1 -1 2 -1
LDAUU = 0.0 0.0 2.2 0.0
METAGGA = R2SCAN
LEFG = True

       N       E                     dE             d eps       ncg     rms          rms(c)
DAV:  17    -0.172807465853E+03    0.22164E-04   -0.11449E-04  7360   0.431E-01    0.116E-02
DAV:  18    -0.172807442915E+03    0.22938E-04   -0.13396E-05  4432   0.781E-02    0.658E-03
DAV:  19    -0.172807441416E+03    0.14984E-05   -0.49164E-06  3880   0.590E-02
   1 F= -.17280744E+03 E0= -.17280744E+03  d E =-.176551E-19  mag=    -0.0000

Electric field gradients (V/A^2)
---------------------------------------------------------------------
 ion       V_xx      V_yy      V_zz      V_xy      V_xz      V_yz
---------------------------------------------------------------------
   1      -8.523    -8.523    17.046    10.919    17.844    17.844
   2      -8.524    -8.524    17.049    10.918   -17.840   -17.840
   3      -8.524    -8.521    17.045   -10.911    17.844   -17.839
   4      -8.524    -8.524    17.049    10.918   -17.840   -17.840
   5      -8.521    -8.524    17.045   -10.911   -17.839    17.844
   6      -8.523    -8.523    17.046    10.919    17.844    17.844
   7      -8.524    -8.521    17.045   -10.911    17.844   -17.839
   8      -8.521    -8.524    17.045   -10.911   -17.839    17.844
   9     -21.831   -21.831    43.662   -24.561     0.004     0.004
  10     -21.830   -21.830    43.659    24.566     0.003     0.003
  11     -21.831   -21.831    43.662   -24.561     0.004     0.004
  12     -21.830   -21.830    43.659    24.566     0.003     0.003
  13    -236.701   113.534   123.167    -0.002    -0.001    -0.001
  14    -236.701   113.534   123.167    -0.002    -0.001    -0.001
  15     113.534  -236.701   123.167    -0.002    -0.001    -0.001
  16     113.534  -236.701   123.167    -0.002    -0.001    -0.001
  17     -48.106   -48.106    96.212     0.001    -0.000    -0.000
  18       6.324     6.324   -12.648    -0.003    -0.004    -0.004
  19     -48.106   -48.106    96.212     0.001    -0.000    -0.000
  20       6.324     6.324   -12.648    -0.003    -0.004    -0.004
```

For an error bar it is repeated in LAK+U, on a 4×4×4 mesh of k-points. Its settings, its last cycles and its gradients are:

```
ENCUT = 600
LASPH = True
EDIFF = 4e-06
ISMEAR = 0
SIGMA = 0.03
ISPIN = 2
LDAU = True
LDAUL = -1 -1 2 -1
LDAUU = 0.0 0.0 2.2 0.0
METAGGA = LAK
LEFG = True

       N       E                     dE             d eps       ncg     rms          rms(c)
DAV:  21     0.340645193212E+02   -0.76888E-05   -0.24648E-06  3600   0.614E-02    0.191E-03
DAV:  22     0.340645119703E+02   -0.73509E-05   -0.22878E-06  3600   0.581E-02    0.151E-03
DAV:  23     0.340645109763E+02   -0.99401E-06   -0.15667E-06  3552   0.508E-02
   1 F= 0.34064511E+02 E0= 0.34064511E+02  d E =-.112779E-92  mag=    -0.0000

Electric field gradients (V/A^2)
---------------------------------------------------------------------
 ion       V_xx      V_yy      V_zz      V_xy      V_xz      V_yz
---------------------------------------------------------------------
   1      -8.682    -8.682    17.364    11.173    18.147    18.147
   2      -8.683    -8.683    17.367    11.171   -18.143   -18.143
   3      -8.683    -8.680    17.363   -11.165    18.147   -18.143
   4      -8.683    -8.683    17.367    11.171   -18.143   -18.143
   5      -8.680    -8.683    17.363   -11.165   -18.143    18.147
   6      -8.682    -8.682    17.364    11.173    18.147    18.147
   7      -8.683    -8.680    17.363   -11.165    18.147   -18.143
   8      -8.680    -8.683    17.363   -11.165   -18.143    18.147
   9     -23.300   -23.300    46.601   -27.044     0.005     0.005
  10     -23.299   -23.299    46.598    27.051     0.004     0.004
  11     -23.300   -23.300    46.601   -27.044     0.005     0.005
  12     -23.299   -23.299    46.598    27.051     0.004     0.004
  13    -231.519   111.299   120.221    -0.002    -0.001    -0.001
  14    -231.519   111.299   120.221    -0.002    -0.001    -0.001
  15     111.299  -231.519   120.221    -0.002    -0.001    -0.001
  16     111.299  -231.519   120.221    -0.002    -0.001    -0.001
  17     -43.212   -43.212    86.424     0.001    -0.000    -0.000
  18       5.003     5.003   -10.005    -0.002    -0.004    -0.004
  19     -43.212   -43.212    86.424     0.001    -0.000    -0.000
  20       5.003     5.003   -10.005    -0.002    -0.004    -0.004
```

VASP's hyperfine couplings need a net moment, so for those the cell is run in r²SCAN with its spins parallel, as a strong field would leave them.

```
       N       E                     dE             d eps       ncg     rms          rms(c)
DAV:  17    -0.172792654511E+03    0.13972E-04   -0.15735E-04  8080   0.528E-01    0.121E-02
DAV:  18    -0.172792630070E+03    0.24441E-04   -0.17605E-05  4856   0.787E-02    0.638E-03
DAV:  19    -0.172792633442E+03   -0.33717E-05   -0.95356E-06  4336   0.598E-02
   1 F= -.17279263E+03 E0= -.17279263E+03  d E =-.140765E-72  mag=     8.0000
```

In r²SCAN, every nucleus was given a gyromagnetic ratio of 1 MHz/T, so a coupling in MHz, times half of the cell's moment of 8.000 μB, is a field in tesla.

```
Fermi contact (isotropic) hyperfine coupling parameter (MHz)
 -------------------------------------------------------------
  ion      A_pw      A_1PS     A_1AE     A_1c      A_tot
 -------------------------------------------------------------
   1      -0.018    -0.018    -0.030     0.000    -0.029
   2      -0.018    -0.018    -0.030     0.000    -0.029
   3      -0.018    -0.018    -0.030     0.000    -0.029
   4      -0.018    -0.018    -0.030     0.000    -0.029
   5      -0.018    -0.018    -0.030     0.000    -0.029
   6      -0.018    -0.018    -0.030     0.000    -0.029
   7      -0.018    -0.018    -0.030     0.000    -0.029
   8      -0.018    -0.018    -0.030     0.000    -0.029
   9       0.136     0.137     0.964    -0.109     0.964
  10       0.136     0.137     0.964    -0.109     0.964
  11       0.136     0.137     0.964    -0.109     0.964
  12       0.136     0.137     0.964    -0.109     0.964
  13       7.887     7.890    19.232   -12.510    19.229
  14       7.887     7.890    19.232   -12.510    19.229
  15       7.887     7.890    19.232   -12.510    19.229
  16       7.887     7.890    19.232   -12.510    19.229
  17      -0.078    -0.081     8.992    -0.032     8.995
  18      -0.077    -0.081     5.054    -0.047     5.057
  19      -0.078    -0.081     8.992    -0.032     8.995
  20      -0.077    -0.081     5.054    -0.047     5.057

Dipolar hyperfine coupling parameters (MHz)
 ---------------------------------------------------------------------
  ion      A_xx      A_yy      A_zz      A_xy      A_xz      A_yz
 ---------------------------------------------------------------------
   1       0.007     0.007    -0.013     0.006     0.040     0.040
   2       0.007     0.007    -0.013     0.006    -0.040    -0.040
   3       0.007     0.007    -0.013    -0.006     0.040    -0.040
   4       0.007     0.007    -0.013     0.006    -0.040    -0.040
   5       0.007     0.007    -0.013    -0.006    -0.040     0.040
   6       0.007     0.007    -0.013     0.006     0.040     0.040
   7       0.007     0.007    -0.013    -0.006     0.040    -0.040
   8       0.007     0.007    -0.013    -0.006    -0.040     0.040
   9       0.099     0.099    -0.198     0.128     0.000     0.000
  10       0.099     0.099    -0.198    -0.128     0.000     0.000
  11       0.099     0.099    -0.198     0.128     0.000     0.000
  12       0.099     0.099    -0.198    -0.128     0.000     0.000
  13      -0.126     0.220    -0.094     0.000     0.000     0.000
  14      -0.126     0.220    -0.094     0.000     0.000     0.000
  15       0.220    -0.126    -0.094     0.000     0.000     0.000
  16       0.220    -0.126    -0.094     0.000     0.000     0.000
  17      -0.263    -0.263     0.526    -0.000    -0.000    -0.000
  18      -0.134    -0.134     0.269    -0.000    -0.000    -0.000
  19      -0.263    -0.263     0.526    -0.000    -0.000    -0.000
  20      -0.134    -0.134     0.269    -0.000    -0.000    -0.000
```

VASP's hyperfine couplings need a net moment, so for those the cell is run in LAK with its spins parallel, as a strong field would leave them.

```
       N       E                     dE             d eps       ncg     rms          rms(c)
DAV:  20     0.340660329117E+02    0.42476E-05   -0.90431E-06  4248   0.602E-02    0.346E-03
DAV:  21     0.340660270940E+02   -0.58177E-05   -0.45591E-06  4120   0.442E-02    0.164E-03
DAV:  22     0.340660238198E+02   -0.32742E-05   -0.18675E-06  3688   0.411E-02
   1 F= 0.34066024E+02 E0= 0.34066024E+02  d E =-.133062E-14  mag=     8.0000
```

In LAK, every nucleus was given a gyromagnetic ratio of 1 MHz/T, so a coupling in MHz, times half of the cell's moment of 8.000 μB, is a field in tesla.

```
Fermi contact (isotropic) hyperfine coupling parameter (MHz)
 -------------------------------------------------------------
  ion      A_pw      A_1PS     A_1AE     A_1c      A_tot
 -------------------------------------------------------------
   1      -0.020    -0.021    -0.034     0.000    -0.033
   2      -0.020    -0.021    -0.034     0.000    -0.033
   3      -0.020    -0.021    -0.034     0.000    -0.033
   4      -0.020    -0.021    -0.034     0.000    -0.033
   5      -0.020    -0.021    -0.034     0.000    -0.033
   6      -0.020    -0.021    -0.034     0.000    -0.033
   7      -0.020    -0.021    -0.034     0.000    -0.033
   8      -0.020    -0.021    -0.034     0.000    -0.033
   9       0.126     0.127     0.917    -0.101     0.917
  10       0.126     0.127     0.917    -0.101     0.917
  11       0.126     0.127     0.917    -0.101     0.917
  12       0.126     0.127     0.917    -0.101     0.917
  13       8.110     8.109    17.455   -12.908    17.456
  14       8.110     8.109    17.455   -12.908    17.456
  15       8.110     8.109    17.455   -12.908    17.456
  16       8.110     8.109    17.455   -12.908    17.456
  17      -0.093    -0.084    10.028    -0.026    10.020
  18      -0.090    -0.083     6.058    -0.041     6.050
  19      -0.093    -0.084    10.028    -0.026    10.020
  20      -0.090    -0.083     6.058    -0.041     6.050

Dipolar hyperfine coupling parameters (MHz)
 ---------------------------------------------------------------------
  ion      A_xx      A_yy      A_zz      A_xy      A_xz      A_yz
 ---------------------------------------------------------------------
   1       0.007     0.007    -0.014     0.006     0.039     0.039
   2       0.007     0.007    -0.014     0.006    -0.039    -0.039
   3       0.007     0.007    -0.014    -0.006     0.039    -0.039
   4       0.007     0.007    -0.014     0.006    -0.039    -0.039
   5       0.007     0.007    -0.014    -0.006    -0.039     0.039
   6       0.007     0.007    -0.014     0.006     0.039     0.039
   7       0.007     0.007    -0.014    -0.006     0.039    -0.039
   8       0.007     0.007    -0.014    -0.006    -0.039     0.039
   9       0.094     0.094    -0.187     0.115     0.000     0.000
  10       0.094     0.094    -0.187    -0.115     0.000     0.000
  11       0.094     0.094    -0.187     0.115     0.000     0.000
  12       0.094     0.094    -0.187    -0.115     0.000     0.000
  13       0.107     0.098    -0.204     0.000     0.000     0.000
  14       0.107     0.098    -0.204     0.000     0.000     0.000
  15       0.098     0.107    -0.204     0.000     0.000     0.000
  16       0.098     0.107    -0.204     0.000     0.000     0.000
  17      -0.269    -0.269     0.539    -0.000    -0.000    -0.000
  18      -0.104    -0.104     0.208    -0.000    -0.000    -0.000
  19      -0.269    -0.269     0.539    -0.000    -0.000    -0.000
  20      -0.104    -0.104     0.208    -0.000    -0.000    -0.000
```

At Br1, atom 17 of the table, the tensor's principal values are -48.11, -48.11 and 96.21 V/Å². As 1 V/Å² is 10²⁰ V/m², Vzz = 9.621×10²¹ V/m², and η = |-4.811 − (-4.811)|/9.621 = 0.00. Its coupling is C_Q = eQVzz/h = 0.02418 × (308.7) × (9.621) = 71.816 MHz.

| Site | Atoms | Vzz (10²¹ V/m²) | η |
| --- | --- | --- | --- |
| H1 | 8 | +3.599 ± 0.065 | 0.08 ± <0.01 |
| N1 | 4 | -4.639 ± 0.395 | 0.88 ± 0.03 |
| Ni1 | 4 | -23.670 ± 0.518 | 0.04 ± <0.01 |
| Br1 | 2 | +9.621 ± 0.979 | 0.00 ± <0.01 |
| Br2 | 2 | -1.265 ± 0.264 | 0.00 ± <0.01 |

| Site | Nucleus | C_Q (MHz) | Lines with no applied or hyperfine field (MHz) |
| --- | --- | --- | --- |
| H1 | ²H | +0.249 ± 0.004 | 0.182, 0.192 |
| N1 | ¹⁴N | -2.29 ± 0.20 | 1.21, 2.23 |
| Ni1 | ⁶¹Ni | -92.7 ± 2.0 | 46.4 |
| Br1 | ⁷⁹Br | +71.8 ± 7.3 | 35.9 |
| Br2 | ⁷⁹Br | -9.44 ± 1.97 | 4.72 |

A contact field is the valence coupling A_tot and the core's A_1c together. The table's values are r²SCAN's, but for its last column. At Ni1 the field is (19.229 + (-12.510)) × 4.000 = 26.88 T. A negative field opposes the cell's net magnetic moment. Moments are those inside a sphere round each atom.

| Site | Moment (μB) | Valence part (T) | Core part (T) | Contact field (T) | Largest dipolar part (T) | Contact field in LAK (T) |
| --- | --- | --- | --- | --- | --- | --- |
| H1 | -0.001 | -0.12 | +0.00 | -0.12 ± 0.02 | -0.23 | -0.13 |
| N1 | +0.021 | +3.86 | -0.44 | +3.42 ± 0.16 | +0.91 | +3.26 |
| Ni1 | +1.605 | +76.92 | -50.04 | +26.88 ± 8.68 | +0.88 | +18.19 |
| Br1 | +0.170 | +35.98 | -0.13 | +35.85 ± 4.12 | +2.10 | +39.98 |
| Br2 | +0.152 | +20.23 | -0.19 | +20.04 ± 4.00 | +1.08 | +24.04 |

### NiH6Br2N2, a competing phase

Within 0.02 Å its space group is C2/m, and its cell of 11 atoms has these vectors in Å, which fix x, y and z: a₁ = (-0.0816, 0.0000, 3.8209); a₂ = (4.1260, -4.0637, -0.0021); a₃ = (4.1260, 4.0637, -0.0021). Each atom's number in VASP's tables for this cell (a supercell has its own), its site and its fractional coordinates are:

```
  1 H1    0.62985 0.69294 0.89393
  2 H1    0.37015 0.10607 0.30706
  3 H2    0.26105 0.79180 0.79180
  4 H1    0.37015 0.30706 0.10607
  5 H2    0.73895 0.20820 0.20820
  6 H1    0.62985 0.89393 0.69294
  7 N1    0.49470 0.25484 0.25484
  8 N1    0.50530 0.74516 0.74516
  9 Ni1   0.50000 0.50000 0.50000
 10 Br1   0.00000 0.72167 0.27833
 11 Br1   0.00000 0.27833 0.72167
```

| Site | Atoms in the cell | Neighbours (within 1.2 times either atom's nearest, as they are or scaled by covalent radii, with no atom but hydrogen between; a cation among anions lists only those) |
| --- | --- | --- |
| H1 | 4 | 1 N at 1.02 Å; 1 Br at 2.62 Å; 1 Br at 3.00 Å |
| H2 | 2 | 1 N at 1.02 Å; 2 Br at 3.02 Å |
| N1 | 2 | 3 H at 1.02 Å; 1 Ni at 2.02 Å |
| Ni1 | 1 | 2 N at 2.02 Å; 4 Br at 2.63 Å |
| Br1 | 2 | 2 H at 2.62 Å; 2 Ni at 2.63 Å; 4 H at 3.00–3.02 Å |

The main run is in r²SCAN+U, on a 6×4×4 mesh of k-points. Its settings, its last cycles and its gradients are:

```
ENCUT = 600
LASPH = True
EDIFF = 2.2e-06
ISMEAR = 0
SIGMA = 0.03
ISPIN = 2
LDAU = True
LDAUL = -1 -1 2 -1
LDAUU = 0.0 0.0 2.2 0.0
METAGGA = R2SCAN
LEFG = True
LHYPERFINE = True
NGYROMAG = 1 1 1 1

       N       E                     dE             d eps       ncg     rms          rms(c)
DAV:  16    -0.836494411895E+02   -0.15530E-04   -0.66721E-05  8232   0.163E-01    0.123E-02
DAV:  17    -0.836494444213E+02   -0.32319E-05   -0.22447E-05  7576   0.148E-01    0.841E-03
DAV:  18    -0.836494427832E+02    0.16381E-05   -0.36495E-06  4912   0.112E-01
   1 F= -.83649443E+02 E0= -.83649443E+02  d E =-.557091E-11  mag=     2.0000

Electric field gradients (V/A^2)
---------------------------------------------------------------------
 ion       V_xx      V_yy      V_zz      V_xy      V_xz      V_yz
---------------------------------------------------------------------
   1     -11.386    16.166    -4.780    14.944     8.638    18.124
   2     -11.386    16.166    -4.780   -14.944     8.638   -18.124
   3     -11.089   -16.567    27.656    -0.000   -18.874     0.000
   4     -11.386    16.166    -4.780    14.944     8.638    18.124
   5     -11.089   -16.567    27.656     0.000   -18.874    -0.000
   6     -11.386    16.166    -4.780   -14.944     8.638   -18.124
   7     -52.363    24.665    27.698     0.000    -2.417    -0.000
   8     -52.363    24.665    27.698    -0.000    -2.417    -0.000
   9    -134.390    68.322    66.069     0.000    -2.312    -0.000
  10    -136.146    48.523    87.624     0.000     8.395    -0.000
  11    -136.146    48.523    87.624     0.000     8.395    -0.000
```

For an error bar it is repeated in LAK+U, on a 6×4×4 mesh of k-points. Its settings, its last cycles and its gradients are:

```
ENCUT = 600
LASPH = True
EDIFF = 2.2e-06
ISMEAR = 0
SIGMA = 0.03
ISPIN = 2
LDAU = True
LDAUL = -1 -1 2 -1
LDAUU = 0.0 0.0 2.2 0.0
METAGGA = LAK
LEFG = True
LHYPERFINE = True
NGYROMAG = 1 1 1 1

       N       E                     dE             d eps       ncg     rms          rms(c)
DAV:  21    -0.631243597366E+00   -0.22133E-05   -0.32508E-06  3280   0.674E-02    0.482E-03
DAV:  22    -0.631253159487E+00   -0.95621E-05   -0.13888E-05  4136   0.122E-01    0.289E-03
DAV:  23    -0.631255167715E+00   -0.20082E-05   -0.10175E-05  3640   0.904E-02
   1 F= -.63125517E+00 E0= -.63125517E+00  d E =-.421870E-45  mag=     2.0000

Electric field gradients (V/A^2)
---------------------------------------------------------------------
 ion       V_xx      V_yy      V_zz      V_xy      V_xz      V_yz
---------------------------------------------------------------------
   1     -11.595    16.420    -4.825    15.196     8.785    18.381
   2     -11.595    16.420    -4.825   -15.196     8.785   -18.381
   3     -11.268   -16.762    28.030    -0.000   -19.094     0.000
   4     -11.595    16.420    -4.825    15.196     8.785    18.381
   5     -11.268   -16.762    28.030     0.000   -19.094    -0.000
   6     -11.595    16.420    -4.825   -15.196     8.785   -18.381
   7     -54.340    25.665    28.675     0.000    -2.549     0.000
   8     -54.340    25.665    28.675    -0.000    -2.549    -0.000
   9    -130.530    66.605    63.925     0.000    -2.324    -0.000
  10    -122.807    43.591    79.216    -0.000     7.782     0.000
  11    -122.807    43.591    79.216     0.000     7.782    -0.000
```

In r²SCAN, every nucleus was given a gyromagnetic ratio of 1 MHz/T, so a coupling in MHz, times half of the cell's moment of 2.000 μB, is a field in tesla.

```
Fermi contact (isotropic) hyperfine coupling parameter (MHz)
 -------------------------------------------------------------
  ion      A_pw      A_1PS     A_1AE     A_1c      A_tot
 -------------------------------------------------------------
   1      -0.031    -0.032    -0.052     0.000    -0.052
   2      -0.031    -0.032    -0.052     0.000    -0.052
   3      -0.030    -0.031    -0.051     0.000    -0.050
   4      -0.031    -0.032    -0.052     0.000    -0.052
   5      -0.030    -0.031    -0.051     0.000    -0.050
   6      -0.031    -0.032    -0.052     0.000    -0.052
   7       0.384     0.385     3.842    -0.249     3.841
   8       0.384     0.385     3.842    -0.249     3.841
   9      32.117    32.129    45.176   -51.363    45.164
  10      -0.176    -0.185    13.524    -0.098    13.533
  11      -0.176    -0.185    13.524    -0.098    13.533

Dipolar hyperfine coupling parameters (MHz)
 ---------------------------------------------------------------------
  ion      A_xx      A_yy      A_zz      A_xy      A_xz      A_yz
 ---------------------------------------------------------------------
   1       0.129    -0.028    -0.101     0.130     0.042     0.034
   2       0.129    -0.028    -0.101    -0.130     0.042    -0.034
   3       0.135    -0.105    -0.030     0.000    -0.068     0.000
   4       0.129    -0.028    -0.101     0.130     0.042     0.034
   5       0.135    -0.105    -0.030     0.000    -0.068     0.000
   6       0.129    -0.028    -0.101    -0.130     0.042    -0.034
   7       0.892    -0.447    -0.445    -0.000     0.026     0.000
   8       0.892    -0.447    -0.445    -0.000     0.026     0.000
   9       0.765    -0.659    -0.106     0.000    -0.136     0.000
  10      -5.242     1.673     3.569    -0.000    -0.360     0.000
  11      -5.242     1.673     3.569    -0.000    -0.360     0.000
```

In LAK, every nucleus was given a gyromagnetic ratio of 1 MHz/T, so a coupling in MHz, times half of the cell's moment of 2.000 μB, is a field in tesla.

```
Fermi contact (isotropic) hyperfine coupling parameter (MHz)
 -------------------------------------------------------------
  ion      A_pw      A_1PS     A_1AE     A_1c      A_tot
 -------------------------------------------------------------
   1      -0.035    -0.035    -0.058     0.000    -0.057
   2      -0.035    -0.035    -0.058     0.000    -0.057
   3      -0.033    -0.034    -0.056     0.000    -0.055
   4      -0.035    -0.035    -0.058     0.000    -0.057
   5      -0.033    -0.034    -0.056     0.000    -0.055
   6      -0.035    -0.035    -0.058     0.000    -0.057
   7       0.367     0.369     3.740    -0.238     3.738
   8       0.367     0.369     3.740    -0.238     3.738
   9      33.042    33.038    39.336   -52.996    39.340
  10      -0.201    -0.185    15.743    -0.080    15.727
  11      -0.201    -0.185    15.743    -0.080    15.727

Dipolar hyperfine coupling parameters (MHz)
 ---------------------------------------------------------------------
  ion      A_xx      A_yy      A_zz      A_xy      A_xz      A_yz
 ---------------------------------------------------------------------
   1       0.130    -0.029    -0.101     0.130     0.042     0.033
   2       0.130    -0.029    -0.101    -0.130     0.042    -0.033
   3       0.136    -0.104    -0.033     0.000    -0.068     0.000
   4       0.130    -0.029    -0.101     0.130     0.042     0.033
   5       0.136    -0.104    -0.033     0.000    -0.068     0.000
   6       0.130    -0.029    -0.101    -0.130     0.042    -0.033
   7       0.850    -0.425    -0.425    -0.000     0.025     0.000
   8       0.850    -0.425    -0.425    -0.000     0.025     0.000
   9       1.207    -0.839    -0.368     0.000    -0.123     0.000
  10      -5.045     1.535     3.510    -0.000    -0.336     0.000
  11      -5.045     1.535     3.510    -0.000    -0.336     0.000
```

At Br1, atom 10 of the table, the tensor's principal values are 48.52, 87.94 and -136.46 V/Å². As 1 V/Å² is 10²⁰ V/m², Vzz = -13.646×10²¹ V/m², and η = |4.852 − (8.794)|/13.646 = 0.29. Its coupling is C_Q = eQVzz/h = 0.02418 × (308.7) × (-13.646) = -101.859 MHz.

| Site | Atoms | Vzz (10²¹ V/m²) | η |
| --- | --- | --- | --- |
| H1 | 4 | +3.329 ± 0.052 | 0.08 ± <0.01 |
| H2 | 2 | +3.533 ± 0.045 | 0.06 ± <0.01 |
| N1 | 2 | -5.244 ± 0.198 | 0.06 ± <0.01 |
| Ni1 | 1 | -13.442 ± 0.386 | 0.02 ± <0.01 |
| Br1 | 2 | -13.646 ± 1.335 | 0.29 ± <0.01 |

| Site | Nucleus | C_Q (MHz) | Lines with no applied or hyperfine field (MHz) |
| --- | --- | --- | --- |
| H1 | ²H | +0.230 ± 0.004 | 0.168, 0.177 |
| H2 | ²H | +0.244 ± 0.003 | 0.179, 0.187 |
| N1 | ¹⁴N | -2.59 ± 0.10 | 1.91, 1.98 |
| Ni1 | ⁶¹Ni | -52.7 ± 1.5 | 26.3 |
| Br1 | ⁷⁹Br | -101.9 ± 10.0 | 51.6 |

A contact field is the valence coupling A_tot and the core's A_1c together. The table's values are r²SCAN's, but for its last column. At Ni1 the field is (45.164 + (-51.363)) × 1.000 = -6.20 T. A negative field opposes the cell's net magnetic moment. Moments are those inside a sphere round each atom.

| Site | Moment (μB) | Valence part (T) | Core part (T) | Contact field (T) | Largest dipolar part (T) | Contact field in LAK (T) |
| --- | --- | --- | --- | --- | --- | --- |
| H1 | +0.000 | -0.05 | +0.00 | -0.05 ± 0.01 | +0.21 | -0.06 |
| H2 | +0.000 | -0.05 | +0.00 | -0.05 ± 0.01 | +0.16 | -0.06 |
| N1 | +0.015 | +3.84 | -0.25 | +3.59 ± 0.09 | +0.89 | +3.50 |
| Ni1 | +1.630 | +45.16 | -51.36 | -6.20 ± 7.46 | +0.79 | -13.66 |
| Br1 | +0.088 | +13.53 | -0.10 | +13.43 ± 2.21 | -5.26 | +15.65 |

### Ni, a competing phase

Within 0.02 Å its space group is Fm-3m, and its cell of 1 atom has these vectors in Å, which fix x, y and z: a₁ = (0.0000, 1.7333, 1.7333); a₂ = (1.7333, 0.0000, 1.7333); a₃ = (1.7333, 1.7333, 0.0000). Each atom's number in VASP's tables for this cell (a supercell has its own), its site and its fractional coordinates are:

```
  1 Ni1   0.50000 0.50000 0.50000
```

| Site | Atoms in the cell | Neighbours (within 1.2 times either atom's nearest, as they are or scaled by covalent radii, with no atom but hydrogen between; a cation among anions lists only those) |
| --- | --- | --- |
| Ni1 | 1 | 12 Ni at 2.45 Å |

The main run is in r²SCAN, on a 20×20×20 mesh of k-points. Its settings, its last cycles and its gradients are:

```
ENCUT = 600
LASPH = True
EDIFF = 2e-07
ISMEAR = 0
SIGMA = 0.1
ISPIN = 2
METAGGA = R2SCAN
LEFG = True
LHYPERFINE = True
NGYROMAG = 1

       N       E                     dE             d eps       ncg     rms          rms(c)
DAV:  19    -0.128904778797E+02   -0.70161E-06   -0.25949E-08 12190   0.103E-02    0.274E-04
DAV:  20    -0.128904782426E+02   -0.36292E-06   -0.15742E-08 12162   0.343E-03    0.143E-04
DAV:  21    -0.128904784341E+02   -0.19149E-06   -0.15049E-08 11934   0.411E-03
   1 F= -.12890478E+02 E0= -.12887317E+02  d E =-.632236E-02  mag=     0.7503

Electric field gradients (V/A^2)
---------------------------------------------------------------------
 ion       V_xx      V_yy      V_zz      V_xy      V_xz      V_yz
---------------------------------------------------------------------
   1       0.000     0.000    -0.000    -0.004    -0.004    -0.004
```

For an error bar it is repeated in LAK, on a 20×20×20 mesh of k-points. Its settings, its last cycles and its gradients are:

```
ENCUT = 600
LASPH = True
EDIFF = 2e-07
ISMEAR = 0
SIGMA = 0.1
ISPIN = 2
METAGGA = LAK
LEFG = True
LHYPERFINE = True
NGYROMAG = 1

       N       E                     dE             d eps       ncg     rms          rms(c)
DAV:  19     0.790267588716E+01   -0.15558E-05   -0.12620E-07 21698   0.303E-02    0.502E-04
DAV:  20     0.790267651776E+01    0.63059E-06   -0.28010E-08 12126   0.590E-03    0.262E-04
DAV:  21     0.790267666434E+01    0.14659E-06   -0.21703E-08 12050   0.463E-03
   1 F= 0.79026767E+01 E0= 0.79052487E+01  d E =-.514398E-02  mag=     0.8020

Electric field gradients (V/A^2)
---------------------------------------------------------------------
 ion       V_xx      V_yy      V_zz      V_xy      V_xz      V_yz
---------------------------------------------------------------------
   1       0.000     0.000    -0.000    -0.004    -0.004    -0.004
```

In r²SCAN, every nucleus was given a gyromagnetic ratio of 1 MHz/T, so a coupling in MHz, times half of the cell's moment of 0.750 μB, is a field in tesla.

```
Fermi contact (isotropic) hyperfine coupling parameter (MHz)
 -------------------------------------------------------------
  ion      A_pw      A_1PS     A_1AE     A_1c      A_tot
 -------------------------------------------------------------
   1      45.503    45.468    35.430   -73.329    35.465

Dipolar hyperfine coupling parameters (MHz)
 ---------------------------------------------------------------------
  ion      A_xx      A_yy      A_zz      A_xy      A_xz      A_yz
 ---------------------------------------------------------------------
   1       0.000     0.000    -0.000     0.000     0.000     0.000
```

In LAK, every nucleus was given a gyromagnetic ratio of 1 MHz/T, so a coupling in MHz, times half of the cell's moment of 0.802 μB, is a field in tesla.

```
Fermi contact (isotropic) hyperfine coupling parameter (MHz)
 -------------------------------------------------------------
  ion      A_pw      A_1PS     A_1AE     A_1c      A_tot
 -------------------------------------------------------------
   1      50.469    50.361    41.847   -80.897    41.955

Dipolar hyperfine coupling parameters (MHz)
 ---------------------------------------------------------------------
  ion      A_xx      A_yy      A_zz      A_xy      A_xz      A_yz
 ---------------------------------------------------------------------
   1       0.000     0.000    -0.000     0.000     0.000     0.000
```

Every gradient is under 0.005×10²¹ V/m², which is the numerical noise.

| Site | Atoms | Vzz (10²¹ V/m²) | η |
| --- | --- | --- | --- |
| Ni1 | 1 | -0.001 ± <0.001 | none |

A contact field is the valence coupling A_tot and the core's A_1c together. The table's values are r²SCAN's, but for its last column. At Ni1 the field is (35.465 + (-73.329)) × 0.375 = -14.21 T. A negative field opposes the cell's net magnetic moment. Moments are those inside a sphere round each atom.

| Site | Moment (μB) | Valence part (T) | Core part (T) | Contact field (T) | Largest dipolar part (T) | Contact field in LAK (T) |
| --- | --- | --- | --- | --- | --- | --- |
| Ni1 | +0.817 | +13.31 | -27.51 | -14.21 ± 1.41 | +0.00 | -15.62 |

### NiBr2, a competing phase

Within 0.02 Å its space group is P-3m1, and its cell of 3 atoms has these vectors in Å, which fix x, y and z: a₁ = (3.6453, 0.0000, 0.0000); a₂ = (-1.8227, 3.1570, 0.0000); a₃ = (0.0000, 0.0000, 6.1015). Each atom's number in VASP's tables for this cell (a supercell has its own), its site and its fractional coordinates are:

```
  1 Ni1   0.00000 0.00000 0.00000
  2 Br1   0.33333 0.66667 0.23234
  3 Br1   0.66667 0.33333 0.76766
```

| Site | Atoms in the cell | Neighbours (within 1.2 times either atom's nearest, as they are or scaled by covalent radii, with no atom but hydrogen between; a cation among anions lists only those) |
| --- | --- | --- |
| Ni1 | 1 | 6 Br at 2.54 Å |
| Br1 | 2 | 3 Ni at 2.54 Å |

The main run is in r²SCAN+U, on a 7×7×4 mesh of k-points. Its settings, its last cycles and its gradients are:

```
ENCUT = 600
LASPH = True
EDIFF = 6e-07
ISMEAR = 0
SIGMA = 0.03
ISPIN = 2
LDAU = True
LDAUL = 2 -1
LDAUU = 2.2 0.0
METAGGA = R2SCAN
LEFG = True
LHYPERFINE = True
NGYROMAG = 1 1

       N       E                     dE             d eps       ncg     rms          rms(c)
DAV:  19    -0.406269490261E+02   -0.76623E-06   -0.16002E-07  2656   0.988E-03    0.803E-04
DAV:  20    -0.406269497575E+02   -0.73132E-06   -0.71563E-08  2752   0.852E-03    0.333E-04
DAV:  21    -0.406269495447E+02    0.21274E-06   -0.31721E-08  2384   0.315E-03
   1 F= -.40626950E+02 E0= -.40626950E+02  d E =-.239782E-13  mag=     2.0000

Electric field gradients (V/A^2)
---------------------------------------------------------------------
 ion       V_xx      V_yy      V_zz      V_xy      V_xz      V_yz
---------------------------------------------------------------------
   1      -1.536    -1.536     3.072    -0.000     0.000     0.000
   2      28.192    28.192   -56.383    -0.000     0.000     0.000
   3      28.192    28.192   -56.383    -0.000     0.000     0.000
```

For an error bar it is repeated in LAK+U, on a 7×7×4 mesh of k-points. Its settings, its last cycles and its gradients are:

```
ENCUT = 600
LASPH = True
EDIFF = 6e-07
ISMEAR = 0
SIGMA = 0.03
ISPIN = 2
LDAU = True
LDAUL = 2 -1
LDAUU = 2.2 0.0
METAGGA = LAK
LEFG = True
LHYPERFINE = True
NGYROMAG = 1 1

       N       E                     dE             d eps       ncg     rms          rms(c)
DAV:  21     0.412552020921E+02   -0.97597E-06   -0.57177E-08  2592   0.464E-03    0.306E-04
DAV:  22     0.412552014907E+02   -0.60140E-06   -0.33205E-08  2448   0.381E-03    0.123E-04
DAV:  23     0.412552017097E+02    0.21896E-06   -0.15223E-08  2368   0.210E-03
   1 F= 0.41255202E+02 E0= 0.41255202E+02  d E =-.454968E-13  mag=     2.0000

Electric field gradients (V/A^2)
---------------------------------------------------------------------
 ion       V_xx      V_yy      V_zz      V_xy      V_xz      V_yz
---------------------------------------------------------------------
   1      -1.075    -1.075     2.150    -0.001     0.000     0.000
   2      26.575    26.575   -53.149     0.000     0.000     0.000
   3      26.575    26.575   -53.149     0.000     0.000     0.000
```

In r²SCAN, every nucleus was given a gyromagnetic ratio of 1 MHz/T, so a coupling in MHz, times half of the cell's moment of 2.000 μB, is a field in tesla.

```
Fermi contact (isotropic) hyperfine coupling parameter (MHz)
 -------------------------------------------------------------
  ion      A_pw      A_1PS     A_1AE     A_1c      A_tot
 -------------------------------------------------------------
   1      31.463    31.473    32.073   -50.414    32.063
   2      -0.303    -0.317    17.710    -0.198    17.724
   3      -0.303    -0.317    17.710    -0.198    17.724

Dipolar hyperfine coupling parameters (MHz)
 ---------------------------------------------------------------------
  ion      A_xx      A_yy      A_zz      A_xy      A_xz      A_yz
 ---------------------------------------------------------------------
   1       0.062     0.062    -0.123    -0.000     0.000     0.000
   2       0.606     0.606    -1.211    -0.000    -0.000     0.000
   3       0.606     0.606    -1.211    -0.000    -0.000     0.000
```

In LAK, every nucleus was given a gyromagnetic ratio of 1 MHz/T, so a coupling in MHz, times half of the cell's moment of 2.000 μB, is a field in tesla.

```
Fermi contact (isotropic) hyperfine coupling parameter (MHz)
 -------------------------------------------------------------
  ion      A_pw      A_1PS     A_1AE     A_1c      A_tot
 -------------------------------------------------------------
   1      32.517    32.509    26.428   -52.249    26.436
   2      -0.332    -0.308    21.292    -0.162    21.268
   3      -0.332    -0.308    21.292    -0.162    21.268

Dipolar hyperfine coupling parameters (MHz)
 ---------------------------------------------------------------------
  ion      A_xx      A_yy      A_zz      A_xy      A_xz      A_yz
 ---------------------------------------------------------------------
   1       0.068     0.068    -0.136     0.000     0.000     0.000
   2       0.682     0.682    -1.364    -0.000    -0.000    -0.000
   3       0.682     0.682    -1.364    -0.000    -0.000    -0.000
```

At Br1, atom 2 of the table, the tensor's principal values are 28.19, 28.19 and -56.38 V/Å². As 1 V/Å² is 10²⁰ V/m², Vzz = -5.638×10²¹ V/m², and η = |2.819 − (2.819)|/5.638 = 0.00. Its coupling is C_Q = eQVzz/h = 0.02418 × (308.7) × (-5.638) = -42.086 MHz.

| Site | Atoms | Vzz (10²¹ V/m²) | η |
| --- | --- | --- | --- |
| Ni1 | 1 | +0.307 ± 0.092 | 0.00 ± <0.01 |
| Br1 | 2 | -5.638 ± 0.323 | 0.00 ± <0.01 |

| Site | Nucleus | C_Q (MHz) | Lines with no applied or hyperfine field (MHz) |
| --- | --- | --- | --- |
| Ni1 | ⁶¹Ni | +1.20 ± 0.36 | 0.60 |
| Br1 | ⁷⁹Br | -42.1 ± 2.4 | 21.0 |

A contact field is the valence coupling A_tot and the core's A_1c together. The table's values are r²SCAN's, but for its last column. At Ni1 the field is (32.063 + (-50.414)) × 1.000 = -18.35 T. A negative field opposes the cell's net magnetic moment. Moments are those inside a sphere round each atom.

| Site | Moment (μB) | Valence part (T) | Core part (T) | Contact field (T) | Largest dipolar part (T) | Contact field in LAK (T) |
| --- | --- | --- | --- | --- | --- | --- |
| Ni1 | +1.638 | +32.06 | -50.41 | -18.35 ± 7.46 | -0.12 | -25.81 |
| Br1 | +0.138 | +17.72 | -0.20 | +17.53 ± 3.58 | -1.21 | +21.11 |

### N2, a competing phase

Within 0.02 Å its space group is Pa-3, and its cell of 8 atoms has these vectors in Å, which fix x, y and z: a₁ = (5.4890, 0.0000, 0.0000); a₂ = (0.0000, 5.4890, 0.0000); a₃ = (0.0000, 0.0000, 5.4890). Each atom's number in VASP's tables for this cell (a supercell has its own), its site and its fractional coordinates are:

```
  1 N1    0.05768 0.05768 0.05768
  2 N1    0.44232 0.94232 0.55768
  3 N1    0.55768 0.44232 0.94232
  4 N1    0.94232 0.55768 0.44232
  5 N1    0.94232 0.94232 0.94232
  6 N1    0.55768 0.05768 0.44232
  7 N1    0.44232 0.55768 0.05768
  8 N1    0.05768 0.44232 0.55768
```

| Site | Atoms in the cell | Neighbours (within 1.2 times either atom's nearest, as they are or scaled by covalent radii, with no atom but hydrogen between; a cation among anions lists only those) |
| --- | --- | --- |
| N1 | 8 | 1 N at 1.10 Å |

The main run is in r²SCAN, on a 4×4×4 mesh of k-points. Its settings, its last cycles and its gradients are:

```
ENCUT = 600
LASPH = True
EDIFF = 1.6e-06
ISMEAR = 0
SIGMA = 0.03
METAGGA = R2SCAN
LEFG = True

       N       E                     dE             d eps       ncg     rms          rms(c)
DAV:   5    -0.736847830776E+02   -0.20827E-04   -0.30997E-05   868   0.462E-02    0.590E-03
DAV:   6    -0.736847884894E+02   -0.54118E-05   -0.50030E-06   704   0.238E-02    0.277E-03
DAV:   7    -0.736847887346E+02   -0.24515E-06   -0.25273E-07   364   0.820E-03
   1 F= -.73684789E+02 E0= -.73684789E+02  d E =-.114231E-10

Electric field gradients (V/A^2)
---------------------------------------------------------------------
 ion       V_xx      V_yy      V_zz      V_xy      V_xz      V_yz
---------------------------------------------------------------------
   1       0.000    -0.000    -0.000   -56.911   -56.911   -56.911
   2      -0.000    -0.000     0.000   -56.911    56.911    56.911
   3      -0.000    -0.000     0.000    56.911    56.911   -56.911
   4      -0.000    -0.000    -0.000    56.911   -56.911    56.911
   5      -0.000    -0.000     0.000   -56.911   -56.911   -56.911
   6      -0.000    -0.000     0.000   -56.911    56.911    56.911
   7      -0.000    -0.000    -0.000    56.911    56.911   -56.911
   8      -0.000    -0.000    -0.000    56.911   -56.911    56.911
```

For an error bar it is repeated in LAK, on a 4×4×4 mesh of k-points. Its settings, its last cycles and its gradients are:

```
ENCUT = 600
LASPH = True
EDIFF = 1.6e-06
ISMEAR = 0
SIGMA = 0.03
METAGGA = LAK
LEFG = True

       N       E                     dE             d eps       ncg     rms          rms(c)
DAV:   5    -0.672354252253E+02   -0.77895E-04   -0.65135E-04   768   0.250E-01    0.106E-02
DAV:   6    -0.672354233564E+02    0.18689E-05   -0.22391E-05   896   0.489E-02    0.654E-03
DAV:   7    -0.672354234125E+02   -0.56070E-07   -0.36332E-06   632   0.187E-02
   1 F= -.67235423E+02 E0= -.67235423E+02  d E =-.366270E-11

Electric field gradients (V/A^2)
---------------------------------------------------------------------
 ion       V_xx      V_yy      V_zz      V_xy      V_xz      V_yz
---------------------------------------------------------------------
   1       0.000    -0.000    -0.000   -55.367   -55.367   -55.367
   2      -0.000    -0.000     0.000   -55.367    55.367    55.367
   3      -0.000    -0.000     0.000    55.367    55.367   -55.367
   4      -0.000    -0.000    -0.000    55.367   -55.367    55.367
   5      -0.000    -0.000     0.000   -55.367   -55.367   -55.367
   6      -0.000    -0.000     0.000   -55.367    55.367    55.367
   7      -0.000    -0.000     0.000    55.367    55.367   -55.367
   8      -0.000    -0.000    -0.000    55.367   -55.367    55.367
```

At N1, atom 1 of the table, the tensor's principal values are 56.91, 56.91 and -113.82 V/Å². As 1 V/Å² is 10²⁰ V/m², Vzz = -11.382×10²¹ V/m², and η = |5.691 − (5.691)|/11.382 = 0.00. Its coupling is C_Q = eQVzz/h = 0.02418 × (20.44) × (-11.382) = -5.626 MHz.

| Site | Atoms | Vzz (10²¹ V/m²) | η |
| --- | --- | --- | --- |
| N1 | 8 | -11.382 ± 0.309 | 0.00 ± <0.01 |

| Site | Nucleus | C_Q (MHz) | Lines with no applied or hyperfine field (MHz) |
| --- | --- | --- | --- |
| N1 | ¹⁴N | -5.63 ± 0.15 | 4.22, 4.22 |

### Mössbauer parameters from our DFT code

A Mössbauer spectrum senses three things at a nucleus. The electrons' density there moves the centre of the lines, which is the isomer shift. An electric field gradient splits them through the nucleus's quadrupole moment, and a magnetic field splits them through its magnetic moment.

The VASP runs don't give the electrons' total density at a nucleus, so a second plane-wave program, our DFT code, was given the same cell and atomic positions for S53, NiH6Br2N2, Ni and NiBr2. It was set to use r²SCAN and HSE06, a cutoff of 500 eV, Gaussian smearing and no spin–orbit coupling, with the atoms held still. Its PAW datasets are its own defaults, not VASP's. It was given no Hubbard U, since a value found for VASP doesn't carry over to it, so for S53, NiH6Br2N2 and NiBr2 the two programs also differ in that. Spins in S53, NiH6Br2N2, Ni and NiBr2 were collinear and started from the same moments as in VASP's runs for the field gradients.

Our DFT code returns values at every nucleus. Those at Ni, which this study treats as a Mössbauer element, are listed below, rounded and with the atoms numbered as in VASP's tables. The column 'density' is the electrons' density at the nucleus in e/Å³. The column 'spin' is the density of spin-up minus spin-down electrons there, inner shells included, in the same unit, and 'moment' is the atom's spin moment in μB. The last six columns are the Cartesian components of the electric field gradient in 10²¹ V/m².

```
S53, r²SCAN, 3×3×3 k-points, smearing of 0.03 eV
warnings on these values: stability_check_not_made
atom site       density      spin  moment       xx       yy       zz       xy       xz       yz
  13 Ni1     130272.924    4.6676   1.488  -23.377   11.341   12.037    0.000    0.000    0.000
  14 Ni1     130272.924    4.6676   1.488  -23.377   11.341   12.037    0.000    0.000    0.000
  15 Ni1     130272.924   -4.6676  -1.488   11.341  -23.377   12.037    0.000    0.000    0.000
  16 Ni1     130272.924   -4.6676  -1.488   11.341  -23.377   12.037    0.000    0.000    0.000

S53, HSE06, 3×3×3 k-points, smearing of 0.03 eV
warnings on these values: stability_check_not_made
atom site       density      spin  moment       xx       yy       zz       xy       xz       yz
  13 Ni1     130252.635    2.7606   1.592  -23.748   11.472   12.277    0.000    0.000    0.000
  14 Ni1     130252.635    2.7606   1.592  -23.748   11.472   12.277    0.000    0.000    0.000
  15 Ni1     130252.635   -2.7606  -1.592   11.472  -23.748   12.277    0.000    0.000    0.000
  16 Ni1     130252.635   -2.7606  -1.592   11.472  -23.748   12.277    0.000    0.000    0.000
```

```
NiH6Br2N2, r²SCAN, 5×3×3 k-points, smearing of 0.03 eV
warnings on these values: stability_check_not_made
atom site       density      spin  moment       xx       yy       zz       xy       xz       yz
   9 Ni1     130266.923    0.0584   1.547  -13.323    6.775    6.547    0.000   -0.249    0.000

NiH6Br2N2, HSE06, 5×3×3 k-points, smearing of 0.03 eV
warnings on these values: stability_check_not_made
atom site       density      spin  moment       xx       yy       zz       xy       xz       yz
   9 Ni1     130246.843   -1.3682   1.628  -13.579    6.819    6.760    0.000   -0.328    0.000
```

```
Ni, r²SCAN, 15×15×15 k-points, smearing of 0.1 eV
warnings on these values: stability_check_not_made
atom site       density      spin  moment       xx       yy       zz       xy       xz       yz
   1 Ni1     130284.947   -1.5629   0.772    0.000    0.000    0.000    0.000    0.000    0.000

Ni, HSE06, 15×15×15 k-points, smearing of 0.1 eV
warnings on these values: filled_band_counts_differ_across_k_points, stability_check_not_made
atom site       density      spin  moment       xx       yy       zz       xy       xz       yz
   1 Ni1     130264.902   -2.9523   1.003    0.000    0.000    0.000    0.000    0.000    0.000
```

```
NiBr2, r²SCAN, 6×6×3 k-points, smearing of 0.03 eV
warnings on these values: stability_check_not_made
atom site       density      spin  moment       xx       yy       zz       xy       xz       yz
   1 Ni1     130264.184   -1.8137   1.537   -0.200   -0.200    0.401    0.000    0.000    0.000

NiBr2, HSE06, 6×6×3 k-points, smearing of 0.03 eV
warnings on these values: stability_check_not_made
atom site       density      spin  moment       xx       yy       zz       xy       xz       yz
   1 Ni1     130244.518   -2.9583   1.630   -0.138   -0.138    0.275    0.000    0.000    0.000
```

The warning filled_band_counts_differ_across_k_points means that more bands are filled at some k-points than at others, as in a metal. The warning stability_check_not_made means that the run didn't test whether a lower electronic state lies close to the one that it found.

Where a site has several atoms, its value is their mean. Where r²SCAN gives a and HSE06 gives b, the result is (a + b)/2 ± |a − b|/2. That ± shows how much the choice of functional matters. It leaves out any error that both runs share, such as from the structure or from the atoms' vibrations.

The isomer shift between two sites of one isotope is δ = α Δρ, where Δρ is the difference between the electrons' densities at their nuclei. The factor α depends on how the nucleus's size changes when it is excited, and can have either sign. These runs don't give α, so no shift is stated in mm/s, and whether a spectrometer would resolve two sites is left open. The ratios between one element's differences in density are still those between its differences in isomer shift. A measured line also moves with the atoms' vibrations (the second-order Doppler shift), which isn't included.

Nearly all of the density at a nucleus comes from the innermost shells, which bonding hardly changes, and its total depends on the functional. So a difference is only taken within one functional, from a calculated site that serves as the element's zero. The zero for Ni is Ni1 of NiH6Br2N2. There r²SCAN's total minus HSE06's is 130266.923 − 130246.843 = +20.080 e/Å³.

| Phase | Site | Atoms | r²SCAN | HSE06 | Density difference Δρ (e/Å³) |
| --- | --- | --- | --- | --- | --- |
| S53 | Ni1 | 4 | 130272.924 − 130266.923 = +6.001 | 130252.635 − 130246.843 = +5.792 | +5.90 ± 0.10 |
| NiH6Br2N2 | Ni1 | 1 | 130266.923 − 130266.923 = +0.000 | 130246.843 − 130246.843 = +0.000 | 0 (by definition) |
| Ni | Ni1 | 1 | 130284.947 − 130266.923 = +18.024 | 130264.902 − 130246.843 = +18.059 | +18.04 ± 0.02 |
| NiBr2 | Ni1 | 1 | 130264.184 − 130266.923 = -2.739 | 130244.518 − 130246.843 = -2.325 | -2.53 ± 0.21 |

Between S53 and a competing phase, the two sites of Ni in the table that an isomer shift would separate least are Ni1 of S53 and Ni1 of NiH6Br2N2. Their difference is 130272.924 − 130266.923 = +6.001 e/Å³ in r²SCAN and 130252.635 − 130246.843 = +5.792 e/Å³ in HSE06, or +5.90 ± 0.10 e/Å³.

The field gradient sets the quadrupole splitting, and our DFT code's is a second program's value to set beside VASP's. Each atom's tensor above is diagonalised by itself, and the site's eigenvalues are named so that |Vzz| ≥ |Vyy| ≥ |Vxx|. The asymmetry is η = (Vxx − Vyy)/Vzz. It is left out where |Vzz| is under 0.05 × 10²¹ V/m², since it is then a ratio of two nearly vanishing numbers. The eigenvalues are in 10²¹ V/m².

| Phase | Site | Functional | Vxx | Vyy | Vzz | η |
| --- | --- | --- | --- | --- | --- | --- |
| S53 | Ni1 | r²SCAN | +11.341 | +12.037 | -23.377 | (11.341 − 12.037)/(-23.377) = 0.030 |
| S53 | Ni1 | HSE06 | +11.472 | +12.277 | -23.748 | (11.472 − 12.277)/(-23.748) = 0.034 |
| NiH6Br2N2 | Ni1 | r²SCAN | +6.550 | +6.775 | -13.326 | (6.550 − 6.775)/(-13.326) = 0.017 |
| NiH6Br2N2 | Ni1 | HSE06 | +6.765 | +6.819 | -13.584 | (6.765 − 6.819)/(-13.584) = 0.004 |
| Ni | Ni1 | r²SCAN | +0.000 | +0.000 | +0.000 | none |
| Ni | Ni1 | HSE06 | +0.000 | +0.000 | +0.000 | none |
| NiBr2 | Ni1 | r²SCAN | -0.200 | -0.200 | +0.401 | (-0.200 − (-0.200))/0.401 = 0.000 |
| NiBr2 | Ni1 | HSE06 | -0.138 | -0.138 | +0.275 | (-0.138 − (-0.138))/0.275 = 0.000 |

Taken together, the runs give these gradients.

| Phase | Site | Atoms | Vzz (10²¹ V/m²) | η |
| --- | --- | --- | --- | --- |
| S53 | Ni1 | 4 | -23.56 ± 0.19 | 0.03 ± <0.01 |
| NiH6Br2N2 | Ni1 | 1 | -13.46 ± 0.13 | 0.01 ± 0.01 |
| Ni | Ni1 | 1 | +0.00 ± <0.01 | none |
| NiBr2 | Ni1 | 1 | +0.34 ± 0.06 | 0.00 ± <0.01 |

A spin density s at the nucleus makes the Fermi contact field B = (2/3) μ₀ μB s, which splits the lines magnetically while the spins are ordered. With SciPy's physical constants, 1 e/Å³ gives (2/3) × 1.25664×10⁻⁶ T m/A × 9.27401×10⁻²⁴ A m² × 10³⁰ m⁻³ = 7.769 T. Where a site's atoms have moments of at least 0.5 μB in every run, s is multiplied by the sign of the atom's moment, so that a negative field opposes that moment.

| Phase | Site | Atoms | Cell's starting spins | r²SCAN | HSE06 | Contact field (T) |
| --- | --- | --- | --- | --- | --- | --- |
| S53 | Ni1 | 4 | opposed | 7.769 × 4.6676 = +36.26 | 7.769 × 2.7606 = +21.45 | +28.9 ± 7.4 |
| NiH6Br2N2 | Ni1 | 1 | parallel | 7.769 × 0.0584 = +0.45 | 7.769 × (-1.3682) = -10.63 | -5.1 ± 5.5 |
| Ni | Ni1 | 1 | parallel | 7.769 × (-1.5629) = -12.14 | 7.769 × (-2.9523) = -22.94 | -17.5 ± 5.4 |
| NiBr2 | Ni1 | 1 | parallel | 7.769 × (-1.8137) = -14.09 | 7.769 × (-2.9583) = -22.98 | -18.5 ± 4.4 |

This is only the contact part of the hyperfine field. A measured splitting also holds the orbital and dipolar parts, which aren't included here. For S53 our DFT code started from opposed spins, whereas VASP's hyperfine runs started from parallel ones, so the two programs' fields can differ in what an atom's neighbours add.

### Pictures

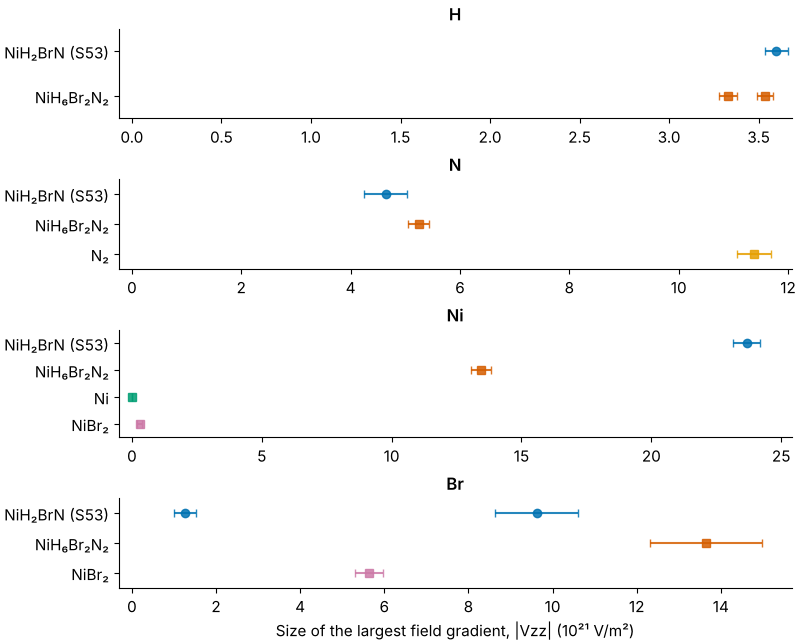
The size of the largest principal field gradient, |Vzz|, at each site of NiH2BrN (S53), as circles, and of its competing phases, as squares, in VASP's r²SCAN+U (with no U in Ni). A bar is the change to LAK. Each element has its own scale.


Each is the whole time from the start to the converged result. Like runs can differ several times over from one machine to another.

```
Our DFT code, r²SCAN, densities at the nuclei, NiH2BrN (S53), 20 atoms, 500 eV, 3×3×3 k-points: 0.12 min on 16 virtual CPU cores (Intel(R) Xeon(R) Processor)
Our DFT code, HSE06, densities at the nuclei, NiH2BrN (S53), 20 atoms, 500 eV, 3×3×3 k-points: 0.97 min on 16 virtual CPU cores (Intel(R) Xeon(R) Processor)
Our DFT code, r²SCAN, densities at the nuclei, NiH6Br2N2, 11 atoms, 500 eV, 5×3×3 k-points: 0.17 min on 16 virtual CPU cores (Intel(R) Xeon(R) Processor @ 2.50GHz)
Our DFT code, HSE06, densities at the nuclei, NiH6Br2N2, 11 atoms, 500 eV, 5×3×3 k-points: 2.3 min on 16 virtual CPU cores (Intel(R) Xeon(R) Processor @ 2.50GHz)
Our DFT code, r²SCAN, densities at the nuclei, Ni, 1 atoms, 500 eV, 15×15×15 k-points: 0.20 min on 16 virtual CPU cores (Intel(R) Xeon(R) Processor @ 2.50GHz)
Our DFT code, HSE06, densities at the nuclei, Ni, 1 atoms, 500 eV, 15×15×15 k-points: 0.23 min on 16 virtual CPU cores (Intel(R) Xeon(R) Processor)
Our DFT code, r²SCAN, densities at the nuclei, NiBr2, 3 atoms, 500 eV, 6×6×3 k-points: 0.30 min on 16 virtual CPU cores (Intel(R) Xeon(R) Processor @ 2.50GHz)
Our DFT code, HSE06, densities at the nuclei, NiBr2, 3 atoms, 500 eV, 6×6×3 k-points: 0.32 min on 16 virtual CPU cores (Intel(R) Xeon(R) Processor @ 2.50GHz)
```

Further known sources of error: the PAW files or their frozen cores.

## Valence photoemission of NiH2BrN, polymorph S53

An X-ray ejects a valence electron from close to a nucleus, where its orbital is much as in the free atom. So the spectrum is the density of filled states, with each element's s, p, d and f parts weighted by that atomic shell's cross-section: I(E) = Σ (σ/s) × D(E), with s the share that is explained below. The weights fall at different rates as the photons harden, so two photon energies tell the orbitals apart.

The states are from r²SCAN+U, at a cutoff of 500 eV, on the structure that r²SCAN+rVV10 relaxed, and are repeated in LAK, a meta-GGA of another design, for an error bar. Their energies are Kohn–Sham levels, which put localised bands at too small a binding energy. Spin–orbit splitting, satellites, lifetimes and the angle of emission are left out. Spectra are broadened to 0.6 eV at half height.

A cross-section is for a whole electron, while D(E) counts only the part of each state that lies inside the atoms' spheres. So each cross-section is divided by the share of the free atom's orbital that lies inside the same sphere. That is rough where the share is small, as for a cation's empty outer shells.

Nothing bound by more than 34 eV is shown.

Polymorph S53 has the space group I4/mmm and 20 atoms in its cell. Taken as metals: Ni.

Spins in S53 are collinear and opposed, the lowest order found in this cell; in NiH6Br2N2 are parallel (ferromagnetic), as relaxed, which need not be the lowest order; in Ni are parallel (ferromagnetic), as relaxed, which need not be the lowest order; in NiBr2 are parallel (ferromagnetic), as relaxed, which need not be the lowest order. The atoms of S53 stay where they were relaxed with parallel spins, and ± leaves out relaxing them again. U − J is 2.2 eV on Ni (set by HSE06's moment), in r²SCAN and LAK alike. The orbitals' filling isn't controlled, so a shell that can be filled in several ways need not be in the lowest, or in the same one in every run. There is no Hubbard U in Ni, since metals and phases without spin get none, so a comparison between a phase with it and one without mixes two methods, which ± leaves out.

For reference, NiH6Br2N2, Ni, NiBr2 and N2 are relaxed in the same way and put through the same calculation, but for the U. They made up the lowest mixture of competing phases at 0 K in the learned potential of the structure search. DFT may favour another mixture, so a sample that split could hold other phases, with other spectra.

The cross-sections are calculated for free atoms in their ground configurations, in the Hartree–Fock–Slater model, without relativity. For each electron of a shell l they are σ = (4π²αω/3)[l R(l − 1)² + (l + 1) R(l + 1)²]/(2l + 1), with R the radial dipole integral to the continuum. Each orbital is given the cross-section of the element's outermost shell of that kind. Where the filled s or p shell beneath is in the valence too, states within 6 eV of that deep band's peak are given the deep shell's cross-section instead. A d or f part with no such shell in the valence is mostly the neighbours' tails, and gets no weight.

| Shell | Level in the free atom (eV) | Barns per electron at 1.5 keV | Barns per electron at 6 keV | Radius set for the sphere (Å) | Share inside it |
| --- | --- | --- | --- | --- | --- |
| H 1s | -13.6 | 2.94 | 0.0263 | 0.6 | 0.396 |
| H 2p | -3.4 | 0.000827 | 0.00000186 | 0.6 | 0.00616 |
| N 2s | -23.1 | 576 | 10.3 | 0.85 | 0.757 |
| N 2p | -11.5 | 28.1 | 0.124 | 0.85 | 0.681 |
| Ni 4s | -7.9 | 370 | 19.3 | 1.24 | 0.391 |
| Ni 4p | -3.7 | 98.6 | 1.93 | 1.24 | 0.119 |
| Ni 3d | -15.2 | 661 | 2.87 | 1.24 | 0.979 |
| Br 4s | -23.4 | 1240 | 75.1 | 1.2 | 0.854 |
| Br 4p | -11.2 | 868 | 23.5 | 1.2 | 0.684 |

### NiH2BrN, polymorph S53

In r²SCAN+U, on a 5×5×5 mesh, the highest filled level is at 2.3562 eV. The settings and the last cycles are below, and then, as a sample of VASP's projections, those of the highest filled band of spin up at the first k-point. The atoms are 8 H, 4 N, 4 Ni, 4 Br, in that order.

```
ENCUT = 500
ISMEAR = 0
SIGMA = 0.03
ISPIN = 2
LDAU = True
LDAUL = -1 -1 2 -1
LDAUU = 0.0 0.0 2.2 0.0
METAGGA = R2SCAN
LORBIT = 1
RWIGS = 0.6 0.85 1.24 1.2

       N       E                     dE             d eps       ncg     rms          rms(c)
DAV:  16    -0.172651254496E+03   -0.76917E-04   -0.36381E-04  8840   0.366E-01    0.246E-02
DAV:  17    -0.172651237409E+03    0.17087E-04   -0.14929E-05  4960   0.271E-01
   1 F= -.17265124E+03 E0= -.17265124E+03  d E =-.416733E-28  mag=     0.0000

band    64 # energy    2.35621973 # occ.  1.00000000
ion      s     py     pz     px    dxy    dyz    dz2    dxz  x2-y2  fy3x2   fxyz   fyz2    fz3   fxz2   fzx2    fx3    tot
    1  0.001  0.000  0.000  0.000  0.000  0.000  0.000  0.000  0.000  0.000  0.000  0.000  0.000  0.000  0.000  0.000  0.002
    2  0.001  0.000  0.000  0.000  0.000  0.000  0.000  0.000  0.000  0.000  0.000  0.000  0.000  0.000  0.000  0.000  0.002
    3  0.001  0.000  0.000  0.000  0.000  0.000  0.000  0.000  0.000  0.000  0.000  0.000  0.000  0.000  0.000  0.000  0.002
    4  0.001  0.000  0.000  0.000  0.000  0.000  0.000  0.000  0.000  0.000  0.000  0.000  0.000  0.000  0.000  0.000  0.002
    5  0.001  0.000  0.000  0.000  0.000  0.000  0.000  0.000  0.000  0.000  0.000  0.000  0.000  0.000  0.000  0.000  0.002
    6  0.001  0.000  0.000  0.000  0.000  0.000  0.000  0.000  0.000  0.000  0.000  0.000  0.000  0.000  0.000  0.000  0.002
    7  0.001  0.000  0.000  0.000  0.000  0.000  0.000  0.000  0.000  0.000  0.000  0.000  0.000  0.000  0.000  0.000  0.002
    8  0.001  0.000  0.000  0.000  0.000  0.000  0.000  0.000  0.000  0.000  0.000  0.000  0.000  0.000  0.000  0.000  0.002
    9  0.000  0.011  0.000  0.057  0.000  0.000  0.000  0.000  0.000  0.000  0.000  0.000  0.000  0.000  0.000  0.000  0.069
   10  0.000  0.011  0.000  0.057  0.000  0.000  0.000  0.000  0.000  0.000  0.000  0.000  0.000  0.000  0.000  0.000  0.069
   11  0.000  0.011  0.000  0.057  0.000  0.000  0.000  0.000  0.000  0.000  0.000  0.000  0.000  0.000  0.000  0.000  0.069
   12  0.000  0.011  0.000  0.057  0.000  0.000  0.000  0.000  0.000  0.000  0.000  0.000  0.000  0.000  0.000  0.000  0.069
   13  0.027  0.000  0.000  0.000  0.000  0.000  0.035  0.000  0.055  0.000  0.000  0.000  0.000  0.000  0.000  0.000  0.118
   14  0.027  0.000  0.000  0.000  0.000  0.000  0.035  0.000  0.055  0.000  0.000  0.000  0.000  0.000  0.000  0.000  0.118
   15  0.000  0.003  0.000  0.000  0.009  0.000  0.000  0.000  0.000  0.001  0.000  0.000  0.000  0.000  0.000  0.000  0.013
   16  0.000  0.003  0.000  0.000  0.009  0.000  0.000  0.000  0.000  0.001  0.000  0.000  0.000  0.000  0.000  0.000  0.013
   17  0.000  0.076  0.000  0.000  0.000  0.001  0.000  0.000  0.000  0.000  0.000  0.000  0.000  0.000  0.000  0.000  0.077
   18  0.000  0.035  0.000  0.000  0.000  0.000  0.000  0.000  0.000  0.000  0.000  0.000  0.000  0.000  0.000  0.000  0.035
   19  0.000  0.076  0.000  0.000  0.000  0.001  0.000  0.000  0.000  0.000  0.000  0.000  0.000  0.000  0.000  0.000  0.077
   20  0.000  0.035  0.000  0.000  0.000  0.000  0.000  0.000  0.000  0.000  0.000  0.000  0.000  0.000  0.000  0.000  0.035
tot    0.061  0.276  0.001  0.230  0.019  0.003  0.070  0.001  0.112  0.002  0.000  0.001  0.000  0.000  0.000  0.000  0.775
```

In LAK+U, on a 5×5×5 mesh, the highest filled level is at 2.4695 eV. The settings and the last cycles are below, and then, as a sample of VASP's projections, those of the highest filled band of spin up at the first k-point. The atoms are 8 H, 4 N, 4 Ni, 4 Br, in that order.

```
ENCUT = 500
ISMEAR = 0
SIGMA = 0.03
ISPIN = 2
LDAU = True
LDAUL = -1 -1 2 -1
LDAUU = 0.0 0.0 2.2 0.0
METAGGA = LAK
LORBIT = 1
RWIGS = 0.6 0.85 1.24 1.2

       N       E                     dE             d eps       ncg     rms          rms(c)
DAV:  17     0.342648878959E+02    0.30243E-03   -0.45321E-04  9672   0.127E+00    0.220E-02
DAV:  18     0.342648993655E+02    0.11470E-04   -0.94346E-05  6376   0.256E-01
   1 F= 0.34264899E+02 E0= 0.34264899E+02  d E =-.170735E-43  mag=    -0.0000

band    64 # energy    2.46952708 # occ.  1.00000000
ion      s     py     pz     px    dxy    dyz    dz2    dxz  x2-y2  fy3x2   fxyz   fyz2    fz3   fxz2   fzx2    fx3    tot
    1  0.001  0.000  0.000  0.000  0.000  0.000  0.000  0.000  0.000  0.000  0.000  0.000  0.000  0.000  0.000  0.000  0.002
    2  0.001  0.000  0.000  0.000  0.000  0.000  0.000  0.000  0.000  0.000  0.000  0.000  0.000  0.000  0.000  0.000  0.002
    3  0.001  0.000  0.000  0.000  0.000  0.000  0.000  0.000  0.000  0.000  0.000  0.000  0.000  0.000  0.000  0.000  0.002
    4  0.001  0.000  0.000  0.000  0.000  0.000  0.000  0.000  0.000  0.000  0.000  0.000  0.000  0.000  0.000  0.000  0.002
    5  0.001  0.000  0.000  0.000  0.000  0.000  0.000  0.000  0.000  0.000  0.000  0.000  0.000  0.000  0.000  0.000  0.002
    6  0.001  0.000  0.000  0.000  0.000  0.000  0.000  0.000  0.000  0.000  0.000  0.000  0.000  0.000  0.000  0.000  0.002
    7  0.001  0.000  0.000  0.000  0.000  0.000  0.000  0.000  0.000  0.000  0.000  0.000  0.000  0.000  0.000  0.000  0.002
    8  0.001  0.000  0.000  0.000  0.000  0.000  0.000  0.000  0.000  0.000  0.000  0.000  0.000  0.000  0.000  0.000  0.002
    9  0.000  0.012  0.000  0.057  0.000  0.000  0.000  0.000  0.000  0.000  0.000  0.000  0.000  0.000  0.000  0.000  0.069
   10  0.000  0.012  0.000  0.057  0.000  0.000  0.000  0.000  0.000  0.000  0.000  0.000  0.000  0.000  0.000  0.000  0.069
   11  0.000  0.012  0.000  0.057  0.000  0.000  0.000  0.000  0.000  0.000  0.000  0.000  0.000  0.000  0.000  0.000  0.069
   12  0.000  0.012  0.000  0.057  0.000  0.000  0.000  0.000  0.000  0.000  0.000  0.000  0.000  0.000  0.000  0.000  0.069
   13  0.027  0.000  0.000  0.000  0.000  0.000  0.033  0.000  0.057  0.000  0.000  0.000  0.000  0.000  0.000  0.000  0.118
   14  0.027  0.000  0.000  0.000  0.000  0.000  0.033  0.000  0.057  0.000  0.000  0.000  0.000  0.000  0.000  0.000  0.118
   15  0.000  0.003  0.000  0.000  0.010  0.000  0.000  0.000  0.000  0.001  0.000  0.000  0.000  0.000  0.000  0.000  0.013
   16  0.000  0.003  0.000  0.000  0.010  0.000  0.000  0.000  0.000  0.001  0.000  0.000  0.000  0.000  0.000  0.000  0.013
   17  0.000  0.074  0.000  0.000  0.000  0.001  0.000  0.000  0.000  0.000  0.000  0.000  0.000  0.000  0.000  0.000  0.075
   18  0.000  0.034  0.000  0.000  0.000  0.000  0.000  0.000  0.000  0.000  0.000  0.000  0.000  0.000  0.000  0.000  0.034
   19  0.000  0.074  0.000  0.000  0.000  0.001  0.000  0.000  0.000  0.000  0.000  0.000  0.000  0.000  0.000  0.000  0.075
   20  0.000  0.034  0.000  0.000  0.000  0.000  0.000  0.000  0.000  0.000  0.000  0.000  0.000  0.000  0.000  0.000  0.034
tot    0.062  0.272  0.001  0.232  0.019  0.003  0.067  0.001  0.115  0.002  0.000  0.001  0.000  0.000  0.000  0.000  0.774
```

The filled states of r²SCAN+U, per eV and atom, summed from VASP's projections with a Gaussian of standard deviation 0.15 eV, and the two spectra in barns per eV and atom, are below. Rows with next to no filled states are left out.

| Binding energy (eV) | H s | H p | N s | N p | Ni s | Ni p | Ni d | Br s | Br p | At 1.5 keV | At 6 keV |
| --- | --- | --- | --- | --- | --- | --- | --- | --- | --- | --- | --- |
| -0.2 | 0.000 | 0.000 | 0.000 | 0.001 | 0.000 | 0.000 | 0.001 | 0.000 | 0.001 | 6.47 | 0.141 |
| 0.0 | 0.000 | 0.000 | 0.000 | 0.006 | 0.001 | 0.000 | 0.005 | 0.000 | 0.005 | 22.5 | 0.484 |
| 0.2 | 0.001 | 0.001 | 0.001 | 0.022 | 0.005 | 0.001 | 0.023 | 0.000 | 0.018 | 54.8 | 1.16 |
| 0.4 | 0.001 | 0.002 | 0.002 | 0.047 | 0.011 | 0.001 | 0.055 | 0.001 | 0.039 | 95.1 | 2 |
| 0.6 | 0.002 | 0.002 | 0.003 | 0.062 | 0.015 | 0.002 | 0.081 | 0.001 | 0.058 | 117 | 2.46 |
| 0.8 | 0.001 | 0.001 | 0.002 | 0.044 | 0.011 | 0.001 | 0.061 | 0.001 | 0.044 | 103 | 2.16 |
| 1.0 | 0.001 | 0.001 | 0.001 | 0.019 | 0.005 | 0.001 | 0.027 | 0.001 | 0.019 | 78.5 | 1.58 |
| 1.2 | 0.001 | 0.001 | 0.001 | 0.031 | 0.002 | 0.005 | 0.029 | 0.000 | 0.018 | 88.6 | 1.61 |
| 1.4 | 0.002 | 0.003 | 0.001 | 0.092 | 0.002 | 0.016 | 0.090 | 0.000 | 0.049 | 145 | 2.59 |
| 1.6 | 0.004 | 0.003 | 0.002 | 0.094 | 0.002 | 0.016 | 0.120 | 0.000 | 0.092 | 225 | 4.21 |
| 1.8 | 0.008 | 0.003 | 0.003 | 0.084 | 0.001 | 0.015 | 0.121 | 0.001 | 0.165 | 316 | 5.95 |
| 2.0 | 0.012 | 0.003 | 0.004 | 0.097 | 0.002 | 0.018 | 0.205 | 0.001 | 0.193 | 420 | 7.18 |
| 2.2 | 0.014 | 0.003 | 0.003 | 0.079 | 0.002 | 0.015 | 0.430 | 0.001 | 0.165 | 543 | 8.03 |
| 2.4 | 0.016 | 0.002 | 0.003 | 0.062 | 0.003 | 0.011 | 0.674 | 0.001 | 0.191 | 660 | 9.11 |
| 2.6 | 0.014 | 0.002 | 0.004 | 0.071 | 0.005 | 0.011 | 0.645 | 0.001 | 0.251 | 709 | 10.1 |
| 2.8 | 0.012 | 0.003 | 0.004 | 0.079 | 0.006 | 0.012 | 0.511 | 0.001 | 0.237 | 686 | 10.2 |
| 3.0 | 0.014 | 0.003 | 0.004 | 0.073 | 0.006 | 0.016 | 0.469 | 0.001 | 0.225 | 655 | 9.71 |
| 3.2 | 0.016 | 0.002 | 0.004 | 0.061 | 0.005 | 0.014 | 0.565 | 0.001 | 0.199 | 638 | 9 |
| 3.4 | 0.018 | 0.002 | 0.003 | 0.052 | 0.004 | 0.011 | 0.599 | 0.001 | 0.171 | 598 | 8.11 |
| 3.6 | 0.011 | 0.002 | 0.002 | 0.047 | 0.006 | 0.011 | 0.438 | 0.001 | 0.154 | 514 | 7.11 |
| 3.8 | 0.006 | 0.002 | 0.002 | 0.043 | 0.008 | 0.010 | 0.340 | 0.001 | 0.125 | 415 | 6.03 |
| 4.0 | 0.005 | 0.002 | 0.002 | 0.044 | 0.008 | 0.011 | 0.242 | 0.001 | 0.106 | 318 | 4.97 |
| 4.2 | 0.004 | 0.001 | 0.002 | 0.037 | 0.007 | 0.010 | 0.144 | 0.000 | 0.084 | 228 | 3.9 |
| 4.4 | 0.002 | 0.001 | 0.001 | 0.024 | 0.007 | 0.006 | 0.060 | 0.001 | 0.056 | 155 | 3 |
| 4.6 | 0.001 | 0.001 | 0.001 | 0.019 | 0.009 | 0.004 | 0.039 | 0.001 | 0.046 | 121 | 2.52 |
| 4.8 | 0.001 | 0.001 | 0.001 | 0.016 | 0.009 | 0.003 | 0.049 | 0.001 | 0.041 | 136 | 2.67 |
| 5.0 | 0.005 | 0.001 | 0.001 | 0.031 | 0.015 | 0.005 | 0.128 | 0.002 | 0.058 | 203 | 3.41 |
| 5.2 | 0.012 | 0.002 | 0.004 | 0.064 | 0.017 | 0.010 | 0.273 | 0.004 | 0.071 | 296 | 4.27 |
| 5.4 | 0.014 | 0.002 | 0.005 | 0.072 | 0.015 | 0.011 | 0.436 | 0.004 | 0.074 | 350 | 4.57 |
| 5.6 | 0.009 | 0.001 | 0.003 | 0.045 | 0.014 | 0.006 | 0.381 | 0.002 | 0.068 | 310 | 3.99 |
| 5.8 | 0.011 | 0.001 | 0.002 | 0.046 | 0.015 | 0.003 | 0.141 | 0.001 | 0.033 | 214 | 3.01 |
| 6.0 | 0.021 | 0.002 | 0.002 | 0.078 | 0.019 | 0.003 | 0.087 | 0.001 | 0.019 | 155 | 2.44 |
| 6.2 | 0.048 | 0.004 | 0.003 | 0.145 | 0.025 | 0.004 | 0.158 | 0.002 | 0.019 | 143 | 2.27 |
| 6.4 | 0.089 | 0.007 | 0.002 | 0.190 | 0.020 | 0.004 | 0.135 | 0.001 | 0.016 | 121 | 1.86 |
| 6.6 | 0.100 | 0.007 | 0.001 | 0.162 | 0.006 | 0.003 | 0.047 | 0.000 | 0.009 | 77.2 | 1.16 |
| 6.8 | 0.079 | 0.005 | 0.000 | 0.115 | 0.001 | 0.002 | 0.015 | 0.001 | 0.006 | 42 | 0.639 |
| 7.0 | 0.070 | 0.004 | 0.000 | 0.098 | 0.000 | 0.001 | 0.013 | 0.001 | 0.006 | 29.2 | 0.461 |
| 7.2 | 0.087 | 0.005 | 0.000 | 0.120 | 0.000 | 0.001 | 0.018 | 0.001 | 0.008 | 27.4 | 0.439 |
| 7.4 | 0.079 | 0.004 | 0.000 | 0.108 | 0.000 | 0.001 | 0.017 | 0.001 | 0.008 | 23.5 | 0.373 |
| 7.6 | 0.034 | 0.002 | 0.000 | 0.046 | 0.000 | 0.001 | 0.007 | 0.000 | 0.004 | 14.4 | 0.227 |
| 7.8 | 0.005 | 0.000 | 0.000 | 0.006 | 0.000 | 0.000 | 0.001 | 0.000 | 0.001 | 5.67 | 0.0895 |
| 14.8 | 0.000 | 0.000 | 0.000 | 0.000 | 0.000 | 0.000 | 0.000 | 0.014 | 0.000 | 99.9 | 5.96 |
| 15.0 | 0.001 | 0.000 | 0.002 | 0.000 | 0.000 | 0.000 | 0.001 | 0.143 | 0.000 | 286 | 17 |
| 15.2 | 0.003 | 0.000 | 0.010 | 0.001 | 0.000 | 0.002 | 0.003 | 0.410 | 0.000 | 514 | 30.6 |
| 15.4 | 0.006 | 0.001 | 0.017 | 0.001 | 0.001 | 0.003 | 0.004 | 0.558 | 0.000 | 584 | 34.7 |
| 15.6 | 0.003 | 0.000 | 0.009 | 0.001 | 0.001 | 0.002 | 0.002 | 0.272 | 0.000 | 409 | 24.3 |
| 15.8 | 0.000 | 0.000 | 0.001 | 0.000 | 0.000 | 0.000 | 0.000 | 0.035 | 0.000 | 174 | 10.2 |
| 16.0 | 0.000 | 0.000 | 0.001 | 0.000 | 0.000 | 0.000 | 0.000 | 0.001 | 0.000 | 58.5 | 2.8 |
| 16.2 | 0.008 | 0.001 | 0.025 | 0.001 | 0.000 | 0.001 | 0.000 | 0.000 | 0.000 | 73.6 | 1.64 |
| 16.4 | 0.061 | 0.009 | 0.193 | 0.006 | 0.002 | 0.006 | 0.002 | 0.002 | 0.000 | 165 | 3.25 |
| 16.6 | 0.127 | 0.019 | 0.406 | 0.011 | 0.007 | 0.010 | 0.007 | 0.007 | 0.000 | 244 | 4.95 |
| 16.8 | 0.096 | 0.014 | 0.305 | 0.008 | 0.009 | 0.005 | 0.007 | 0.015 | 0.000 | 226 | 4.85 |
| 17.0 | 0.035 | 0.005 | 0.113 | 0.003 | 0.005 | 0.001 | 0.003 | 0.012 | 0.000 | 136 | 3.13 |
| 17.2 | 0.007 | 0.001 | 0.021 | 0.001 | 0.001 | 0.000 | 0.001 | 0.003 | 0.000 | 54.1 | 1.35 |
| 17.4 | 0.000 | 0.000 | 0.001 | 0.000 | 0.000 | 0.000 | 0.000 | 0.000 | 0.000 | 14.2 | 0.378 |

The peaks at 1.5 keV are below. A peak's place in LAK is the energy that has the same share of the electrons above it.

| Phase | Binding energy (eV) | In LAK (eV) | Height (b/eV per atom) | Made of |
| --- | --- | --- | --- | --- |
| S53 | 2.6 ± <0.1 | 2.6 | 709 | Ni d 57%, Br p 40% |
| S53 | 5.4 ± <0.1 | 5.4 | 350 | Ni d 66%, Br p 25% |
| S53 | 15.4 ± <0.1 | 15.4 | 584 | Br s 98% |
| S53 | 16.7 ± 0.3 | 17.0 | 248 | N s 88% |

### NiH6Br2N2, a competing phase

In r²SCAN+U, on a 7×5×5 mesh, the highest filled level is at 0.6390 eV. The settings and the last cycles are below, and then, as a sample of VASP's projections, those of the highest filled band of spin up at the first k-point. The atoms are 6 H, 2 N, 1 Ni, 2 Br, in that order.

```
ENCUT = 500
ISMEAR = 0
SIGMA = 0.03
ISPIN = 2
LDAU = True
LDAUL = -1 -1 2 -1
LDAUU = 0.0 0.0 2.2 0.0
METAGGA = R2SCAN
LORBIT = 1
RWIGS = 0.6 0.85 1.24 1.2

       N       E                     dE             d eps       ncg     rms          rms(c)
DAV:  16    -0.835890348802E+02   -0.22647E-04   -0.64177E-05 11635   0.137E-01    0.118E-02
DAV:  17    -0.835890381633E+02   -0.32830E-05   -0.91326E-06  6590   0.105E-01
   1 F= -.83589038E+02 E0= -.83589038E+02  d E =-.308658E-39  mag=     2.0000

band    25 # energy    0.63904735 # occ.  1.00000000
ion      s     py     pz     px    dxy    dyz    dz2    dxz  x2-y2  fy3x2   fxyz   fyz2    fz3   fxz2   fzx2    fx3    tot
    1  0.002  0.001  0.000  0.001  0.000  0.000  0.000  0.000  0.000  0.000  0.000  0.000  0.000  0.000  0.000  0.000  0.004
    2  0.002  0.001  0.000  0.001  0.000  0.000  0.000  0.000  0.000  0.000  0.000  0.000  0.000  0.000  0.000  0.000  0.004
    3  0.002  0.000  0.001  0.001  0.000  0.000  0.000  0.000  0.000  0.000  0.000  0.000  0.000  0.000  0.000  0.000  0.004
    4  0.002  0.001  0.000  0.001  0.000  0.000  0.000  0.000  0.000  0.000  0.000  0.000  0.000  0.000  0.000  0.000  0.004
    5  0.002  0.000  0.001  0.001  0.000  0.000  0.000  0.000  0.000  0.000  0.000  0.000  0.000  0.000  0.000  0.000  0.004
    6  0.002  0.001  0.000  0.001  0.000  0.000  0.000  0.000  0.000  0.000  0.000  0.000  0.000  0.000  0.000  0.000  0.004
    7  0.007  0.000  0.000  0.109  0.000  0.000  0.000  0.000  0.000  0.000  0.000  0.000  0.000  0.000  0.000  0.000  0.116
    8  0.007  0.000  0.000  0.109  0.000  0.000  0.000  0.000  0.000  0.000  0.000  0.000  0.000  0.000  0.000  0.000  0.116
    9  0.009  0.000  0.000  0.000  0.000  0.000  0.156  0.000  0.113  0.000  0.000  0.000  0.000  0.000  0.000  0.000  0.278
   10  0.001  0.125  0.000  0.000  0.000  0.000  0.000  0.000  0.000  0.000  0.000  0.000  0.000  0.000  0.000  0.000  0.126
   11  0.001  0.125  0.000  0.000  0.000  0.000  0.000  0.000  0.000  0.000  0.000  0.000  0.000  0.000  0.000  0.000  0.126
tot    0.036  0.252  0.002  0.223  0.000  0.000  0.157  0.001  0.114  0.000  0.000  0.000  0.000  0.000  0.000  0.000  0.786
```

In LAK+U, on a 7×5×5 mesh, the highest filled level is at 0.6668 eV. The settings and the last cycles are below, and then, as a sample of VASP's projections, those of the highest filled band of spin up at the first k-point. The atoms are 6 H, 2 N, 1 Ni, 2 Br, in that order.

```
ENCUT = 500
ISMEAR = 0
SIGMA = 0.03
ISPIN = 2
LDAU = True
LDAUL = -1 -1 2 -1
LDAUU = 0.0 0.0 2.2 0.0
METAGGA = LAK
LORBIT = 1
RWIGS = 0.6 0.85 1.24 1.2

       N       E                     dE             d eps       ncg     rms          rms(c)
DAV:  20    -0.558653663804E+00   -0.25493E-04   -0.62204E-05  5761   0.227E-01    0.668E-03
DAV:  21    -0.558656105351E+00   -0.24415E-05   -0.14195E-05  5418   0.949E-02
   1 F= -.55865611E+00 E0= -.55865611E+00  d E =-.114061E-53  mag=     1.9999

band    25 # energy    0.66675707 # occ.  1.00000000
ion      s     py     pz     px    dxy    dyz    dz2    dxz  x2-y2  fy3x2   fxyz   fyz2    fz3   fxz2   fzx2    fx3    tot
    1  0.002  0.001  0.000  0.001  0.000  0.000  0.000  0.000  0.000  0.000  0.000  0.000  0.000  0.000  0.000  0.000  0.004
    2  0.002  0.001  0.000  0.001  0.000  0.000  0.000  0.000  0.000  0.000  0.000  0.000  0.000  0.000  0.000  0.000  0.004
    3  0.002  0.000  0.001  0.001  0.000  0.000  0.000  0.000  0.000  0.000  0.000  0.000  0.000  0.000  0.000  0.000  0.004
    4  0.002  0.001  0.000  0.001  0.000  0.000  0.000  0.000  0.000  0.000  0.000  0.000  0.000  0.000  0.000  0.000  0.004
    5  0.002  0.000  0.001  0.001  0.000  0.000  0.000  0.000  0.000  0.000  0.000  0.000  0.000  0.000  0.000  0.000  0.004
    6  0.002  0.001  0.000  0.001  0.000  0.000  0.000  0.000  0.000  0.000  0.000  0.000  0.000  0.000  0.000  0.000  0.004
    7  0.007  0.000  0.000  0.108  0.000  0.000  0.000  0.000  0.000  0.000  0.000  0.000  0.000  0.000  0.000  0.000  0.116
    8  0.007  0.000  0.000  0.108  0.000  0.000  0.000  0.000  0.000  0.000  0.000  0.000  0.000  0.000  0.000  0.000  0.116
    9  0.009  0.000  0.000  0.000  0.000  0.000  0.148  0.000  0.122  0.000  0.000  0.000  0.000  0.000  0.000  0.000  0.279
   10  0.001  0.124  0.000  0.000  0.000  0.000  0.000  0.000  0.000  0.000  0.000  0.000  0.000  0.000  0.000  0.000  0.126
   11  0.001  0.124  0.000  0.000  0.000  0.000  0.000  0.000  0.000  0.000  0.000  0.000  0.000  0.000  0.000  0.000  0.126
tot    0.036  0.251  0.002  0.221  0.000  0.000  0.149  0.001  0.123  0.000  0.000  0.000  0.000  0.000  0.000  0.000  0.785
```

The filled states of r²SCAN+U, per eV and atom, summed from VASP's projections with a Gaussian of standard deviation 0.15 eV, and the two spectra in barns per eV and atom, are below. Rows with next to no filled states are left out.

| Binding energy (eV) | H s | H p | H d | N s | N p | N d | Ni s | Ni p | Ni d | Br s | Br p | At 1.5 keV | At 6 keV |
| --- | --- | --- | --- | --- | --- | --- | --- | --- | --- | --- | --- | --- | --- |
| -0.2 | 0.000 | 0.000 | 0.000 | 0.000 | 0.002 | 0.000 | 0.000 | 0.000 | 0.002 | 0.000 | 0.002 | 17.4 | 0.35 |
| 0.0 | 0.001 | 0.001 | 0.000 | 0.001 | 0.012 | 0.000 | 0.000 | 0.000 | 0.017 | 0.000 | 0.019 | 47.8 | 0.978 |
| 0.2 | 0.002 | 0.001 | 0.000 | 0.003 | 0.027 | 0.000 | 0.001 | 0.000 | 0.041 | 0.000 | 0.050 | 91 | 1.93 |
| 0.4 | 0.001 | 0.001 | 0.000 | 0.003 | 0.023 | 0.000 | 0.001 | 0.000 | 0.043 | 0.000 | 0.071 | 146 | 3.27 |
| 0.6 | 0.001 | 0.001 | 0.000 | 0.002 | 0.016 | 0.000 | 0.000 | 0.001 | 0.047 | 0.000 | 0.135 | 221 | 5.2 |
| 0.8 | 0.001 | 0.001 | 0.000 | 0.002 | 0.017 | 0.000 | 0.000 | 0.001 | 0.063 | 0.001 | 0.233 | 298 | 7.18 |
| 1.0 | 0.002 | 0.001 | 0.000 | 0.002 | 0.015 | 0.000 | 0.000 | 0.002 | 0.058 | 0.001 | 0.233 | 350 | 8.48 |
| 1.2 | 0.003 | 0.001 | 0.000 | 0.002 | 0.013 | 0.000 | 0.000 | 0.005 | 0.063 | 0.000 | 0.261 | 398 | 9.5 |
| 1.4 | 0.003 | 0.001 | 0.000 | 0.002 | 0.014 | 0.000 | 0.000 | 0.006 | 0.105 | 0.000 | 0.311 | 452 | 10.3 |
| 1.6 | 0.004 | 0.002 | 0.000 | 0.002 | 0.015 | 0.000 | 0.001 | 0.005 | 0.194 | 0.000 | 0.291 | 485 | 10 |
| 1.8 | 0.006 | 0.002 | 0.000 | 0.003 | 0.016 | 0.001 | 0.001 | 0.004 | 0.315 | 0.001 | 0.222 | 478 | 8.86 |
| 2.0 | 0.009 | 0.002 | 0.000 | 0.003 | 0.019 | 0.001 | 0.001 | 0.005 | 0.319 | 0.001 | 0.180 | 425 | 7.43 |
| 2.2 | 0.007 | 0.001 | 0.000 | 0.002 | 0.018 | 0.001 | 0.001 | 0.005 | 0.193 | 0.001 | 0.152 | 348 | 6.18 |
| 2.4 | 0.005 | 0.001 | 0.000 | 0.002 | 0.019 | 0.000 | 0.001 | 0.006 | 0.091 | 0.001 | 0.131 | 302 | 5.32 |
| 2.6 | 0.007 | 0.001 | 0.000 | 0.001 | 0.023 | 0.001 | 0.001 | 0.007 | 0.216 | 0.001 | 0.113 | 326 | 4.85 |
| 2.8 | 0.011 | 0.001 | 0.000 | 0.002 | 0.031 | 0.001 | 0.001 | 0.006 | 0.483 | 0.001 | 0.095 | 354 | 4.35 |
| 3.0 | 0.007 | 0.001 | 0.000 | 0.002 | 0.029 | 0.001 | 0.003 | 0.005 | 0.353 | 0.001 | 0.065 | 299 | 3.4 |
| 3.2 | 0.005 | 0.002 | 0.000 | 0.003 | 0.048 | 0.000 | 0.002 | 0.007 | 0.141 | 0.000 | 0.031 | 194 | 2.32 |
| 3.4 | 0.010 | 0.004 | 0.001 | 0.006 | 0.099 | 0.000 | 0.001 | 0.015 | 0.058 | 0.000 | 0.025 | 117 | 1.69 |
| 3.6 | 0.013 | 0.005 | 0.001 | 0.008 | 0.125 | 0.000 | 0.001 | 0.020 | 0.023 | 0.000 | 0.026 | 83.2 | 1.5 |
| 3.8 | 0.008 | 0.003 | 0.001 | 0.005 | 0.076 | 0.000 | 0.003 | 0.012 | 0.016 | 0.001 | 0.023 | 73 | 1.56 |
| 4.0 | 0.002 | 0.001 | 0.000 | 0.001 | 0.020 | 0.000 | 0.010 | 0.003 | 0.031 | 0.002 | 0.032 | 78.1 | 1.8 |
| 4.2 | 0.001 | 0.001 | 0.000 | 0.001 | 0.010 | 0.000 | 0.011 | 0.001 | 0.041 | 0.002 | 0.037 | 93 | 2.05 |
| 4.4 | 0.002 | 0.001 | 0.000 | 0.001 | 0.018 | 0.000 | 0.012 | 0.000 | 0.067 | 0.002 | 0.033 | 118 | 2.27 |
| 4.6 | 0.006 | 0.002 | 0.000 | 0.001 | 0.045 | 0.000 | 0.018 | 0.000 | 0.154 | 0.003 | 0.034 | 142 | 2.42 |
| 4.8 | 0.006 | 0.002 | 0.001 | 0.002 | 0.051 | 0.000 | 0.019 | 0.000 | 0.160 | 0.002 | 0.031 | 129 | 2.12 |
| 5.0 | 0.003 | 0.001 | 0.000 | 0.001 | 0.024 | 0.000 | 0.009 | 0.000 | 0.045 | 0.001 | 0.013 | 78.6 | 1.32 |
| 5.2 | 0.001 | 0.000 | 0.000 | 0.000 | 0.006 | 0.000 | 0.002 | 0.000 | 0.004 | 0.000 | 0.003 | 38.1 | 0.626 |
| 5.4 | 0.002 | 0.000 | 0.000 | 0.000 | 0.012 | 0.000 | 0.002 | 0.000 | 0.022 | 0.000 | 0.001 | 36.1 | 0.427 |
| 5.6 | 0.007 | 0.002 | 0.001 | 0.001 | 0.052 | 0.000 | 0.008 | 0.000 | 0.096 | 0.000 | 0.001 | 50.9 | 0.509 |
| 5.8 | 0.006 | 0.002 | 0.000 | 0.001 | 0.042 | 0.000 | 0.006 | 0.000 | 0.078 | 0.000 | 0.001 | 46.5 | 0.456 |
| 6.0 | 0.001 | 0.000 | 0.000 | 0.000 | 0.007 | 0.000 | 0.001 | 0.000 | 0.012 | 0.000 | 0.000 | 23.6 | 0.234 |
| 6.2 | 0.000 | 0.000 | 0.000 | 0.000 | 0.000 | 0.000 | 0.000 | 0.000 | 0.000 | 0.000 | 0.000 | 6.98 | 0.0699 |
| 6.4 | 0.002 | 0.000 | 0.000 | 0.000 | 0.003 | 0.000 | 0.000 | 0.000 | 0.000 | 0.000 | 0.000 | 3.49 | 0.037 |
| 6.6 | 0.039 | 0.003 | 0.001 | 0.000 | 0.057 | 0.001 | 0.000 | 0.000 | 0.001 | 0.000 | 0.000 | 8.97 | 0.106 |
| 6.8 | 0.177 | 0.014 | 0.003 | 0.000 | 0.259 | 0.005 | 0.000 | 0.001 | 0.006 | 0.001 | 0.002 | 20 | 0.265 |
| 7.0 | 0.272 | 0.022 | 0.005 | 0.000 | 0.395 | 0.007 | 0.000 | 0.001 | 0.009 | 0.002 | 0.005 | 30.7 | 0.459 |
| 7.2 | 0.266 | 0.021 | 0.005 | 0.000 | 0.380 | 0.007 | 0.000 | 0.001 | 0.010 | 0.003 | 0.008 | 34.4 | 0.565 |
| 7.4 | 0.204 | 0.015 | 0.003 | 0.000 | 0.287 | 0.005 | 0.000 | 0.001 | 0.009 | 0.003 | 0.007 | 28.5 | 0.487 |
| 7.6 | 0.079 | 0.006 | 0.001 | 0.000 | 0.111 | 0.002 | 0.000 | 0.000 | 0.004 | 0.001 | 0.003 | 16.6 | 0.283 |
| 7.8 | 0.012 | 0.001 | 0.000 | 0.000 | 0.017 | 0.000 | 0.000 | 0.000 | 0.001 | 0.000 | 0.001 | 6.4 | 0.107 |
| 8.0 | 0.001 | 0.000 | 0.000 | 0.000 | 0.001 | 0.000 | 0.000 | 0.000 | 0.000 | 0.000 | 0.000 | 1.57 | 0.0255 |
| 13.4 | 0.000 | 0.000 | 0.000 | 0.000 | 0.000 | 0.000 | 0.000 | 0.000 | 0.000 | 0.001 | 0.000 | 30.8 | 1.85 |
| 13.6 | 0.000 | 0.000 | 0.000 | 0.000 | 0.000 | 0.000 | 0.000 | 0.000 | 0.000 | 0.028 | 0.000 | 127 | 7.61 |
| 13.8 | 0.000 | 0.000 | 0.000 | 0.000 | 0.000 | 0.000 | 0.000 | 0.001 | 0.001 | 0.190 | 0.000 | 320 | 19.2 |
| 14.0 | 0.001 | 0.000 | 0.000 | 0.001 | 0.001 | 0.000 | 0.001 | 0.002 | 0.002 | 0.454 | 0.000 | 505 | 30.3 |
| 14.2 | 0.001 | 0.000 | 0.000 | 0.002 | 0.001 | 0.000 | 0.002 | 0.002 | 0.001 | 0.450 | 0.000 | 503 | 30.2 |
| 14.4 | 0.001 | 0.000 | 0.000 | 0.001 | 0.000 | 0.000 | 0.001 | 0.001 | 0.001 | 0.185 | 0.000 | 317 | 19 |
| 14.6 | 0.000 | 0.000 | 0.000 | 0.000 | 0.000 | 0.000 | 0.000 | 0.000 | 0.000 | 0.027 | 0.000 | 125 | 7.47 |
| 14.8 | 0.000 | 0.000 | 0.000 | 0.000 | 0.000 | 0.000 | 0.000 | 0.000 | 0.000 | 0.001 | 0.000 | 30 | 1.8 |
| 17.4 | 0.006 | 0.001 | 0.000 | 0.016 | 0.000 | 0.000 | 0.000 | 0.000 | 0.000 | 0.000 | 0.000 | 63.9 | 1.16 |
| 17.6 | 0.072 | 0.012 | 0.002 | 0.189 | 0.005 | 0.000 | 0.001 | 0.001 | 0.001 | 0.000 | 0.000 | 164 | 2.98 |
| 17.8 | 0.184 | 0.030 | 0.005 | 0.481 | 0.012 | 0.000 | 0.002 | 0.003 | 0.002 | 0.001 | 0.000 | 238 | 4.33 |
| 18.0 | 0.109 | 0.018 | 0.003 | 0.285 | 0.007 | 0.000 | 0.002 | 0.001 | 0.002 | 0.001 | 0.000 | 194 | 3.55 |
| 18.2 | 0.016 | 0.003 | 0.000 | 0.041 | 0.001 | 0.000 | 0.000 | 0.000 | 0.000 | 0.000 | 0.000 | 89.7 | 1.65 |
| 18.4 | 0.001 | 0.000 | 0.000 | 0.001 | 0.000 | 0.000 | 0.000 | 0.000 | 0.000 | 0.000 | 0.000 | 23.4 | 0.433 |

The peaks at 1.5 keV are below. A peak's place in LAK is the energy that has the same share of the electrons above it.

| Phase | Binding energy (eV) | In LAK (eV) | Height (b/eV per atom) | Made of |
| --- | --- | --- | --- | --- |
| NiH6Br2N2 | 1.7 ± <0.1 | 1.7 | 487 | Br p 65%, Ni d 33% |
| NiH6Br2N2 | 2.8 ± 0.1 | 2.9 | 354 | Ni d 65%, Br p 32% |
| NiH6Br2N2 | 4.7 ± <0.1 | 4.7 | 142 | Ni d 59%, Br p 26%, Ni s 10% |
| NiH6Br2N2 | 7.2 ± <0.1 | 7.2 | 34.4 | N p 40%, Br p 23%, Ni d 18%, Br s 11% |
| NiH6Br2N2 | 14.1 ± <0.1 | 14.1 | 533 | Br s 99% |
| NiH6Br2N2 | 17.8 ± 0.3 | 18.1 | 238 | N s 97% |

### Ni, a competing phase

In r²SCAN, on a 18×18×18 mesh, the Fermi level is at 8.3679 eV. The settings and the last cycles are below, and then, as a sample of VASP's projections, those of the highest filled band of spin up at the first k-point. The atoms are 1 Ni, in that order.

```
ENCUT = 500
ISMEAR = 0
SIGMA = 0.1
ISPIN = 2
METAGGA = R2SCAN
LORBIT = 1
RWIGS = 1.24

       N       E                     dE             d eps       ncg     rms          rms(c)
DAV:  16    -0.128661692057E+02    0.19043E-05   -0.38907E-07 13836   0.342E-02    0.809E-03
DAV:  17    -0.128661683096E+02    0.89607E-06   -0.72796E-07  9398   0.762E-02
   1 F= -.12866168E+02 E0= -.12863513E+02  d E =-.531140E-02  mag=     0.7587

band    10 # energy    6.61284097 # occ.  1.00000000
ion      s     py     pz     px    dxy    dyz    dz2    dxz  x2-y2  fy3x2   fxyz   fyz2    fz3   fxz2   fzx2    fx3    tot
    1  0.000  0.000  0.000  0.000  0.000  0.000  0.000  0.000  0.979  0.000  0.000  0.000  0.000  0.000  0.000  0.000  0.979
```

In LAK, on a 18×18×18 mesh, the Fermi level is at 9.0058 eV. The settings and the last cycles are below, and then, as a sample of VASP's projections, those of the highest filled band of spin up at the first k-point. The atoms are 1 Ni, in that order.

```
ENCUT = 500
ISMEAR = 0
SIGMA = 0.1
ISPIN = 2
METAGGA = LAK
LORBIT = 1
RWIGS = 1.24

       N       E                     dE             d eps       ncg     rms          rms(c)
DAV:  20     0.793949196135E+01   -0.30141E-05   -0.69955E-08  9164   0.931E-03    0.360E-04
DAV:  21     0.793949267716E+01    0.71581E-06   -0.31418E-08  9080   0.900E-03
   1 F= 0.79394927E+01 E0= 0.79417211E+01  d E =-.445687E-02  mag=     0.7990

band    10 # energy    6.80260785 # occ.  1.00000000
ion      s     py     pz     px    dxy    dyz    dz2    dxz  x2-y2  fy3x2   fxyz   fyz2    fz3   fxz2   fzx2    fx3    tot
    1  0.000  0.000  0.000  0.000  0.000  0.000  0.980  0.000  0.000  0.000  0.000  0.000  0.000  0.000  0.000  0.000  0.980
```

The filled states of r²SCAN, per eV and atom, summed from VASP's projections with a Gaussian of standard deviation 0.15 eV, and the two spectra in barns per eV and atom, are below. Rows with next to no filled states are left out.

| Binding energy (eV) | Ni s | Ni p | Ni d | Ni f | At 1.5 keV | At 6 keV |
| --- | --- | --- | --- | --- | --- | --- |
| -0.4 | 0.000 | 0.000 | 0.008 | 0.000 | 45.5 | 0.275 |
| -0.2 | 0.002 | 0.004 | 0.110 | 0.000 | 156 | 0.95 |
| 0.0 | 0.009 | 0.019 | 0.485 | 0.002 | 341 | 2.05 |
| 0.2 | 0.014 | 0.028 | 0.838 | 0.003 | 512 | 3 |
| 0.4 | 0.010 | 0.022 | 0.847 | 0.003 | 614 | 3.48 |
| 0.6 | 0.010 | 0.026 | 0.918 | 0.003 | 729 | 4 |
| 0.8 | 0.013 | 0.028 | 1.182 | 0.004 | 976 | 5.13 |
| 1.0 | 0.011 | 0.033 | 1.990 | 0.005 | 1350 | 6.79 |
| 1.2 | 0.008 | 0.039 | 2.753 | 0.007 | 1660 | 8.18 |
| 1.4 | 0.009 | 0.044 | 2.579 | 0.007 | 1760 | 8.71 |
| 1.6 | 0.013 | 0.060 | 2.419 | 0.008 | 1710 | 8.77 |
| 1.8 | 0.016 | 0.072 | 2.337 | 0.009 | 1650 | 8.76 |
| 2.0 | 0.019 | 0.084 | 2.250 | 0.009 | 1550 | 8.57 |
| 2.2 | 0.018 | 0.095 | 1.952 | 0.009 | 1420 | 8.03 |
| 2.4 | 0.013 | 0.090 | 1.690 | 0.009 | 1300 | 7.39 |
| 2.6 | 0.010 | 0.081 | 1.675 | 0.008 | 1270 | 7.13 |
| 2.8 | 0.011 | 0.082 | 1.872 | 0.007 | 1310 | 7.28 |
| 3.0 | 0.014 | 0.087 | 1.915 | 0.007 | 1320 | 7.43 |
| 3.2 | 0.016 | 0.092 | 1.738 | 0.007 | 1250 | 7.27 |
| 3.4 | 0.017 | 0.091 | 1.574 | 0.006 | 1150 | 6.85 |
| 3.6 | 0.017 | 0.082 | 1.393 | 0.005 | 1030 | 6.35 |
| 3.8 | 0.021 | 0.074 | 1.198 | 0.005 | 912 | 6.01 |
| 4.0 | 0.032 | 0.074 | 1.052 | 0.004 | 829 | 6 |
| 4.2 | 0.041 | 0.070 | 0.983 | 0.003 | 792 | 6.37 |
| 4.4 | 0.059 | 0.067 | 1.009 | 0.003 | 790 | 7.11 |
| 4.6 | 0.087 | 0.070 | 1.013 | 0.003 | 774 | 7.84 |
| 4.8 | 0.097 | 0.059 | 0.876 | 0.002 | 700 | 8.04 |
| 5.0 | 0.099 | 0.052 | 0.637 | 0.001 | 580 | 7.81 |
| 5.2 | 0.111 | 0.054 | 0.438 | 0.001 | 459 | 7.48 |
| 5.4 | 0.114 | 0.053 | 0.305 | 0.001 | 352 | 6.86 |
| 5.6 | 0.090 | 0.038 | 0.178 | 0.000 | 256 | 5.86 |
| 5.8 | 0.076 | 0.032 | 0.091 | 0.000 | 187 | 5.06 |
| 6.0 | 0.084 | 0.034 | 0.061 | 0.000 | 151 | 4.71 |
| 6.2 | 0.082 | 0.033 | 0.042 | 0.000 | 127 | 4.35 |
| 6.4 | 0.062 | 0.024 | 0.025 | 0.000 | 104 | 3.8 |
| 6.6 | 0.055 | 0.019 | 0.017 | 0.000 | 90.9 | 3.5 |
| 6.8 | 0.068 | 0.022 | 0.016 | 0.000 | 87.6 | 3.51 |
| 7.0 | 0.066 | 0.020 | 0.012 | 0.000 | 82.6 | 3.41 |
| 7.2 | 0.055 | 0.016 | 0.008 | 0.000 | 73 | 3.09 |
| 7.4 | 0.049 | 0.012 | 0.006 | 0.000 | 65.6 | 2.85 |
| 7.6 | 0.053 | 0.012 | 0.005 | 0.000 | 63.1 | 2.81 |
| 7.8 | 0.056 | 0.012 | 0.004 | 0.000 | 60.4 | 2.74 |
| 8.0 | 0.046 | 0.009 | 0.002 | 0.000 | 54.6 | 2.52 |
| 8.2 | 0.041 | 0.007 | 0.002 | 0.000 | 49.4 | 2.32 |
| 8.4 | 0.045 | 0.007 | 0.001 | 0.000 | 46.6 | 2.22 |
| 8.6 | 0.041 | 0.005 | 0.001 | 0.000 | 43.2 | 2.08 |
| 8.8 | 0.036 | 0.004 | 0.001 | 0.000 | 38.7 | 1.89 |
| 9.0 | 0.034 | 0.003 | 0.000 | 0.000 | 34.4 | 1.7 |
| 9.2 | 0.031 | 0.002 | 0.000 | 0.000 | 30.4 | 1.52 |
| 9.4 | 0.026 | 0.001 | 0.000 | 0.000 | 25.4 | 1.28 |
| 9.6 | 0.020 | 0.001 | 0.000 | 0.000 | 19.5 | 0.993 |
| 9.8 | 0.014 | 0.000 | 0.000 | 0.000 | 13.2 | 0.675 |
| 10.0 | 0.006 | 0.000 | 0.000 | 0.000 | 7.23 | 0.372 |

The peaks at 1.5 keV are below. A peak's place in LAK is the energy that has the same share of the electrons above it.

| Phase | Binding energy (eV) | In LAK (eV) | Height (b/eV per atom) | Made of |
| --- | --- | --- | --- | --- |
| Ni | 1.4 ± 0.3 | 1.7 | 1760 | Ni d 97% |

### NiBr2, a competing phase

In r²SCAN+U, on a 9×9×5 mesh, the highest filled level is at 1.5203 eV. The settings and the last cycles are below, and then, as a sample of VASP's projections, those of the highest filled band of spin up at the first k-point. The atoms are 1 Ni, 2 Br, in that order.

```
ENCUT = 500
ISMEAR = 0
SIGMA = 0.03
ISPIN = 2
LDAU = True
LDAUL = 2 -1
LDAUU = 2.2 0.0
METAGGA = R2SCAN
LORBIT = 1
RWIGS = 1.24 1.2

       N       E                     dE             d eps       ncg     rms          rms(c)
DAV:  17    -0.406022835625E+02    0.44914E-05   -0.48809E-06  4768   0.146E-01    0.361E-03
DAV:  18    -0.406022825963E+02    0.96617E-06   -0.84042E-07  3248   0.421E-02
   1 F= -.40602283E+02 E0= -.40602283E+02  d E =-.552692E-26  mag=     2.0000

band    17 # energy    1.43278193 # occ.  1.00000000
ion      s     py     pz     px    dxy    dyz    dz2    dxz  x2-y2  fy3x2   fxyz   fyz2    fz3   fxz2   fzx2    fx3    tot
    1  0.000  0.000  0.000  0.000  0.034  0.031  0.000  0.010  0.105  0.000  0.000  0.000  0.000  0.000  0.000  0.000  0.179
    2  0.000  0.215  0.000  0.070  0.000  0.000  0.000  0.000  0.000  0.000  0.000  0.000  0.000  0.000  0.000  0.000  0.285
    3  0.000  0.215  0.000  0.070  0.000  0.000  0.000  0.000  0.000  0.000  0.000  0.000  0.000  0.000  0.000  0.000  0.285
tot    0.000  0.431  0.000  0.139  0.034  0.031  0.000  0.010  0.105  0.000  0.000  0.000  0.000  0.000  0.000  0.000  0.750
```

In LAK+U, on a 9×9×5 mesh, the highest filled level is at 1.6075 eV. The settings and the last cycles are below, and then, as a sample of VASP's projections, those of the highest filled band of spin up at the first k-point. The atoms are 1 Ni, 2 Br, in that order.

```
ENCUT = 500
ISMEAR = 0
SIGMA = 0.03
ISPIN = 2
LDAU = True
LDAUL = 2 -1
LDAUU = 2.2 0.0
METAGGA = LAK
LORBIT = 1
RWIGS = 1.24 1.2

       N       E                     dE             d eps       ncg     rms          rms(c)
DAV:  17     0.412893558625E+02    0.33572E-05   -0.62380E-06  4512   0.127E-01    0.529E-03
DAV:  18     0.412893532141E+02   -0.26485E-05   -0.15355E-06  3408   0.830E-02
   1 F= 0.41289353E+02 E0= 0.41289353E+02  d E =-.165019E-26  mag=     2.0000

band    17 # energy    1.52003747 # occ.  1.00000000
ion      s     py     pz     px    dxy    dyz    dz2    dxz  x2-y2  fy3x2   fxyz   fyz2    fz3   fxz2   fzx2    fx3    tot
    1  0.000  0.000  0.000  0.000  0.029  0.036  0.000  0.010  0.102  0.000  0.000  0.000  0.000  0.000  0.000  0.000  0.176
    2  0.000  0.222  0.000  0.063  0.000  0.000  0.000  0.000  0.000  0.000  0.000  0.000  0.000  0.000  0.000  0.000  0.285
    3  0.000  0.222  0.000  0.063  0.000  0.000  0.000  0.000  0.000  0.000  0.000  0.000  0.000  0.000  0.000  0.000  0.285
tot    0.000  0.443  0.000  0.126  0.029  0.036  0.000  0.010  0.102  0.000  0.000  0.000  0.000  0.000  0.000  0.000  0.746
```

The filled states of r²SCAN+U, per eV and atom, summed from VASP's projections with a Gaussian of standard deviation 0.15 eV, and the two spectra in barns per eV and atom, are below. Rows with next to no filled states are left out.

| Binding energy (eV) | Ni s | Ni p | Ni d | Br s | Br p | Br d | At 1.5 keV | At 6 keV |
| --- | --- | --- | --- | --- | --- | --- | --- | --- |
| -0.4 | 0.000 | 0.000 | 0.000 | 0.000 | 0.001 | 0.000 | 18.9 | 0.46 |
| -0.2 | 0.000 | 0.000 | 0.005 | 0.000 | 0.017 | 0.000 | 83.7 | 2.03 |
| 0.0 | 0.000 | 0.000 | 0.030 | 0.000 | 0.114 | 0.000 | 246 | 5.98 |
| 0.2 | 0.000 | 0.001 | 0.089 | 0.000 | 0.342 | 0.000 | 500 | 12.2 |
| 0.4 | 0.000 | 0.004 | 0.150 | 0.001 | 0.598 | 0.001 | 731 | 17.9 |
| 0.6 | 0.001 | 0.010 | 0.144 | 0.002 | 0.617 | 0.001 | 826 | 20.2 |
| 0.8 | 0.001 | 0.014 | 0.133 | 0.002 | 0.539 | 0.002 | 820 | 19.8 |
| 1.0 | 0.001 | 0.015 | 0.175 | 0.003 | 0.492 | 0.002 | 841 | 19.6 |
| 1.2 | 0.001 | 0.019 | 0.287 | 0.004 | 0.560 | 0.002 | 948 | 20.9 |
| 1.4 | 0.002 | 0.021 | 0.461 | 0.004 | 0.631 | 0.002 | 1090 | 22.7 |
| 1.6 | 0.002 | 0.022 | 0.609 | 0.004 | 0.614 | 0.003 | 1210 | 23.7 |
| 1.8 | 0.005 | 0.026 | 0.747 | 0.005 | 0.613 | 0.003 | 1280 | 24 |
| 2.0 | 0.009 | 0.030 | 0.817 | 0.005 | 0.604 | 0.004 | 1290 | 23.4 |
| 2.2 | 0.010 | 0.027 | 0.774 | 0.005 | 0.523 | 0.004 | 1230 | 21.6 |
| 2.4 | 0.008 | 0.027 | 0.762 | 0.004 | 0.478 | 0.004 | 1120 | 19 |
| 2.6 | 0.011 | 0.019 | 0.677 | 0.004 | 0.341 | 0.003 | 1020 | 16.1 |
| 2.8 | 0.020 | 0.015 | 0.907 | 0.005 | 0.279 | 0.004 | 985 | 14 |
| 3.0 | 0.017 | 0.013 | 1.015 | 0.005 | 0.243 | 0.004 | 932 | 12.1 |
| 3.2 | 0.008 | 0.010 | 0.784 | 0.003 | 0.173 | 0.003 | 817 | 10.3 |
| 3.4 | 0.008 | 0.011 | 0.655 | 0.003 | 0.179 | 0.004 | 707 | 9.81 |
| 3.6 | 0.007 | 0.017 | 0.410 | 0.005 | 0.225 | 0.003 | 658 | 11.2 |
| 3.8 | 0.009 | 0.028 | 0.302 | 0.010 | 0.344 | 0.003 | 663 | 13.6 |
| 4.0 | 0.022 | 0.028 | 0.236 | 0.015 | 0.381 | 0.003 | 658 | 15.2 |
| 4.2 | 0.042 | 0.013 | 0.175 | 0.019 | 0.310 | 0.003 | 619 | 15.2 |
| 4.4 | 0.057 | 0.003 | 0.175 | 0.018 | 0.267 | 0.003 | 613 | 14.7 |
| 4.6 | 0.058 | 0.003 | 0.327 | 0.016 | 0.278 | 0.003 | 700 | 14.6 |
| 4.8 | 0.043 | 0.004 | 0.678 | 0.011 | 0.271 | 0.004 | 829 | 14.1 |
| 5.0 | 0.031 | 0.004 | 1.057 | 0.005 | 0.272 | 0.005 | 822 | 12.1 |
| 5.2 | 0.019 | 0.002 | 0.549 | 0.002 | 0.152 | 0.003 | 567 | 7.84 |
| 5.4 | 0.005 | 0.000 | 0.066 | 0.000 | 0.027 | 0.000 | 244 | 3.39 |
| 5.6 | 0.000 | 0.000 | 0.002 | 0.000 | 0.001 | 0.000 | 61.8 | 0.898 |
| 13.8 | 0.000 | 0.000 | 0.000 | 0.023 | 0.000 | 0.000 | 203 | 12.2 |
| 14.0 | 0.000 | 0.002 | 0.003 | 0.283 | 0.000 | 0.000 | 616 | 36.9 |
| 14.2 | 0.001 | 0.006 | 0.010 | 0.905 | 0.002 | 0.000 | 1190 | 71 |
| 14.4 | 0.003 | 0.011 | 0.014 | 1.319 | 0.003 | 0.000 | 1530 | 91.6 |
| 14.6 | 0.005 | 0.010 | 0.008 | 1.054 | 0.003 | 0.000 | 1390 | 83 |
| 14.8 | 0.007 | 0.005 | 0.002 | 0.555 | 0.002 | 0.000 | 963 | 57.6 |
| 15.0 | 0.008 | 0.003 | 0.000 | 0.338 | 0.002 | 0.000 | 597 | 35.8 |
| 15.2 | 0.008 | 0.001 | 0.000 | 0.242 | 0.002 | 0.000 | 371 | 22.2 |
| 15.4 | 0.005 | 0.000 | 0.000 | 0.132 | 0.001 | 0.000 | 213 | 12.7 |
| 15.6 | 0.001 | 0.000 | 0.000 | 0.037 | 0.000 | 0.000 | 94.8 | 5.68 |
| 15.8 | 0.000 | 0.000 | 0.000 | 0.004 | 0.000 | 0.000 | 29.2 | 1.75 |

The peaks at 1.5 keV are below. A peak's place in LAK is the energy that has the same share of the electrons above it.

| Phase | Binding energy (eV) | In LAK (eV) | Height (b/eV per atom) | Made of |
| --- | --- | --- | --- | --- |
| NiBr2 | 1.9 ± <0.1 | 1.9 | 1300 | Br p 58%, Ni d 39% |
| NiBr2 | 4.9 ± <0.1 | 4.9 | 855 | Ni d 57%, Br p 37% |
| NiBr2 | 14.4 ± <0.1 | 14.4 | 1530 | Br s 99% |

### N2, a competing phase

In r²SCAN, on a 5×5×5 mesh, the highest filled level is at -6.0737 eV. The settings and the last cycles are below, and then, as a sample of VASP's projections, those of the highest filled band at the first k-point. The atoms are 8 N, in that order.

```
ENCUT = 500
ISMEAR = 0
SIGMA = 0.03
METAGGA = R2SCAN
LORBIT = 1
RWIGS = 0.85

       N       E                     dE             d eps       ncg     rms          rms(c)
DAV:   7    -0.736256191751E+02    0.11552E-04   -0.80153E-07   600   0.988E-03    0.607E-04
DAV:   8    -0.736256242026E+02   -0.50276E-05   -0.20769E-07   536   0.634E-03
   1 F= -.73625624E+02 E0= -.73625624E+02  d E =-.365258E-24

band    20 # energy   -6.10471574 # occ.  2.00000000
ion      s     py     pz     px    dxy    dyz    dz2    dxz  x2-y2    tot
    1  0.010  0.029  0.028  0.027  0.000  0.001  0.000  0.001  0.000  0.096
    2  0.010  0.029  0.028  0.027  0.000  0.001  0.000  0.001  0.000  0.096
    3  0.010  0.029  0.028  0.027  0.000  0.001  0.000  0.001  0.000  0.096
    4  0.010  0.029  0.028  0.027  0.000  0.001  0.000  0.001  0.000  0.096
    5  0.010  0.029  0.028  0.027  0.000  0.001  0.000  0.001  0.000  0.096
    6  0.010  0.029  0.028  0.027  0.000  0.001  0.000  0.001  0.000  0.096
    7  0.010  0.029  0.028  0.027  0.000  0.001  0.000  0.001  0.000  0.096
    8  0.010  0.029  0.028  0.027  0.000  0.001  0.000  0.001  0.000  0.096
tot    0.078  0.234  0.227  0.217  0.004  0.005  0.000  0.004  0.000  0.769
```

In LAK, on a 5×5×5 mesh, the highest filled level is at -6.1609 eV. The settings and the last cycles are below, and then, as a sample of VASP's projections, those of the highest filled band at the first k-point. The atoms are 8 N, in that order.

```
ENCUT = 500
ISMEAR = 0
SIGMA = 0.03
METAGGA = LAK
LORBIT = 1
RWIGS = 0.85

       N       E                     dE             d eps       ncg     rms          rms(c)
DAV:   7    -0.671865706994E+02    0.34376E-04   -0.28862E-06   600   0.179E-02    0.852E-04
DAV:   8    -0.671865737359E+02   -0.30365E-05   -0.72159E-07   544   0.132E-02
   1 F= -.67186574E+02 E0= -.67186574E+02  d E =-.903107E-12

band    20 # energy   -6.19480871 # occ.  2.00000000
ion      s     py     pz     px    dxy    dyz    dz2    dxz  x2-y2    tot
    1  0.010  0.028  0.027  0.029  0.001  0.001  0.000  0.000  0.000  0.096
    2  0.010  0.028  0.027  0.029  0.001  0.001  0.000  0.000  0.000  0.096
    3  0.010  0.028  0.027  0.029  0.001  0.001  0.000  0.000  0.000  0.096
    4  0.010  0.028  0.027  0.029  0.001  0.001  0.000  0.000  0.000  0.096
    5  0.010  0.028  0.027  0.029  0.001  0.001  0.000  0.000  0.000  0.096
    6  0.010  0.028  0.027  0.029  0.001  0.001  0.000  0.000  0.000  0.096
    7  0.010  0.028  0.027  0.029  0.001  0.001  0.000  0.000  0.000  0.096
    8  0.010  0.028  0.027  0.029  0.001  0.001  0.000  0.000  0.000  0.096
tot    0.076  0.228  0.217  0.235  0.005  0.004  0.000  0.004  0.000  0.769
```

The filled states of r²SCAN, per eV and atom, summed from VASP's projections with a Gaussian of standard deviation 0.15 eV, and the two spectra in barns per eV and atom, are below. Rows with next to no filled states are left out.

| Binding energy (eV) | N s | N p | N d | At 1.5 keV | At 6 keV |
| --- | --- | --- | --- | --- | --- |
| -0.4 | 0.001 | 0.010 | 0.000 | 16 | 0.213 |
| -0.2 | 0.025 | 0.232 | 0.005 | 52 | 0.691 |
| 0.0 | 0.113 | 1.064 | 0.021 | 97.3 | 1.29 |
| 0.2 | 0.127 | 1.258 | 0.026 | 108 | 1.41 |
| 0.4 | 0.053 | 0.581 | 0.013 | 73.6 | 0.956 |
| 0.6 | 0.014 | 0.181 | 0.005 | 34.6 | 0.434 |
| 0.8 | 0.004 | 0.066 | 0.002 | 18.1 | 0.178 |
| 1.0 | 0.002 | 0.260 | 0.010 | 27.5 | 0.171 |
| 1.2 | 0.005 | 1.319 | 0.052 | 54.1 | 0.313 |
| 1.4 | 0.013 | 1.986 | 0.077 | 76.5 | 0.469 |
| 1.6 | 0.023 | 1.841 | 0.070 | 75.8 | 0.498 |
| 1.8 | 0.015 | 1.055 | 0.039 | 51.9 | 0.357 |
| 2.0 | 0.002 | 0.183 | 0.007 | 23 | 0.161 |
| 2.2 | 0.000 | 0.007 | 0.000 | 6.16 | 0.0434 |
| 3.2 | 0.001 | 0.000 | 0.000 | 30.7 | 0.54 |
| 3.4 | 0.031 | 0.010 | 0.000 | 149 | 2.62 |
| 3.6 | 0.425 | 0.141 | 0.004 | 399 | 7.03 |
| 3.8 | 1.247 | 0.415 | 0.011 | 591 | 10.4 |
| 4.0 | 0.714 | 0.239 | 0.006 | 482 | 8.47 |
| 4.2 | 0.075 | 0.025 | 0.001 | 215 | 3.78 |
| 4.4 | 0.001 | 0.000 | 0.000 | 52.4 | 0.921 |
| 18.6 | 0.003 | 0.001 | 0.000 | 88.9 | 1.56 |
| 18.8 | 0.134 | 0.055 | 0.006 | 354 | 6.21 |
| 19.0 | 1.203 | 0.495 | 0.058 | 763 | 13.4 |
| 19.2 | 1.870 | 0.769 | 0.091 | 890 | 15.6 |
| 19.4 | 0.503 | 0.207 | 0.024 | 562 | 9.86 |
| 19.6 | 0.023 | 0.010 | 0.001 | 192 | 3.37 |

The peaks at 1.5 keV are below. A peak's place in LAK is the energy that has the same share of the electrons above it.

| Phase | Binding energy (eV) | In LAK (eV) | Height (b/eV per atom) | Made of |
| --- | --- | --- | --- | --- |
| N2 | 0.1 ± <0.1 | 0.1 | 109 | N s 65%, N p 35% |
| N2 | 1.5 ± <0.1 | 1.5 | 79.5 | N p 85%, N s 15% |
| N2 | 3.8 ± 0.2 | 4.0 | 591 | N s 98% |
| N2 | 19.2 ± 0.4 | 19.6 | 890 | N s 98% |

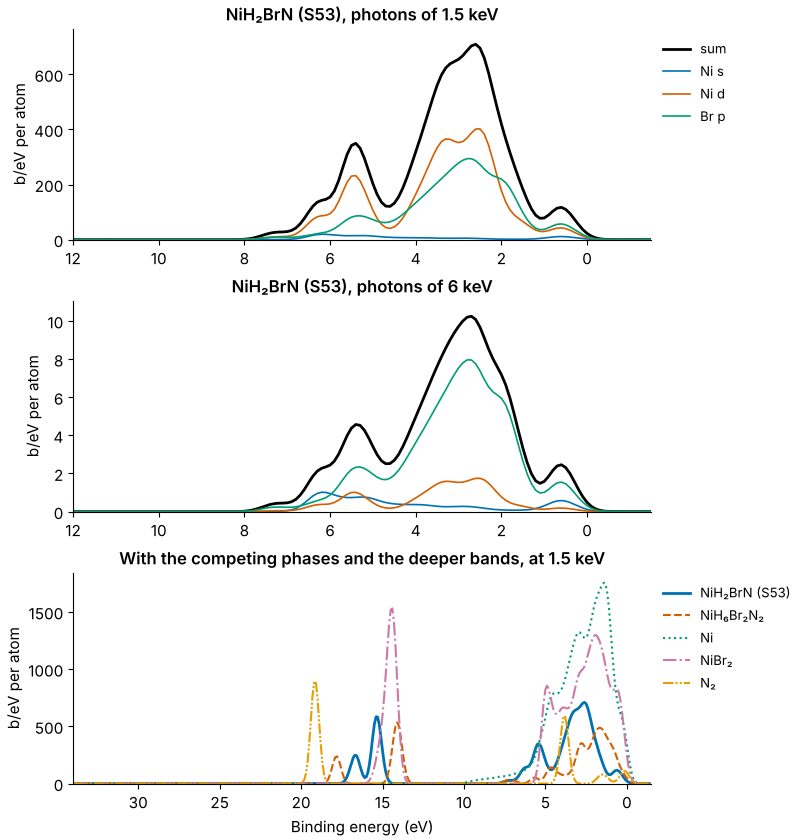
The valence photoemission of NiH2BrN (S53) in r²SCAN+U (with no U in Ni) without spin–orbit coupling, by orbital at two photon energies, and beside its competing phases. Each crystal's energies are counted from its own valence top, or Fermi level if it has no gap, and lines are drawn 0.6 eV wide. The first two panels are scaled to the upper band, so a deeper peak may run off them.


Each is the whole time from the start to the converged result. Like runs can differ several times over from one machine to another.

```
```

## X-ray absorption at the K edges of NiH2BrN, polymorph S53

At a K edge an X-ray lifts a 1s electron into the empty states that have p character at the same atom. The edge's place follows the atom's charge, and its shape the neighbours' arrangement, so it is a fingerprint of the site that needs no long-range order. An electron-loss spectrum at small angles has the same shape.

The hole pulls those states down, so it is put in. For each absorbing site a supercell is converged in r²SCAN+U at a cutoff of 450 eV, with the atoms held and one electron taken from that atom's 1s shell. With that density held, many more bands are found on a mesh at least as fine, and VASP sums the dipole transitions into the imaginary permittivity ε₂. It prints that multiplied by the factor CH_AMPLIFICATION, and the cross-section is σ = ωε₂V/c, with V the supercell's volume.

A transition's energy is the cost of making the hole, plus the empty level's own energy, which in a metal is counted from the Fermi level. That holds a constant of the absorber's PAW file, so only differences between crystals have meaning. The absorbing atom can have a fuller PAW file than the others, with its hole or without, so one supercell's energy and count of electrons can differ from one absorbing element to the next. The holes are made on sites that are picked to differ in the ground state's core levels and in neighbours, and each stands for the sites that are most like it in both. Quadrupole transitions, spin–orbit coupling, vibrations, multiplets and the hole's lifetime are left out.

Polymorph S53 has the space group I4/mmm and 20 atoms in its cell. Taken as metals: Ni.

Spins in S53 are collinear and opposed, the lowest order found in this cell; in NiH6Br2N2 are parallel (ferromagnetic), as relaxed, which need not be the lowest order; in Ni are parallel (ferromagnetic), as relaxed, which need not be the lowest order; in NiBr2 are parallel (ferromagnetic), as relaxed, which need not be the lowest order. The atoms of S53 stay where they were relaxed with parallel spins, and ± leaves out relaxing them again. A hole's supercell may have them parallel. U − J is 2.2 eV on Ni (set by HSE06's moment), in r²SCAN and LAK alike. The orbitals' filling isn't controlled, so a shell that can be filled in several ways need not be in the lowest, or in the same one in every run. There is no Hubbard U in Ni, since metals and phases without spin get none, so a comparison between a phase with it and one without mixes two methods, which ± leaves out.

For reference, NiH6Br2N2, Ni, NiBr2 and N2 are relaxed in the same way and put through the same calculation, but for the U. They made up the lowest mixture of competing phases at 0 K in the learned potential of the structure search. DFT may favour another mixture, so a sample that split could hold other phases, with other spectra.

### NiH2BrN, polymorph S53

Within 0.02 Å its space group is I4/mmm, and its cell of 20 atoms has these vectors in Å, which fix x, y and z: a₁ = (-4.0544, 4.0544, 3.7603); a₂ = (4.0544, -4.0544, 3.7603); a₃ = (4.0544, 4.0544, -3.7603). Each atom's number in VASP's tables for this cell (a supercell has its own), its site and its fractional coordinates are:

(This output is printed above, under “Field gradients and hyperfine fields at the nuclei of NiH2BrN, polymorph S53”.)

(This table is printed above, under “Field gradients and hyperfine fields at the nuclei of NiH2BrN, polymorph S53”.)

Its holes are made in a supercell of 80 atoms, in which a hole's images lie at least 11.1 Å away. The electron leaves the cell, whose charge a uniform background cancels.

With this electronic permittivity, from r²SCAN for independent particles, the images' energy is 0.479 eV.

(This output is printed above, under “Core-level photoemission of NiH2BrN, polymorph S53”.)

A hole in N1's 1s shell, on a 3×3×3 mesh, with a net moment of 32 μB before it. The net moment is held, since making a hole flips no spin. The settings with the hole are below, and then the last cycles without it and with it.

(This output is printed above, under “Core-level photoemission of NiH2BrN, polymorph S53”.)

The transitions use 840 bands on a 3×3×3 mesh, and are amplified 6000 times. These are VASP's rows round the strongest, with the energy in eV on its own scale and ε₂ along xx, yy and zz, cut of the off-diagonal columns, which aren't used:

```
    392.041385721983      0.858240792788      0.858240792788      2.909762077346
    392.080621794965      0.753879405936      0.753879405936      2.809963789886
    392.119857867947      0.837612080965      0.837612080965      3.093167263669
    392.159093940929      0.687726964184      0.687726964184      3.273386548117
    392.198330013911      0.614146506887      0.614146506887      2.235245213149
    392.237566086893      0.917885668822      0.917885668822      2.768479973498
    392.276802159874      1.166832538648      1.166832538648      5.441896145392
    392.316038232856      0.994800602379      0.994800602379      5.440841385220
    392.355274305838      0.576161478808      0.576161478808      4.509528930304
    392.394510378820      0.418093390233      0.418093390233      3.731371690637
    392.433746451802      0.481695614343      0.481695614343      1.428374309967
    392.472982524784      0.491983584592      0.491983584592      0.581379309797
    392.512218597765      0.410057723463      0.410057723463      1.199653169504
```

In the strongest row the mean of xx, yy and zz is 2.59, so before any further broadening σ = 392.3 eV × (2.59/6000) × 989 Å³/(ħc = 1973.3 eV Å) = 8.49 Mb, as 1 Å² is 100 Mb. The table's scale differs from the bands' by a constant, and on theirs that row is at 7.55 eV.

With the PAW file's arbitrary constant, the hole changes the energy by (-775.757) − (-690.173) = -85.584 eV, and the lowest empty level is at 3.402 eV. So on the scale with that constant, which isn't the photon's energy, the transitions begin at -82.182 eV. This site stands for N1.

A hole in Ni1's 1s shell, on a 3×3×3 mesh, with a net moment of 32 μB before it. The atom's own moment goes from 1.60 to 0.65 μB. The net moment is held, since making a hole flips no spin. The hole pulls an empty level down to the valence top or below it, and the gap, which is negative if an empty level of one spin lies under a filled one of the other, goes from 1.82 to -1.09 eV. Electrons flow into that level, and the charge may spread. The settings with the hole are below, and then the last cycles without it and with it.

```
ENCUT = 450
LREAL = Auto
NBANDS = 284
ISMEAR = 0
SIGMA = 0.1
ISPIN = 2
LDAU = True
LDAUL = -1 -1 2 2 -1
LDAUU = 0.0 0.0 2.2 2.2 0.0
METAGGA = R2SCAN
ICORELEVEL = 2
CLNT = 3
CLN = 1
CLL = 0
CLZ = 1
NELECT = 512.0
NUPDOWN = 32

       N       E                     dE             d eps       ncg     rms          rms(c)
DAV:  18    -0.690171821242E+03   -0.38497E-03   -0.16203E-03 12820   0.380E-01    0.621E-02
DAV:  19    -0.690171750255E+03    0.70987E-04   -0.22202E-04  6500   0.294E-01
   1 F= -.69017175E+03 E0= -.69017175E+03  d E =-.158776E-19  mag=    32.0000
the core state eigenenergies are
  49-  1s  -8261.2457  2s   -991.0277  2p   -854.9874

       N       E                     dE             d eps       ncg     rms          rms(c)
DAV:  14    -0.109302963480E+04   -0.30199E-03   -0.26353E-03 14390   0.623E-01    0.204E-01
DAV:  15    -0.109302965823E+04   -0.23434E-04   -0.65658E-04 11230   0.375E-01
   1 F= -.10930297E+04 E0= -.10929922E+04  d E =-.749889E-01  mag=    32.0000
```

The transitions use 840 bands on a 3×3×3 mesh, and are amplified 3e+06 times. These are VASP's rows round the strongest, with the energy in eV on its own scale and ε₂ along xx, yy and zz, cut of the off-diagonal columns, which aren't used:

```
   8213.911720355229      0.010859179419      0.733278942190      0.942591626572
   8213.938846541570      0.012380770594      0.707692984929      0.795619026777
   8213.965972727912      0.014014906624      0.674914797248      0.642118557368
   8213.993098914254      0.014169517027      0.647080069422      0.624509306094
   8214.020225100596      0.014281161922      0.695668424670      0.716286947344
   8214.047351286938      0.014839807143      0.824106045708      0.804596253602
   8214.074477473279      0.015141608607      0.914245066613      0.821280082956
   8214.101603659621      0.015792004191      0.850241934085      0.723979717467
   8214.128729845963      0.015915981437      0.699586052183      0.561290352232
   8214.155856032303      0.013812351432      0.592674640689      0.488645321488
   8214.182982218645      0.010864711365      0.557469593677      0.564282827228
   8214.210108404986      0.009270968812      0.567497466398      0.662980859766
   8214.237234591328      0.009532165035      0.559938612318      0.630909466155
```

In the strongest row the mean of xx, yy and zz is 0.584, so before any further broadening σ = 8214.1 eV × (0.584/3e+06) × 989 Å³/(ħc = 1973.3 eV Å) = 0.0801 Mb, as 1 Å² is 100 Mb. The table's scale differs from the bands' by a constant, and on theirs that row is at 10.31 eV.

With the PAW file's arbitrary constant, the hole changes the energy by (-1092.992) − (-690.172) = -402.820 eV, and the lowest empty level is at 0.880 eV. So on the scale with that constant, which isn't the photon's energy, the transitions begin at -401.941 eV. This site stands for Ni1.

A hole in Br1's 1s shell, on a 3×3×3 mesh, with a net moment of 32 μB before it. The net moment is held, since making a hole flips no spin. The settings with the hole are below, and then the last cycles without it and with it.

```
ENCUT = 450
LREAL = Auto
NBANDS = 284
ISMEAR = 0
SIGMA = 0.03
ISPIN = 2
LDAU = True
LDAUL = -1 -1 2 -1 -1
LDAUU = 0.0 0.0 2.2 0.0 0.0
METAGGA = R2SCAN
ICORELEVEL = 2
CLNT = 4
CLN = 1
CLL = 0
CLZ = 1
NELECT = 512.0
NUPDOWN = 32

       N       E                     dE             d eps       ncg     rms          rms(c)
DAV:  18    -0.690181220014E+03   -0.16860E-03   -0.37357E-04  5400   0.319E-01    0.274E-02
DAV:  19    -0.690181236828E+03   -0.16814E-04   -0.20228E-04  4635   0.153E-01
   1 F= -.69018124E+03 E0= -.69018124E+03  d E =-.534303E-47  mag=    32.0000
the core state eigenenergies are
  65-  1s -13385.6584  2s  -1751.1651  2p  -1548.1733  3s   -241.2991  3p   -175.9482
       3d    -67.3639

       N       E                     dE             d eps       ncg     rms          rms(c)
DAV:  11    -0.398047185836E+03   -0.26957E-03   -0.53792E-04  6690   0.278E-01    0.786E-02
DAV:  12    -0.398047217191E+03   -0.31356E-04   -0.27614E-04  5640   0.309E-01
   1 F= -.39804722E+03 E0= -.39804722E+03  d E =-.576761E-31  mag=    32.0000
```

The transitions use 840 bands on a 3×3×3 mesh, and are amplified 7e+06 times. These are VASP's rows round the strongest, with the energy in eV on its own scale and ε₂ along xx, yy and zz, cut of the off-diagonal columns, which aren't used:

```
  13319.829958171062      0.000600965546      0.000600965546      0.000184195049
  13319.856200034816      0.002690112863      0.002690112863      0.000322069899
  13319.882441898570      0.019536666986      0.019536666986      0.000340778107
  13319.908683762324      0.114310299629      0.114310299629      0.000323003807
  13319.934925626078      0.409619765945      0.409619765945      0.000647519964
  13319.961167489830      0.867194150133      0.867194150133      0.001580328358
  13319.987409353584      1.080085931181      1.080085931181      0.004295570728
  13320.013651217338      0.790534737151      0.790534737151      0.023822717549
  13320.039893081092      0.340296115461      0.340296115461      0.128186921875
  13320.066134944846      0.088331136408      0.088331136408      0.427493197607
  13320.092376808600      0.018196632329      0.018196632329      0.835760805968
  13320.118618672353      0.007386214355      0.007386214355      0.954708755383
  13320.144860536107      0.004377541809      0.004377541809      0.639824634767
```

In the strongest row the mean of xx, yy and zz is 0.721, so before any further broadening σ = 13320.0 eV × (0.721/7e+06) × 989 Å³/(ħc = 1973.3 eV Å) = 0.0688 Mb, as 1 Å² is 100 Mb. The table's scale differs from the bands' by a constant, and on theirs that row is at 3.63 eV.

With the PAW file's arbitrary constant, the hole changes the energy by (-398.047) − (-690.181) = 292.134 eV, and the lowest empty level is at 3.478 eV. So on the scale with that constant, which isn't the photon's energy, the transitions begin at 295.612 eV. This site stands for Br1, Br2.

### NiH6Br2N2, a competing phase

Within 0.02 Å its space group is C2/m, and its cell of 11 atoms has these vectors in Å, which fix x, y and z: a₁ = (-0.0816, 0.0000, 3.8209); a₂ = (4.1260, -4.0637, -0.0021); a₃ = (4.1260, 4.0637, -0.0021). Each atom's number in VASP's tables for this cell (a supercell has its own), its site and its fractional coordinates are:

(This output is printed above, under “Field gradients and hyperfine fields at the nuclei of NiH2BrN, polymorph S53”.)

(This table is printed above, under “Field gradients and hyperfine fields at the nuclei of NiH2BrN, polymorph S53”.)

Its holes are made in a supercell of 66 atoms, in which a hole's images lie at least 9.0 Å away. The electron leaves the cell, whose charge a uniform background cancels.

With this electronic permittivity, from r²SCAN for independent particles, the images' energy is 0.648 eV.

(This output is printed above, under “Core-level photoemission of NiH2BrN, polymorph S53”.)

A hole in N1's 1s shell, on a 3×3×3 mesh, with a net moment of 12 μB before it. The net moment is held, since making a hole flips no spin. The settings with the hole are below, and then the last cycles without it and with it.

(This output is printed above, under “Core-level photoemission of NiH2BrN, polymorph S53”.)

The transitions use 600 bands on a 3×3×3 mesh, and are amplified 6000 times. These are VASP's rows round the strongest, with the energy in eV on its own scale and ε₂ along xx, yy and zz, cut of the off-diagonal columns, which aren't used:

```
    390.160084943179      0.008176082504      0.000346626014      0.018423155494
    390.199287797099      0.053716808423      0.005234722755      0.181378257646
    390.238490651020      0.122253585817      0.027982441826      0.832400919030
    390.277693504940      0.131453713728      0.071046215996      2.870337295482
    390.316896358861      0.161744238537      0.166240367550      8.568808014175
    390.356099212781      0.248058393356      0.326607120968     14.492511888735
    390.395302066702      0.305852185826      0.548585453954     15.622146402304
    390.434504920622      0.257407628193      0.603439219158     15.216660342171
    390.473707774543      0.205006891187      0.343824052671     13.096538919219
    390.512910628464      0.249309289411      0.447725610173      7.878810079553
    390.552113482384      0.304760595273      1.245555685896      3.271805875664
    390.591316336305      0.336343625363      2.258754137451      1.928139209671
    390.630519190225      0.299163607014      3.365891640992      1.391029399064
```

In the strongest row the mean of xx, yy and zz is 5.49, so before any further broadening σ = 390.4 eV × (5.49/6000) × 769 Å³/(ħc = 1973.3 eV Å) = 13.9 Mb, as 1 Å² is 100 Mb. The table's scale differs from the bands' by a constant, and on theirs that row is at 5.67 eV.

With the PAW file's arbitrary constant, the hole changes the energy by (-583.907) − (-501.305) = -82.603 eV, and the lowest empty level is at 2.801 eV. So on the scale with that constant, which isn't the photon's energy, the transitions begin at -79.802 eV. This site stands for N1.

A hole in Ni1's 1s shell, on a 3×3×3 mesh, with a net moment of 12 μB before it. The atom's own moment goes from 1.63 to 0.78 μB. The net moment is held, since making a hole flips no spin. The hole pulls an empty level down to the valence top or below it, and the gap, which is negative if an empty level of one spin lies under a filled one of the other, goes from 2.78 to -0.52 eV. Electrons flow into that level, and the charge may spread. The settings with the hole are below, and then the last cycles without it and with it.

```
ENCUT = 450
LREAL = Auto
NBANDS = 160
ISMEAR = 0
SIGMA = 0.1
ISPIN = 2
LDAU = True
LDAUL = -1 -1 2 2 -1
LDAUU = 0.0 0.0 2.2 2.2 0.0
METAGGA = R2SCAN
ICORELEVEL = 2
CLNT = 3
CLN = 1
CLL = 0
CLZ = 1
NELECT = 288.0
NUPDOWN = 12

       N       E                     dE             d eps       ncg     rms          rms(c)
DAV:  16    -0.501299764284E+03   -0.51190E-03   -0.78732E-04 11520   0.674E-01    0.611E-02
DAV:  17    -0.501299805718E+03   -0.41434E-04   -0.22941E-04  6732   0.261E-01
   1 F= -.50129981E+03 E0= -.50129981E+03  d E =-.555421E-24  mag=    11.9996
the core state eigenenergies are
  49-  1s  -8262.2546  2s   -991.9861  2p   -855.9501

       N       E                     dE             d eps       ncg     rms          rms(c)
DAV:  18    -0.902878505938E+03   -0.27014E-03   -0.63738E-04  9828   0.243E-01    0.673E-02
DAV:  19    -0.902878494740E+03    0.11198E-04   -0.64353E-05  6309   0.193E-01
   1 F= -.90287849E+03 E0= -.90285689E+03  d E =-.432141E-01  mag=    12.0000
```

The transitions use 600 bands on a 3×3×3 mesh, and are amplified 3e+06 times. These are VASP's rows round the strongest, with the energy in eV on its own scale and ε₂ along xx, yy and zz, cut of the off-diagonal columns, which aren't used:

```
   8213.008346487853      0.016762605081      0.595106115040      1.059839595878
   8213.035521274887      0.018163538263      0.517985584649      0.875812942969
   8213.062696061919      0.022492381801      0.438903014409      0.712685539161
   8213.089870848953      0.029507820852      0.414611452079      0.712191866253
   8213.117045635987      0.035262027788      0.438906874141      0.934674461054
   8213.144220423021      0.034264033050      0.454589607000      1.217483944284
   8213.171395210054      0.029003800278      0.445392949101      1.290410280214
   8213.198569997088      0.028324227111      0.443370305318      1.135316304245
   8213.225744784122      0.032616541087      0.469930276393      0.935795802401
   8213.252919571156      0.033797409294      0.514899169669      0.811999485749
   8213.280094358190      0.028603531017      0.563082143339      0.788517476108
   8213.307269145223      0.022078724298      0.589968942423      0.838638342959
   8213.334443932257      0.018498175882      0.561723875029      0.828641802999
```

In the strongest row the mean of xx, yy and zz is 0.588, so before any further broadening σ = 8213.2 eV × (0.588/3e+06) × 769 Å³/(ħc = 1973.3 eV Å) = 0.0627 Mb, as 1 Å² is 100 Mb. The table's scale differs from the bands' by a constant, and on theirs that row is at 9.41 eV.

With the PAW file's arbitrary constant, the hole changes the energy by (-902.857) − (-501.300) = -401.557 eV, and the lowest empty level is at -0.131 eV. So on the scale with that constant, which isn't the photon's energy, the transitions begin at -401.688 eV. This site stands for Ni1.

A hole in Br1's 1s shell, on a 3×3×3 mesh, with a net moment of 12 μB before it. The net moment is held, since making a hole flips no spin. The settings with the hole are below, and then the last cycles without it and with it.

```
ENCUT = 450
LREAL = Auto
NBANDS = 160
ISMEAR = 0
SIGMA = 0.03
ISPIN = 2
LDAU = True
LDAUL = -1 -1 2 -1 -1
LDAUU = 0.0 0.0 2.2 0.0 0.0
METAGGA = R2SCAN
ICORELEVEL = 2
CLNT = 4
CLN = 1
CLL = 0
CLZ = 1
NELECT = 288.0
NUPDOWN = 12

       N       E                     dE             d eps       ncg     rms          rms(c)
DAV:  16    -0.501304951939E+03   -0.48273E-03   -0.73247E-04 11475   0.657E-01    0.593E-02
DAV:  17    -0.501305012092E+03   -0.60154E-04   -0.30936E-04  7173   0.255E-01
   1 F= -.50130501E+03 E0= -.50130501E+03  d E =-.130826E-47  mag=    11.9996
the core state eigenenergies are
  55-  1s -13385.9711  2s  -1751.4844  2p  -1548.4919  3s   -241.6227  3p   -176.2720
       3d    -67.6889

       N       E                     dE             d eps       ncg     rms          rms(c)
DAV:  13    -0.208707096396E+03   -0.66364E-04   -0.78845E-04  9639   0.209E-01    0.512E-02
DAV:  14    -0.208707150017E+03   -0.53621E-04   -0.15461E-04  7857   0.170E-01
   1 F= -.20870715E+03 E0= -.20870715E+03  d E =-.144570E-54  mag=    12.0000
```

The transitions use 600 bands on a 3×3×3 mesh, and are amplified 7e+06 times. These are VASP's rows round the strongest, with the energy in eV on its own scale and ε₂ along xx, yy and zz, cut of the off-diagonal columns, which aren't used:

```
  13326.579086300322      0.384926724181      0.658804402751      0.484442722211
  13326.605334934549      0.418896618327      0.607066064546      0.481592065350
  13326.631583568776      0.435591413346      0.542877238411      0.482874986114
  13326.657832203004      0.446449322794      0.535219373535      0.483834072173
  13326.684080837231      0.484112961109      0.615516357135      0.537060116954
  13326.710329471458      0.539755216986      0.729304899156      0.636217290037
  13326.736578105685      0.560691872920      0.758336355031      0.671018885635
  13326.762826739912      0.512212617128      0.675044033275      0.610382037799
  13326.789075374139      0.416802551791      0.562494670463      0.556626072227
  13326.815324008367      0.327652490406      0.504033758703      0.595961909585
  13326.841572642596      0.283294817995      0.518834903891      0.681260472623
  13326.867821276823      0.279031377496      0.539374926786      0.708853432539
  13326.894069911050      0.267737922154      0.504783033031      0.635540973046
```

In the strongest row the mean of xx, yy and zz is 0.663, so before any further broadening σ = 13326.7 eV × (0.663/7e+06) × 769 Å³/(ħc = 1973.3 eV Å) = 0.0492 Mb, as 1 Å² is 100 Mb. The table's scale differs from the bands' by a constant, and on theirs that row is at 10.38 eV.

With the PAW file's arbitrary constant, the hole changes the energy by (-208.707) − (-501.305) = 292.598 eV, and the lowest empty level is at 2.652 eV. So on the scale with that constant, which isn't the photon's energy, the transitions begin at 295.250 eV. This site stands for Br1.

### Ni, a competing phase

Within 0.02 Å its space group is Fm-3m, and its cell of 1 atom has these vectors in Å, which fix x, y and z: a₁ = (0.0000, 1.7333, 1.7333); a₂ = (1.7333, 0.0000, 1.7333); a₃ = (1.7333, 1.7333, 0.0000). Each atom's number in VASP's tables for this cell (a supercell has its own), its site and its fractional coordinates are:

```
  1 Ni1   0.50000 0.50000 0.50000
```

| Site | Atoms in the cell | Neighbours (within 1.2 times either atom's nearest, as they are or scaled by covalent radii, with no atom but hydrogen between; a cation among anions lists only those) |
| --- | --- | --- |
| Ni1 | 1 | 12 Ni at 2.45 Å |

Its holes are made in a supercell of 27 atoms, in which a hole's images lie at least 7.4 Å away. It has no gap, so the electron stays in the cell, at the Fermi level.

A hole in Ni1's 1s shell, on a 6×5×5 mesh, with a net moment of 19 μB before it. The atom's own moment goes from 0.81 to 0.00 μB. The settings with the hole are below, and then the last cycles without it and with it.

```
ENCUT = 450
LREAL = Auto
NBANDS = 165
ISMEAR = 0
SIGMA = 0.1
ISPIN = 2
NELECT = 279.0
METAGGA = R2SCAN
ICORELEVEL = 2
CLNT = 1
CLN = 1
CLL = 0
CLZ = 1

       N       E                     dE             d eps       ncg     rms          rms(c)
DAV:   4    -0.323447363813E+03   -0.64131E-05   -0.37211E-05 25580   0.658E-02    0.280E-02
DAV:   5    -0.323447368042E+03   -0.42288E-05   -0.20316E-05 25055   0.845E-02
   1 F= -.32344737E+03 E0= -.32336565E+03  d E =-.163443E+00  mag=    19.1739
the core state eigenenergies are
   1-  1s  -8253.3387  2s   -983.2483  2p   -847.2026

       N       E                     dE             d eps       ncg     rms          rms(c)
DAV:  23    -0.725490214401E+03    0.19450E-03   -0.41663E-04 77615   0.138E+00    0.253E-02
DAV:  24    -0.725490224675E+03   -0.10274E-04   -0.33915E-05 26025   0.116E-01
   1 F= -.72549022E+03 E0= -.72541222E+03  d E =-.156005E+00  mag=    18.0285
```

The transitions use 360 bands on a 7×6×6 mesh, and are amplified 3e+06 times. These are VASP's rows round the strongest, with the energy in eV on its own scale and ε₂ along xx, yy and zz, cut of the off-diagonal columns, which aren't used:

```
   8229.353330027656      0.896717103302      0.896717103302      0.896717103302
   8229.380600717090      0.871977540979      0.871977540979      0.871977540979
   8229.407871406522      0.910644957424      0.910644957424      0.910644957424
   8229.435142095954      0.982844674332      0.982844674332      0.982844674332
   8229.462412785388      1.037887558621      1.037887558621      1.037887558621
   8229.489683474820      1.080691430646      1.080691430646      1.080691430646
   8229.516954164252      1.099925723715      1.099925723715      1.099925723715
   8229.544224853686      1.074164108496      1.074164108496      1.074164108496
   8229.571495543118      1.035440149022      1.035440149022      1.035440149022
   8229.598766232551      1.019811085248      1.019811085248      1.019811085248
   8229.626036921984      1.026454517292      1.026454517292      1.026454517292
   8229.653307611416      1.037027035500      1.037027035500      1.037027035500
   8229.680578300849      1.036085875043      1.036085875043      1.036085875043
```

In the strongest row the mean of xx, yy and zz is 1.1, so before any further broadening σ = 8229.5 eV × (1.1/3e+06) × 281 Å³/(ħc = 1973.3 eV Å) = 0.043 Mb, as 1 Å² is 100 Mb. The table's scale differs from the bands' by a constant, and on theirs that row is at 25.75 eV.

With the PAW file's arbitrary constant, the hole changes the energy by (-725.412) − (-323.366) = -402.047 eV, and the lowest empty level is at 9.842 eV, with the Fermi level at 9.842. So on the scale with that constant, which isn't the photon's energy, the transitions begin at -402.046 eV. This site stands for Ni1.

### NiBr2, a competing phase

Within 0.02 Å its space group is P-3m1, and its cell of 3 atoms has these vectors in Å, which fix x, y and z: a₁ = (3.6453, 0.0000, 0.0000); a₂ = (-1.8227, 3.1570, 0.0000); a₃ = (0.0000, 0.0000, 6.1015). Each atom's number in VASP's tables for this cell (a supercell has its own), its site and its fractional coordinates are:

```
  1 Ni1   0.00000 0.00000 0.00000
  2 Br1   0.33333 0.66667 0.23234
  3 Br1   0.66667 0.33333 0.76766
```

| Site | Atoms in the cell | Neighbours (within 1.2 times either atom's nearest, as they are or scaled by covalent radii, with no atom but hydrogen between; a cation among anions lists only those) |
| --- | --- | --- |
| Ni1 | 1 | 6 Br at 2.54 Å |
| Br1 | 2 | 3 Ni at 2.54 Å |

Its holes are made in a supercell of 36 atoms, in which a hole's images lie at least 9.5 Å away. The electron leaves the cell, whose charge a uniform background cancels.

With this electronic permittivity, from r²SCAN for independent particles, the images' energy is 0.462 eV.

(This output is printed above, under “Core-level photoemission of NiH2BrN, polymorph S53”.)

A hole in Ni1's 1s shell, on a 3×3×3 mesh, with a net moment of 24 μB before it. The atom's own moment goes from 1.64 to 0.66 μB. The net moment is held, since making a hole flips no spin. The settings with the hole are below, and then the last cycles without it and with it.

```
ENCUT = 450
LREAL = Auto
NBANDS = 212
ISMEAR = 0
SIGMA = 0.1
ISPIN = 2
LDAU = True
LDAUL = 2 2 -1
LDAUU = 2.2 2.2 0.0
METAGGA = R2SCAN
ICORELEVEL = 2
CLNT = 1
CLN = 1
CLL = 0
CLZ = 1
NELECT = 384.0
NUPDOWN = 24

       N       E                     dE             d eps       ncg     rms          rms(c)
DAV:  17    -0.486933953256E+03    0.56563E-04   -0.53434E-04 15144   0.256E-01    0.303E-02
DAV:  18    -0.486933927245E+03    0.26011E-04   -0.35509E-05  7998   0.167E-01
   1 F= -.48693393E+03 E0= -.48693393E+03  d E =-.661687E-20  mag=    24.0000
the core state eigenenergies are
   1-  1s  -8261.4060  2s   -991.0869  2p   -855.0557

       N       E                     dE             d eps       ncg     rms          rms(c)
DAV:  15    -0.889789465343E+03   -0.20055E-04   -0.48696E-04 14244   0.742E-01    0.772E-02
DAV:  16    -0.889789438478E+03    0.26864E-04   -0.13124E-04  9276   0.446E-01
   1 F= -.88978944E+03 E0= -.88978845E+03  d E =-.198089E-02  mag=    24.0000
```

The transitions use 720 bands on a 3×3×3 mesh, and are amplified 3e+06 times. These are VASP's rows round the strongest, with the energy in eV on its own scale and ε₂ along xx, yy and zz, cut of the off-diagonal columns, which aren't used:

```
   8214.738868471926      1.063788198249      1.039152131207      0.413965388563
   8214.766102619713      1.034668331023      1.114799438226      0.541329059441
   8214.793336767500      0.959940713644      1.095254125824      0.625443107003
   8214.820570915286      0.913382413666      1.039123925717      0.587241338873
   8214.847805063073      0.969398612598      1.071746645579      0.467665368485
   8214.875039210860      1.136768397327      1.241591222659      0.381326596217
   8214.902273358646      1.199144260414      1.387474824005      0.357189488888
   8214.929507506433      1.033917710985      1.377353035008      0.399537045197
   8214.956741654220      0.901218546164      1.249103256527      0.548432286835
   8214.983975802006      0.957491467747      1.077769727520      0.748403295780
   8215.011209949793      0.997868080189      0.900467555253      0.845844834226
   8215.038444097579      0.918223397646      0.795178555299      0.798561801371
   8215.065678245366      0.886387534012      0.815161035964      0.696367660972
```

In the strongest row the mean of xx, yy and zz is 0.981, so before any further broadening σ = 8214.9 eV × (0.981/3e+06) × 843 Å³/(ħc = 1973.3 eV Å) = 0.115 Mb, as 1 Å² is 100 Mb. The table's scale differs from the bands' by a constant, and on theirs that row is at 11.14 eV.

With the PAW file's arbitrary constant, the hole changes the energy by (-889.788) − (-486.934) = -402.855 eV, and the lowest empty level is at 1.440 eV. So on the scale with that constant, which isn't the photon's energy, the transitions begin at -401.414 eV. This site stands for Ni1.

A hole in Br1's 1s shell, on a 3×3×3 mesh, with a net moment of 24 μB before it. The net moment is held, since making a hole flips no spin. The settings with the hole are below, and then the last cycles without it and with it.

```
ENCUT = 450
LREAL = Auto
NBANDS = 212
ISMEAR = 0
SIGMA = 0.03
ISPIN = 2
LDAU = True
LDAUL = 2 -1 -1
LDAUU = 2.2 0.0 0.0
METAGGA = R2SCAN
ICORELEVEL = 2
CLNT = 2
CLN = 1
CLL = 0
CLZ = 1
NELECT = 384.0
NUPDOWN = 24

       N       E                     dE             d eps       ncg     rms          rms(c)
DAV:  17    -0.486940267948E+03    0.48891E-04   -0.61789E-04 15873   0.268E-01    0.296E-02
DAV:  18    -0.486940248579E+03    0.19369E-04   -0.27765E-05  7971   0.141E-01
   1 F= -.48694025E+03 E0= -.48694025E+03  d E =-.670297E-46  mag=    24.0000
the core state eigenenergies are
  13-  1s -13385.2415  2s  -1750.7535  2p  -1547.7609  3s   -240.9020  3p   -175.5517
       3d    -66.9683

       N       E                     dE             d eps       ncg     rms          rms(c)
DAV:  13    -0.195249086173E+03    0.51309E-04   -0.23617E-04 10068   0.182E-01    0.884E-02
DAV:  14    -0.195249087532E+03   -0.13585E-05   -0.21328E-04  9357   0.143E-01
   1 F= -.19524909E+03 E0= -.19524909E+03  d E =-.454538E-12  mag=    24.0000
```

The transitions use 720 bands on a 3×3×3 mesh, and are amplified 7e+06 times. These are VASP's rows round the strongest, with the energy in eV on its own scale and ε₂ along xx, yy and zz, cut of the off-diagonal columns, which aren't used:

```
  13319.947593172747      0.057339572513      0.016335378013      0.013809932476
  13319.973879197969      0.256380030797      0.083353043822      0.073388987935
  13320.000165223191      0.667356386806      0.273554865540      0.244974193081
  13320.026451248414      1.022570919780      0.627718340793      0.544272627184
  13320.052737273636      0.977506287289      1.109490462530      0.882609296352
  13320.079023298858      0.775912976673      1.551316681929      1.137085651305
  13320.105309324081      0.877411920944      1.632857675828      1.179565366935
  13320.131595349303      1.125597694916      1.248073317582      0.944064623926
  13320.157881374525      1.018134425776      0.687330289877      0.549942986934
  13320.184167399750      0.567058651575      0.264985399485      0.218168798138
  13320.210453424972      0.191808659880      0.069703247556      0.056933848596
  13320.236739450194      0.047767319393      0.018973993769      0.014931466888
  13320.263025475417      0.027636161900      0.017740086638      0.014880254606
```

In the strongest row the mean of xx, yy and zz is 1.23, so before any further broadening σ = 13320.1 eV × (1.23/7e+06) × 843 Å³/(ħc = 1973.3 eV Å) = 0.0999 Mb, as 1 Å² is 100 Mb. The table's scale differs from the bands' by a constant, and on theirs that row is at 3.75 eV.

With the PAW file's arbitrary constant, the hole changes the energy by (-195.249) − (-486.940) = 291.691 eV, and the lowest empty level is at 3.669 eV. So on the scale with that constant, which isn't the photon's energy, the transitions begin at 295.360 eV. This site stands for Br1.

### N2, a competing phase

Within 0.02 Å its space group is Pa-3, and its cell of 8 atoms has these vectors in Å, which fix x, y and z: a₁ = (5.4890, 0.0000, 0.0000); a₂ = (0.0000, 5.4890, 0.0000); a₃ = (0.0000, 0.0000, 5.4890). Each atom's number in VASP's tables for this cell (a supercell has its own), its site and its fractional coordinates are:

```
  1 N1    0.05768 0.05768 0.05768
  2 N1    0.44232 0.94232 0.55768
  3 N1    0.55768 0.44232 0.94232
  4 N1    0.94232 0.55768 0.44232
  5 N1    0.94232 0.94232 0.94232
  6 N1    0.55768 0.05768 0.44232
  7 N1    0.44232 0.55768 0.05768
  8 N1    0.05768 0.44232 0.55768
```

| Site | Atoms in the cell | Neighbours (within 1.2 times either atom's nearest, as they are or scaled by covalent radii, with no atom but hydrogen between; a cation among anions lists only those) |
| --- | --- | --- |
| N1 | 8 | 1 N at 1.10 Å |

Its holes are made in a supercell of 32 atoms, in which a hole's images lie at least 9.5 Å away. The electron leaves the cell, whose charge a uniform background cancels.

With this electronic permittivity, from r²SCAN for independent particles, the images' energy is 1.251 eV.

(This output is printed above, under “Core-level photoemission of NiH2BrN, polymorph S53”.)

A hole in N1's 1s shell, on a 2×2×2 mesh. The settings with the hole are below, and then the last cycles without it and with it.

(This output is printed above, under “Core-level photoemission of NiH2BrN, polymorph S53”.)

The transitions use 464 bands on a 3×3×3 mesh, and are amplified 6000 times. These are VASP's rows round the strongest, with the energy in eV on its own scale and ε₂ along xx, yy and zz, cut of the off-diagonal columns, which aren't used:

```
    378.965384538809      0.030140433979      0.030140433979      0.030140433979
    378.988470280507      0.319884998654      0.319884998654      0.319884998654
    379.011556022206      2.217198409435      2.217198409435      2.217198409435
    379.034641763904     10.036493683289     10.036493683289     10.036493683289
    379.057727505602     29.670621181010     29.670621181010     29.670621181010
    379.080813247301     57.284714441262     57.284714441262     57.284714441262
    379.103898988999     72.230165897806     72.230165897806     72.230165897806
    379.126984730698     59.479376031370     59.479376031370     59.479376031370
    379.150070472396     31.987643166537     31.987643166537     31.987643166537
    379.173156214095     11.234821420951     11.234821420951     11.234821420951
    379.196241955793      2.577022268084      2.577022268084      2.577022268084
    379.219327697491      0.386045184697      0.386045184697      0.386045184697
    379.242413439190      0.037768167416      0.037768167416      0.037768167416
```

In the strongest row the mean of xx, yy and zz is 72.2, so before any further broadening σ = 379.1 eV × (72.2/6000) × 662 Å³/(ħc = 1973.3 eV Å) = 153 Mb, as 1 Å² is 100 Mb. The table's scale differs from the bands' by a constant, and on theirs that row is at -5.62 eV.

With the PAW file's arbitrary constant, the hole changes the energy by (-367.928) − (-291.377) = -76.551 eV, and the lowest empty level is at -5.622 eV. So on the scale with that constant, which isn't the photon's energy, the transitions begin at -82.173 eV. This site stands for N1.

### The spectra

Each is the mean over directions and sites, broadened by a Gaussian of 0.7 eV and a Lorentzian of 0.4 eV. Energies are counted from where the reference's curve first reaches half its greatest height. Two crystals' maxima need not be the same features. So the reference's whole curve is moved, in steps of 0.01 eV up to 4 either way, and scaled, until it fits the other best by least squares, leaving out the last 4 eV. The misfit is the root mean square of what is left, as a share of the curve's own, and the shift is given only where that is under 15%. Transitions are kept up to 20 eV above the lowest empty level, or until bands run out, so an edge with weak low states ends soon after its main peak. A charged cell's images would raise a tightly bound final state by their energy and lower a free one by as much, so they aren't corrected for. The error bar is the largest of the difference between two crystals' image energies, the fit's own uncertainty, taken as half the range of shifts whose misfit is within a tenth of the best, and the spectra's step of 0.05 eV. In S53 these sites' edges stand in for their element's other sites: Br1 (of 2 sites). A hole on Ni closes or all but closes the gap in NiH2BrN, NiH6Br2N2, so its charge may spread there.

#### N

The curves' zero, the half height of NiH6Br2N2's, lies at -77.23 eV on the scale with the file's constant. The cross-sections are in Mb per atom.

| Energy (eV) | NiH2BrN (S53) | NiH6Br2N2 | N2 |
| --- | --- | --- | --- |
| -7.95 | 0 | 0 | 0.0999 |
| -7.70 | 0 | 0 | 0.119 |
| -7.45 | 0 | 0 | 0.145 |
| -7.20 | 0 | 0 | 0.181 |
| -6.95 | 0.00447 | 0 | 0.232 |
| -6.70 | 0.00752 | 0 | 0.309 |
| -6.45 | 0.0106 | 0 | 0.434 |
| -6.20 | 0.0141 | 0 | 0.663 |
| -5.95 | 0.018 | 0 | 1.16 |
| -5.70 | 0.023 | 0 | 2.41 |
| -5.45 | 0.0306 | 0.00803 | 5.21 |
| -5.20 | 0.045 | 0.0126 | 9.3 |
| -4.95 | 0.0733 | 0.0167 | 11.6 |
| -4.70 | 0.118 | 0.0202 | 9.66 |
| -4.45 | 0.166 | 0.0235 | 5.56 |
| -4.20 | 0.196 | 0.0273 | 2.59 |
| -3.95 | 0.203 | 0.0316 | 1.24 |
| -3.70 | 0.192 | 0.0369 | 0.693 |
| -3.45 | 0.173 | 0.0437 | 0.449 |
| -3.20 | 0.159 | 0.0531 | 0.318 |
| -2.95 | 0.165 | 0.0678 | 0.238 |
| -2.70 | 0.209 | 0.0947 | 0.185 |
| -2.45 | 0.298 | 0.142 | 0.148 |
| -2.20 | 0.422 | 0.207 | 0.122 |
| -1.95 | 0.58 | 0.268 | 0.102 |
| -1.70 | 0.841 | 0.318 | 0.0864 |
| -1.45 | 1.35 | 0.388 | 0.0744 |
| -1.20 | 2.13 | 0.509 | 0.0647 |
| -0.95 | 2.91 | 0.681 | 0.0568 |
| -0.70 | 3.29 | 0.869 | 0.0504 |
| -0.45 | 3.18 | 1.14 | 0.045 |
| -0.20 | 2.85 | 1.8 | 0.0406 |
| +0.05 | 2.5 | 3.02 | 0.037 |
| +0.30 | 2.26 | 4.32 | 0.0338 |
| +0.55 | 2.12 | 4.95 | 0.0305 |
| +0.80 | 2.02 | 4.63 | 0.0255 |
| +1.05 | 1.83 | 3.68 | 0 |
| +1.30 | 1.57 | 2.7 | 0 |
| +1.55 | 1.32 | 2.04 | 0 |
| +1.80 | 1.12 | 1.65 | 0.0179 |
| +2.05 | 1.01 | 1.41 | 0.0343 |
| +2.30 | 0.953 | 1.25 | 0.0564 |
| +2.55 | 0.937 | 1.13 | 0.0722 |
| +2.80 | 0.932 | 1.05 | 0.0717 |
| +3.05 | 0.92 | 1.01 | 0.0575 |
| +3.30 | 0.893 | 0.975 | 0.0408 |
| +3.55 | 0.855 | 0.92 | 0.0285 |
| +3.80 | 0.81 | 0.848 | 0.0216 |
| +4.05 | 0.761 | 0.781 | 0.0189 |
| +4.30 | 0.72 | 0.741 | 0.0196 |
| +4.55 | 0.7 | 0.738 | 0.023 |
| +4.80 | 0.703 | 0.764 | 0.0297 |
| +5.05 | 0.719 | 0.805 | 0.0437 |
| +5.30 | 0.729 | 0.839 | 0.0722 |
| +5.55 | 0.736 | 0.854 | 0.116 |
| +5.80 | 0.75 | 0.844 | 0.153 |
| +6.05 | 0.782 | 0.817 | 0.171 |
| +6.30 | 0.828 | 0.791 | 0.206 |
| +6.55 | 0.873 | 0.782 | 0.308 |
| +6.80 | 0.888 | 0.799 | 0.454 |
| +7.05 | 0.861 | 0.843 | 0.552 |
| +7.30 | 0.809 | 0.892 | 0.564 |
| +7.55 | 0.756 | 0.931 | 0.565 |
| +7.80 | 0.713 | 0.955 | 0.604 |
| +8.05 | 0.682 | 0.957 | 0.654 |
| +8.30 | 0.673 | 0.934 | 0.703 |
| +8.55 | 0.698 | 0.904 | 0.77 |
| +8.80 | 0.756 | 0.894 | 0.854 |
| +9.05 | 0.818 | 0.908 | 0.957 |
| +9.30 | 0.849 | 0.917 | 1.07 |
| +9.55 | 0.837 | 0.902 | 1.12 |
| +9.80 | 0.797 | 0.878 | 1.1 |
| +10.05 | 0.748 | 0.852 | 1.06 |
| +10.30 | 0.713 | 0.813 | 1.06 |
| +10.55 | 0.703 | 0.751 | 1.06 |
| +10.80 | 0.705 | 0.684 | 1.06 |
| +11.05 | 0.709 | 0.639 | 1.06 |
| +11.30 | 0.718 | 0.619 | 1.07 |
| +11.55 | 0.724 | 0.604 | 1.11 |
| +11.80 | 0.717 | 0.592 | 1.22 |
| +12.05 | 0.702 | 0.603 | 1.41 |
| +12.30 | 0.685 | 0.642 | 1.61 |
| +12.55 | 0.681 | 0.683 | 1.78 |
| +12.80 | 0.705 | 0.702 | 1.94 |
| +13.05 | 0.768 | 0.697 | 2.04 |
| +13.30 | 0.858 | 0.675 | 2.02 |
| +13.55 | 0.937 | 0.649 | 1.88 |
| +13.80 | 0.982 | 0.64 | 1.64 |
| +14.05 |  | 0.662 |  |
| +14.30 |  | 0.726 |  |
| +14.55 |  | 0.824 |  |
| +14.80 |  | 0.916 |  |
| +15.05 |  | 0.956 |  |
| +15.30 |  | 0.948 |  |
| +15.55 |  | 0.931 |  |
| +15.80 |  | 0.931 |  |
| +16.05 |  | 0.933 |  |
| +16.30 |  | 0.909 |  |

#### Ni

The curves' zero, the half height of NiH6Br2N2's, lies at -394.46 eV on the scale with the file's constant. The cross-sections are in Mb per atom.

| Energy (eV) | NiH2BrN (S53) | NiH6Br2N2 | Ni | NiBr2 |
| --- | --- | --- | --- | --- |
| -10.60 | 0 | 0 | 0.000115 | 0 |
| -10.35 | 0 | 0 | 0.000138 | 0 |
| -10.10 | 0 | 0 | 0.000165 | 0 |
| -9.85 | 0 | 0 | 0.000199 | 0 |
| -9.60 | 0 | 0 | 0.000239 | 0 |
| -9.35 | 0 | 0 | 0.00029 | 0 |
| -9.10 | 0 | 0 | 0.000357 | 0 |
| -8.85 | 0 | 0 | 0.000453 | 0 |
| -8.60 | 0 | 0 | 0.000603 | 0 |
| -8.35 | 0.000088 | 0 | 0.000879 | 0 |
| -8.10 | 0.000187 | 0 | 0.00145 | 0 |
| -7.85 | 0.000336 | 0 | 0.00251 | 0 |
| -7.60 | 0.000433 | 0 | 0.00409 | 0 |
| -7.35 | 0.000375 | 0 | 0.00582 | 0 |
| -7.10 | 0.000232 | 0 | 0.00734 | 0 |
| -6.85 | 0.000128 | 0 | 0.00861 | 0 |
| -6.60 | 0.0000873 | 0 | 0.00971 | 0 |
| -6.35 | 0.000078 | 0 | 0.0107 | 0 |
| -6.10 | 0.0000792 | 0 | 0.0117 | 0 |
| -5.85 | 0.0000901 | 0 | 0.0126 | 0 |
| -5.60 | 0.000113 | 0.000053 | 0.0136 | 0 |
| -5.35 | 0.00014 | 0.0000779 | 0.0143 | 0.0000873 |
| -5.10 | 0.00018 | 0.000102 | 0.0149 | 0.000129 |
| -4.85 | 0.000262 | 0.000129 | 0.0153 | 0.000197 |
| -4.60 | 0.000403 | 0.000168 | 0.0154 | 0.000302 |
| -4.35 | 0.000572 | 0.000229 | 0.0155 | 0.000444 |
| -4.10 | 0.000717 | 0.000313 | 0.0154 | 0.000568 |
| -3.85 | 0.000804 | 0.000407 | 0.0151 | 0.000608 |
| -3.60 | 0.000825 | 0.0005 | 0.0146 | 0.000585 |
| -3.35 | 0.000792 | 0.000587 | 0.0141 | 0.000588 |
| -3.10 | 0.00075 | 0.000654 | 0.0138 | 0.00066 |
| -2.85 | 0.000763 | 0.000709 | 0.0134 | 0.000778 |
| -2.60 | 0.000862 | 0.00078 | 0.0128 | 0.000935 |
| -2.35 | 0.00106 | 0.000919 | 0.0121 | 0.00115 |
| -2.10 | 0.00138 | 0.00116 | 0.0114 | 0.00147 |
| -1.85 | 0.00189 | 0.00155 | 0.0107 | 0.00198 |
| -1.60 | 0.0028 | 0.00218 | 0.0101 | 0.00282 |
| -1.35 | 0.00442 | 0.00323 | 0.00997 | 0.00411 |
| -1.10 | 0.00708 | 0.00502 | 0.0104 | 0.00585 |
| -0.85 | 0.0108 | 0.00778 | 0.0114 | 0.00793 |
| -0.60 | 0.0149 | 0.0115 | 0.0126 | 0.0105 |
| -0.35 | 0.0188 | 0.0159 | 0.014 | 0.0141 |
| -0.10 | 0.0222 | 0.0205 | 0.0151 | 0.0199 |
| +0.15 | 0.0248 | 0.0248 | 0.0157 | 0.0276 |
| +0.40 | 0.0266 | 0.028 | 0.0159 | 0.0352 |
| +0.65 | 0.0282 | 0.0296 | 0.0157 | 0.0409 |
| +0.90 | 0.0312 | 0.0306 | 0.0157 | 0.0443 |
| +1.15 | 0.036 | 0.033 | 0.016 | 0.047 |
| +1.40 | 0.0419 | 0.0369 | 0.0163 | 0.0511 |
| +1.65 | 0.0468 | 0.0405 | 0.0163 | 0.0568 |
| +1.90 | 0.0481 | 0.0425 | 0.0161 | 0.0619 |
| +2.15 | 0.0449 | 0.0428 | 0.0162 | 0.0656 |
| +2.40 | 0.0387 | 0.0414 | 0.0165 | 0.0699 |
| +2.65 | 0.0323 | 0.0391 | 0.0168 | 0.0739 |
| +2.90 | 0.0277 | 0.037 | 0.017 | 0.0727 |
| +3.15 | 0.0251 | 0.035 | 0.0175 | 0.0646 |
| +3.40 | 0.024 | 0.033 | 0.0184 | 0.0528 |
| +3.65 | 0.0236 | 0.0315 | 0.0194 | 0.0412 |
| +3.90 | 0.0231 | 0.0304 | 0.02 | 0.0321 |
| +4.15 | 0.022 | 0.0292 | 0.02 | 0.0263 |
| +4.40 | 0.0204 | 0.0281 | 0.0201 | 0.0231 |
| +4.65 | 0.0194 | 0.0271 | 0.0205 | 0.0211 |
| +4.90 | 0.0191 | 0.0262 | 0.0211 | 0.0196 |
| +5.15 | 0.0194 | 0.0256 | 0.0221 | 0.018 |
| +5.40 | 0.0195 | 0.0258 | 0.0233 | 0.0164 |
| +5.65 | 0.0195 | 0.0268 | 0.0243 | 0.0151 |
| +5.90 | 0.0201 | 0.0281 | 0.0247 | 0.0144 |
| +6.15 | 0.022 | 0.0293 | 0.0248 | 0.0144 |
| +6.40 | 0.0248 | 0.0301 | 0.0255 | 0.0151 |
| +6.65 | 0.0272 | 0.0301 | 0.0268 | 0.0167 |
| +6.90 | 0.0284 | 0.0296 | 0.0283 | 0.0192 |
| +7.15 | 0.0281 | 0.0291 | 0.0293 | 0.0226 |
| +7.40 | 0.0268 | 0.0288 | 0.0302 | 0.0266 |
| +7.65 | 0.0252 | 0.0286 | 0.0313 | 0.0305 |
| +7.90 | 0.0239 | 0.0285 | 0.0329 | 0.0326 |
| +8.15 | 0.0227 | 0.0293 | 0.0347 | 0.0322 |
| +8.40 | 0.0218 | 0.0312 | 0.0359 | 0.0306 |
| +8.65 | 0.0217 | 0.0329 | 0.036 | 0.0295 |
| +8.90 | 0.0233 | 0.0334 | 0.0353 | 0.0298 |
| +9.15 | 0.0263 | 0.0329 | 0.0345 | 0.0305 |
| +9.40 | 0.0296 | 0.0327 | 0.0342 | 0.0297 |
| +9.65 | 0.032 | 0.0334 | 0.0339 | 0.027 |
| +9.90 | 0.0326 | 0.0334 | 0.0333 | 0.0243 |
| +10.15 | 0.0313 | 0.0313 | 0.0325 | 0.0231 |
| +10.40 | 0.0286 | 0.0275 | 0.0316 | 0.0231 |
| +10.65 | 0.0258 | 0.0239 | 0.0308 | 0.0233 |
| +10.90 | 0.0241 | 0.0217 | 0.0298 | 0.023 |
| +11.15 | 0.024 | 0.021 | 0.0284 | 0.0224 |
| +11.40 | 0.0257 | 0.0213 |  | 0.0223 |
| +11.65 |  | 0.0225 |  | 0.0231 |
| +11.90 |  |  |  | 0.0252 |

#### Br

The curves' zero, the half height of NiH6Br2N2's, lies at 298.92 eV on the scale with the file's constant. The cross-sections are in Mb per atom.

| Energy (eV) | NiH2BrN (S53) | NiH6Br2N2 | NiBr2 |
| --- | --- | --- | --- |
| -6.65 | 0.000101 | 0.0000714 | 0.000113 |
| -6.40 | 0.000116 | 0.0000852 | 0.000147 |
| -6.15 | 0.000135 | 0.000104 | 0.000189 |
| -5.90 | 0.000158 | 0.000135 | 0.000241 |
| -5.65 | 0.00019 | 0.00018 | 0.000304 |
| -5.40 | 0.000237 | 0.000244 | 0.000393 |
| -5.15 | 0.000304 | 0.00034 | 0.00052 |
| -4.90 | 0.000401 | 0.000493 | 0.000725 |
| -4.65 | 0.000549 | 0.000783 | 0.00111 |
| -4.40 | 0.000786 | 0.00146 | 0.00201 |
| -4.15 | 0.00124 | 0.00296 | 0.00416 |
| -3.90 | 0.00226 | 0.00536 | 0.00823 |
| -3.65 | 0.0045 | 0.00728 | 0.0125 |
| -3.40 | 0.00828 | 0.00722 | 0.0133 |
| -3.15 | 0.0124 | 0.00586 | 0.00993 |
| -2.90 | 0.0149 | 0.00451 | 0.0061 |
| -2.65 | 0.0146 | 0.00338 | 0.00375 |
| -2.40 | 0.0115 | 0.00251 | 0.00253 |
| -2.15 | 0.00745 | 0.00196 | 0.00196 |
| -1.90 | 0.00446 | 0.00168 | 0.00189 |
| -1.65 | 0.00284 | 0.00167 | 0.00231 |
| -1.40 | 0.00206 | 0.00197 | 0.00354 |
| -1.15 | 0.00178 | 0.0026 | 0.00635 |
| -0.90 | 0.00184 | 0.00368 | 0.0113 |
| -0.65 | 0.00218 | 0.00561 | 0.0171 |
| -0.40 | 0.00289 | 0.00909 | 0.0213 |
| -0.15 | 0.0044 | 0.0143 | 0.0224 |
| +0.10 | 0.00742 | 0.0203 | 0.0211 |
| +0.35 | 0.0122 | 0.0254 | 0.0188 |
| +0.60 | 0.018 | 0.0282 | 0.0164 |
| +0.85 | 0.0237 | 0.0283 | 0.014 |
| +1.10 | 0.0283 | 0.0264 | 0.0122 |
| +1.35 | 0.0312 | 0.0249 | 0.0117 |
| +1.60 | 0.0324 | 0.0254 | 0.0129 |
| +1.85 | 0.0322 | 0.0275 | 0.0153 |
| +2.10 | 0.031 | 0.0294 | 0.0183 |
| +2.35 | 0.0295 | 0.0302 | 0.0216 |
| +2.60 | 0.0277 | 0.0303 | 0.0255 |
| +2.85 | 0.0263 | 0.0304 | 0.0298 |
| +3.10 | 0.0261 | 0.0312 | 0.0329 |
| +3.35 | 0.0273 | 0.0325 | 0.0341 |
| +3.60 | 0.0294 | 0.0335 | 0.034 |
| +3.85 | 0.0319 | 0.0336 | 0.033 |
| +4.10 | 0.0338 | 0.0325 | 0.0309 |
| +4.35 | 0.0342 | 0.0304 | 0.0286 |
| +4.60 | 0.0329 | 0.0282 | 0.0271 |
| +4.85 | 0.0305 | 0.0261 | 0.0272 |
| +5.10 | 0.0278 | 0.0237 | 0.0285 |
| +5.35 | 0.0255 | 0.0207 | 0.0298 |
| +5.60 | 0.0235 | 0.0175 | 0.0298 |
| +5.85 | 0.0219 | 0.0146 | 0.0284 |
| +6.10 | 0.0208 | 0.0128 | 0.0257 |
| +6.35 | 0.0198 | 0.0117 | 0.0223 |
| +6.60 | 0.0184 | 0.0109 | 0.0188 |
| +6.85 | 0.0167 | 0.0105 | 0.016 |
| +7.10 | 0.0154 | 0.0104 | 0.0139 |
| +7.35 | 0.0153 | 0.0103 | 0.0124 |
| +7.60 | 0.016 | 0.0102 | 0.0113 |
| +7.85 | 0.0168 | 0.0102 | 0.0106 |
| +8.10 | 0.0175 | 0.0107 | 0.0104 |
| +8.35 | 0.0181 | 0.0113 | 0.0108 |
| +8.60 | 0.0182 | 0.0117 | 0.0119 |
| +8.85 | 0.0175 | 0.012 | 0.013 |
| +9.10 | 0.0163 | 0.0124 | 0.0136 |
| +9.35 | 0.015 | 0.0128 | 0.0134 |
| +9.60 | 0.0141 | 0.0127 | 0.013 |
| +9.85 | 0.0135 | 0.0125 | 0.0128 |
| +10.10 | 0.0132 | 0.0124 | 0.0128 |
| +10.35 | 0.0131 | 0.0123 | 0.0128 |
| +10.60 | 0.0128 | 0.0121 | 0.0125 |
| +10.85 | 0.0122 | 0.0118 | 0.0119 |
| +11.10 | 0.0117 | 0.0118 | 0.0114 |
| +11.35 | 0.0112 | 0.0127 | 0.0113 |
| +11.60 | 0.0108 | 0.0141 | 0.0117 |
| +11.85 | 0.0103 | 0.0157 | 0.0122 |
| +12.10 | 0.00999 | 0.017 | 0.0126 |
| +12.35 | 0.00999 | 0.0178 | 0.0132 |
| +12.60 | 0.0105 | 0.0183 | 0.014 |
| +12.85 | 0.0115 | 0.0188 | 0.0152 |
| +13.10 | 0.0128 | 0.0189 | 0.0165 |
| +13.35 | 0.014 | 0.0186 | 0.0176 |
| +13.60 | 0.0143 | 0.0185 | 0.0181 |
| +13.85 | 0.014 | 0.0188 | 0.0182 |
| +14.10 | 0.0132 | 0.019 | 0.0184 |
| +14.35 | 0.0122 | 0.0192 | 0.0187 |
| +14.60 | 0.0116 | 0.0194 | 0.0188 |
| +14.85 | 0.0117 | 0.0196 | 0.0189 |
| +15.10 | 0.0126 | 0.0194 | 0.0192 |
| +15.35 | 0.0136 |  |  |

| Element | Phase | Fitted shift (eV) | The fit's uncertainty (eV) | Difference of image energies (eV) |
| --- | --- | --- | --- | --- |
| Ni | NiH2BrN (S53) | -0.30 | 0.20 | 0.17 |

| Element | Phase | Reference | Up to five most prominent maxima, in eV (height in Mb) | Misfit to the reference (%) | Shift that aligns them (eV) |
| --- | --- | --- | --- | --- | --- |
| N | NiH2BrN (S53) | NiH6Br2N2 | -0.7 (3.3), +6.7 (0.888), +9.3 (0.85) | 22.3 | shapes differ |
| N | NiH6Br2N2 | NiH6Br2N2 | +0.6 (4.96), +7.9 (0.959) | the reference |  |
| N | N2 | NiH6Br2N2 | -4.9 (11.6), +13.1 (2.05) | 96.4 | shapes differ |
| Ni | NiH2BrN (S53) | NiH6Br2N2 | +1.8 (0.0482), +7.0 (0.0284), +9.8 (0.0327) | 14.3 | -0.30 ± 0.20 |
| Ni | NiH6Br2N2 | NiH6Br2N2 | +2.1 (0.0429), +6.5 (0.0302), +9.8 (0.0337) | the reference |  |
| Ni | Ni | NiH6Br2N2 | -4.3 (0.0155), +8.5 (0.0361) | 46.8 | shapes differ |
| Ni | NiBr2 | NiH6Br2N2 | +2.8 (0.0742), +8.0 (0.0327) | 34.2 | shapes differ |
| Br | NiH2BrN (S53) | NiH6Br2N2 | -2.8 (0.0151), +1.7 (0.0325), +4.3 (0.0343), +8.5 (0.0182), +13.6 (0.0143) | 17.6 | shapes differ |
| Br | NiH6Br2N2 | NiH6Br2N2 | -3.6 (0.0075), +0.8 (0.0286), +3.8 (0.0337), +9.4 (0.0128) | the reference |  |
| Br | NiBr2 | NiH6Br2N2 | -3.5 (0.0136), -0.2 (0.0224), +3.4 (0.0342), +5.5 (0.03), +9.1 (0.0136) | 34.3 | shapes differ |

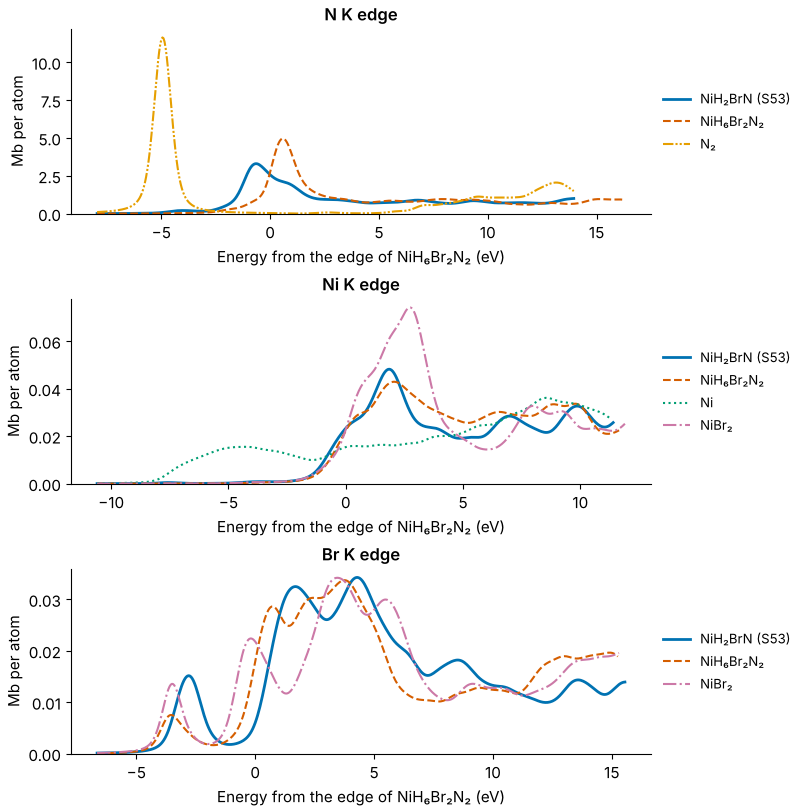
The K edges of a powder of NiH2BrN (S53) and of its competing phases, with a whole core hole, in r²SCAN+U (with no U in Ni). Lines are broadened by a Gaussian of 0.7 eV and a Lorentzian of 0.4 eV. The hole's lifetime isn't included, and would blur a heavy element's edge much more.


Each is the whole time from the start to the converged result. Like runs can differ several times over from one machine to another.

```
```

Further known sources of error: the form of the fit or interpolation.

## Surface energies, cleavage and equilibrium shape of NiH₂BrN, polymorph S53

### Set-up

The slabs are cut from polymorph S53, as DFT relaxed it. Some spins start up and the others down, as in the lowest order that fits the crystal's cell. No other order or filling of the orbitals was tried in the slabs. U is 2.2 eV on Ni, as calculated for this crystal. The crystal's cell and atoms were relaxed without U, and are kept. Miller indices refer to the conventional I4/mmm cell with a = 8.109, b = 8.109 and c = 7.521 Å, α = 90.0°, β = 90.0° and γ = 90.0°.

A face's energy γ is what it costs to make a unit of its area, found from a slab with two faces: γ = (E_slab − N e_crystal)/2A, where the slab has N atoms and A is the area of one side. It sets which faces a crystal shows, where it cleaves, and how much small particles or thin films pay for their surface.

The many faces and cuts are ranked first in PET-OMat, an open machine-learned potential trained on PBE and PBE+U, with the D3 dispersion correction added. The faces tried are the lattice's densest planes and those whose planes of atoms lie furthest apart. Each is cut between every two planes of atoms, through a plane whose atoms can be shared between the two sides, and along the path that breaks the weakest bonds, which needn't be flat. Every slab has the crystal's own composition. The lowest cuts are relaxed with their middle held, first in their own symmetry and then after a random shake of 0.1 Å.

### The ranking in PET-OMat

| Face | Spacing of lattice planes (Å) | Widest empty space between planes of atoms (Å) | Faces of its kind, with their opposites |
| --- | --- | --- | --- |
| (110) | 5.73 | 1.51 | 4 |
| (101) | 5.51 | 1.10 | 8 |
| (100) | 4.05 | 1.67 | 4 |
| (001) | 3.76 | 0.98 | 2 |
| (211) | 3.27 | 0.58 | 16 |
| (112) | 3.14 | 0.63 | 8 |
| (310) | 2.56 | 0.38 | 8 |
| (301) | 2.54 | 1.11 | 8 |
| (103) | 2.40 | 0.54 | 8 |
| (111) | 2.28 | 0.40 | 8 |

For the cuts that were relaxed the program returned the following, with energies in J/m². Each relaxation has at most 90 steps, and a shake is kept only if it gains over 0.02 J/m² and 4%. A result is rejected if an atom moves over 3 Å, atoms come too close, the slab swells by 2.4 Å or its surface energy falls below −0.03 J/m², which may also drop a real reconstruction. Broken bonds are counted for one surface cell, whose area is given. A bond's cutoff is put in the widest gap among that pair's distances in the crystal, between 1.15 and 1.4 times the shortest, which gives 3.42 Å for Ni–Br, 1.30 Å for H–N and 2.49 Å for Ni–N.

| Face | Atoms | Area (Å²) | Like sides | Broken bonds | Largest move (Å) | As cut | Relaxed | Shaken |
| --- | --- | --- | --- | --- | --- | --- | --- | --- |
| (100) | 80 | 61.0 | no | 4 Ni–Br | 1.82 | 0.500 | 0.215 | 0.189 |
| (101) | 60 | 44.8 | yes | 2 Ni–Br | 0.58 | 0.336 | 0.233 | 0.229 |
| (001) | 80 | 65.8 | yes | 4 Ni–Br | 0.62 | 0.447 | 0.314 | 0.277 |
| (112) | 80 | 78.6 | yes | 4 Ni–Br | 0.51 | 0.376 | 0.281 | 0.281 |
| (001) | 80 | 65.8 | no | 4 Ni–Br | 0.55 | 0.450 | 0.287 | 0.278 |
| (211) | 80 | 75.7 | yes | 6 Ni–Br | 1.58 | 0.553 | 0.302 | 0.301 |
| (110) | 60 | 43.1 | no | 2 Ni–N, 4 Ni–Br | 2.61 | 1.274 | 0.415 | 0.305 |
| (110) | 120 | 86.2 | no | 4 Ni–N, 8 Ni–Br | 2.94 | 1.274 | 0.384 | 0.321 |
| (301) | 80 | 97.2 | yes | 6 Ni–Br | 1.37 | 0.469 | 0.391 | 0.347 |
| (211) | 80 | 75.7 | no | 6 Ni–Br | 2.04 | 0.564 | 0.354 | 0.345 |
| (103) | 80 | 103.2 | yes | 6 Ni–Br | 0.33 | 0.428 | 0.370 | 0.364 |
| (111) | 80 | 108.5 | no | 8 Ni–Br | 0.95 | 0.526 | 0.415 | 0.414 |
| (110) | 60 | 43.1 | no | 4 Ni–Br | 0.98 | 0.659 | 0.420 | 0.410 |
| (211) | 80 | 75.7 | yes | 6 Ni–Br, 2 Ni–N | 1.01 | 0.789 | 0.449 | 0.449 |
| (103) | 80 | 103.2 | yes | 2 Ni–N, 10 Ni–Br | 1.26 | 0.840 | 0.456 | 0.456 |
| (001) | 80 | 65.8 | no | 8 Ni–Br | 0.58 | 0.676 | 0.462 | 0.447 |
| (301) | 80 | 97.2 | yes | 2 Ni–N, 10 Ni–Br | 1.35 | 0.922 | 0.498 | 0.467 |
| (100) | 80 | 61.0 | yes | 8 Ni–Br, 2 Ni–N | 1.92 | 1.195 | 0.473 | 0.473 |
| (310) | 80 | 96.4 | no | 8 Ni–Br | 0.91 | 0.609 | 0.477 | 0.459 |
| (100) | 80 | 61.0 | yes | 8 Ni–Br, 2 Ni–N | 1.08 | 1.112 | 0.553 | 0.506 |
| (001) | 80 | 65.8 | yes | 12 Ni–Br | 1.01 | 0.789 | 0.550 | 0.512 |
| (103) | 80 | 103.2 | yes | 14 Ni–Br | 0.47 | 0.663 | 0.512 | 0.512 |
| (001) | 80 | 65.8 | no | 12 Ni–Br | 0.55 | 0.779 | 0.515 | 0.515 |
| (100) | 80 | 61.0 | no | 2 Ni–N, 4 Ni–Br | 0.83 | 0.809 | 0.558 | 0.534 |
| (310) | 80 | 96.4 | no | 8 Ni–Br, 2 Ni–N | 1.45 | 0.811 | 0.544 | 0.532 |
| (110) | 120 | 86.2 | no | 4 Ni–N, 8 Ni–Br | 2.56 | 1.292 | 0.600 | 0.558 |
| (101) | 60 | 44.8 | yes | 2 Ni–N, 6 Ni–Br | 1.68 | 1.279 | 0.592 | 0.564 |
| (111) | 80 | 108.5 | yes | 12 Ni–Br, 4 Ni–N | 2.66 | 1.248 | 0.599 | 0.575 |
| (211) | 80 | 75.7 | yes | 4 Ni–N, 6 Ni–Br | 1.82 | 1.264 | 0.608 | 0.607 |
| (111) | 80 | 108.5 | no | 8 Ni–Br, 4 Ni–N | 1.85 | 0.971 | 0.649 (cut to 40 steps, as more were rejected) | rejected |
| (310) | 80 | 96.4 | yes | 4 Ni–N, 8 Ni–Br | 1.59 | 1.020 | 0.650 | 0.628 |
| (301) | 80 | 97.2 | yes | 4 Ni–N, 6 Ni–Br | 0.63 | 0.881 | 0.683 | 0.681 |
| (310) | 160 | 192.8 | no | 8 Ni–N, 16 Ni–Br | 1.62 | 1.097 | 0.696 | 0.691 |
| (310) | 80 | 96.4 | no | 4 Ni–N, 8 Ni–Br | 1.60 | 1.088 | 0.749 | 0.721 |
| (103) | 80 | 103.2 | yes | 2 H–N, 2 Ni–N, 10 Ni–Br | 1.64 | 1.470 | 0.784 | 0.784 |
| (111) | 160 | 216.9 | no | 1 H–N, 16 Ni–Br, 8 Ni–N | 1.70 | 1.126 | 0.793 (cut to 40 steps, as more were rejected) | rejected |
| (310) | 160 | 192.8 | yes | 16 Ni–Br, 4 Ni–N, 8 H–N | 0.98 | 1.957 | 0.866 | 0.866 |
| (211) | 80 | 75.7 | no | 1 H–N, 6 Ni–Br, 2 Ni–N | 1.03 | 1.250 | 0.885 | 0.879 |
| (112) | 80 | 78.6 | yes | 2 H–N, 2 Ni–N, 8 Ni–Br | 1.20 | 1.705 | 0.930 | 0.912 |
| (103) | 80 | 103.2 | yes | 2 H–N, 2 Ni–N, 10 Ni–Br | 1.21 | 1.465 | 1.002 | 1.001 |
| (112) | 80 | 78.6 | yes | 2 H–N, 4 Ni–Br | 0.83 | 1.237 | 1.012 | 1.013 |
| (301) | 80 | 97.2 | yes | 2 H–N, 2 Ni–N, 10 Ni–Br | 1.29 | 1.641 | 1.123 | 1.122 |
| (301) | 80 | 97.2 | yes | 2 H–N, 2 Ni–N, 10 Ni–Br | 1.30 | 1.644 | 1.153 | 1.148 |
| (211) | 80 | 75.7 | yes | 2 H–N, 6 Ni–Br, 2 Ni–N | 0.96 | 1.714 | 1.284 | 1.284 |
| (111) | 160 | 216.9 | yes | 8 H–N, 4 Ni–N, 16 Ni–Br | 1.55 | 1.909 | 1.359 | 1.355 |
| (110) | 120 | 86.2 | yes | 8 Ni–Br, 8 H–N | 0.98 | 3.244 | 1.392 | 1.392 |
| (100) | 80 | 61.0 | yes | 8 H–N, 4 Ni–N, 4 Ni–Br | 1.24 | 4.941 | 2.666 | 2.644 |

A face's best cut is its lowest, though a tie within 5% goes to one with like sides, and then to the one with fewest atoms.

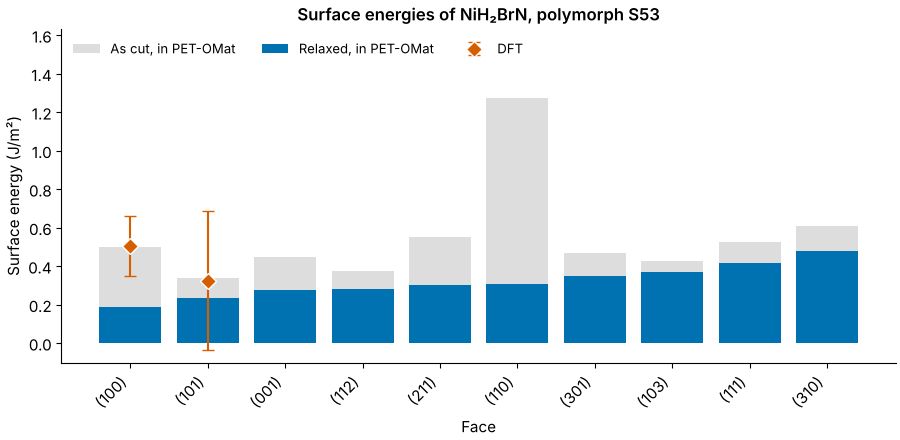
The energy of each face's best cut, before and after relaxing in PET-OMat, and in DFT for the faces that were run there, with their numerical errors where those are larger than the markers.

### The equilibrium shape

By Wulff's construction, the shape of least surface energy for its volume has each face at a distance from the centre in proportion to its γ. A face whose plane lies outside the others' doesn't appear. Where a slab's sides differ, both get their mean energy.

| Face | γ (J/m²) | Share of the area |
| --- | --- | --- |
| (100) | 0.189 | 53% |
| (101) | 0.233 | 45% |
| (001) | 0.277 | 2% |
| (112) | 0.281 | none |
| (211) | 0.302 | none |
| (110) | 0.305 | none |
| (301) | 0.347 | none |
| (103) | 0.370 | none |
| (111) | 0.415 | none |
| (310) | 0.477 | none |

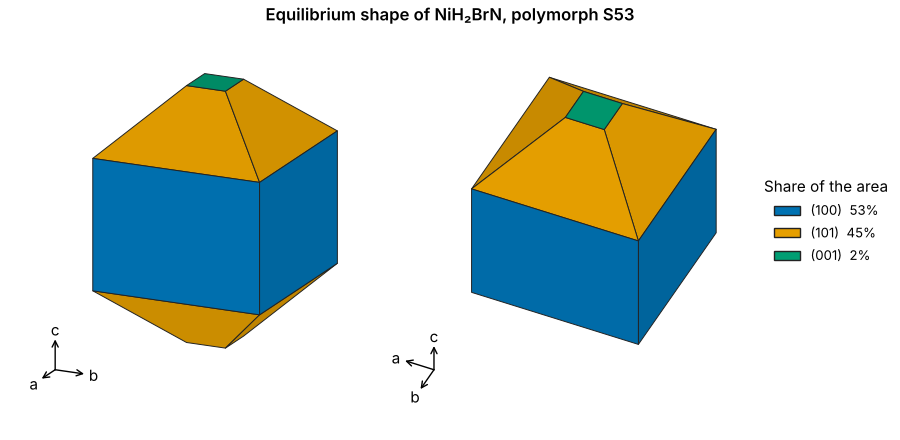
The equilibrium shape by Wulff's construction from PET-OMat's surface energies, seen from two directions. Faces that symmetry makes equal share a colour with their opposites, and the arrows are the cell's edges.

The mean over the area is Σ share × γ = 0.210 J/m², and the faces' spread about it is 11% of that. With the distances in units of γ, the shape has an area of 0.8147 and a volume of 0.05716, so its shape factor A/V^(2/3) is 5.49, against (36π)^(1/3) = 4.84 for a sphere. The crystal has 12.36 Å³ an atom, so a particle whose volume is that of a cube of side L has a surface energy per atom of 13.14 meV/Å² × 5.49 × 12.36 Å³/L, which is 18 meV for 5 nm, 4 meV for 20 nm and 1 meV for 100 nm.

### Slabs in DFT

The faces (101) and (100) are calculated in r²SCAN+rVV10+U, in VASP with a 600 eV cutoff. Each run starts from PET-OMat's slab. After each DFT point, the next geometry is the least of PET-OMat's energy with its slope corrected to DFT's forces, within 0.2 Å.

#### The (101) face

The slab has 60 atoms in 3 repeats of the crystal, and as cut is 15.4 Å thick between its outermost atoms, with 14.0 Å of vacuum. Its surface cell is 6.857 by 6.857 Å at 107.5°, with an area of 44.84 Å², and its k-mesh is 3×3×1. The cut breaks 2 Ni–Br bonds in each surface cell. For speed the projectors are applied in real space, here and in the crystal's run. A symmetry turns one side into the other, so the slab has no dipole. The 20 atoms nearest the middle are held.

The crystal itself is calculated first, in a cell with the same surface vectors and a 3×3×3 mesh, so that errors of the mesh cancel. VASP printed:

```
  FREE ENERGIE OF THE ION-ELECTRON SYSTEM (eV)
  ---------------------------------------------------
  free  energy   TOTEN  =      -168.99871495 eV

  energy  without entropy=     -168.99871495  energy(sigma->0) =     -168.99871495

 POSITION                                       TOTAL-FORCE (eV/Angst)
 -----------------------------------------------------------------------------------
      1.62368      5.90642      0.54867         0.012998     -0.007782      0.018337
      2.50060      5.26346      1.72110        -0.012998      0.011279     -0.016419
      0.52696      2.57164      1.72110        -0.014666      0.009004     -0.016419
      5.74797     -1.25641      3.79301         0.012998     -0.011279      0.016419
      8.59853      0.79245      4.96543        -0.011330      0.010056     -0.018337
      6.62488     -1.89937      4.96543        -0.012998      0.007782     -0.018337
      7.72161      1.43541      3.79301         0.014666     -0.009004      0.016419
     -0.34996      3.21460      0.54867         0.011330     -0.010056      0.018337
      8.68718      1.28015      4.07612        -0.114298     -0.036043      0.065724
      4.12428     -0.40178      1.43798        -0.000000     -0.119847     -0.065724
      6.41824      2.72690      1.43798         0.114298      0.036043     -0.065724
      6.18642     -2.13059      4.07612         0.000000      0.119847      0.065724
      2.85945      2.93090      4.21166        -0.064030      0.046947      0.073636
      5.38912      1.07615      1.30244         0.064030     -0.046947     -0.073636
      5.38912      3.72861      2.75705         0.064030      0.087329      0.000000
      2.85945      0.27844      2.75705        -0.064030     -0.087329      0.000000
      7.55271     -0.51020      1.37853        -0.000000     -0.000000      0.000000
      5.09986      1.28823      4.06138         0.030319     -0.022230      0.040536
      9.61485     -2.02217      4.13558        -0.000000     -0.000000      0.000000
      3.14871      2.71882      1.45272        -0.030319      0.022230     -0.040536
 -----------------------------------------------------------------------------------
    total drift:                                0.000468      0.000697      0.000675
```

Its 20 atoms have −168.9987 eV, or −8.44994 eV each, and its largest force is 0.137 eV/Å. Those leftover forces are taken off the slab's, and the work that they do is added back to its energy, so that only the face moves the atoms.

The slab's point 1:

```
       N       E                     dE             d eps       ncg     rms          rms(c)
DAV:   1    -0.504543281059E+03   -0.50454E+03   -0.85653E+00  7888   0.408E+01    0.516E+00
DAV:   2    -0.504719872063E+03   -0.17659E+00   -0.96910E-01  8200   0.205E+01    0.317E+00
DAV:   3    -0.504736024301E+03   -0.16152E-01   -0.45649E-01  8320   0.157E+01    0.140E+00
DAV:   4    -0.504746551418E+03   -0.10527E-01   -0.21741E-01  7680   0.611E+00    0.875E-01
DAV:   5    -0.504753094546E+03   -0.65431E-02   -0.79528E-02  7872   0.283E+00    0.400E-01
DAV:   6    -0.504755152503E+03   -0.20580E-02   -0.23772E-02  6824   0.300E+00    0.229E-01
DAV:   7    -0.504754724486E+03    0.42802E-03   -0.95693E-03  8008   0.162E+00    0.120E-01
DAV:   8    -0.504754703810E+03    0.20677E-04   -0.16264E-03  7560   0.578E-01    0.756E-02
DAV:   9    -0.504755233689E+03   -0.52988E-03   -0.72686E-04  6384   0.424E-01    0.454E-02
DAV:  10    -0.504755780300E+03   -0.54661E-03   -0.34789E-04  6264   0.316E-01    0.346E-02
DAV:  11    -0.504756328663E+03   -0.54836E-03   -0.35027E-04  6376   0.234E-01    0.264E-02
DAV:  12    -0.504756651694E+03   -0.32303E-03   -0.22353E-05  3752   0.169E-01    0.220E-02
DAV:  13    -0.504757269924E+03   -0.61823E-03   -0.22614E-04  4848   0.272E-01    0.185E-02
DAV:  14    -0.504757517380E+03   -0.24746E-03   -0.44186E-04  5896   0.142E-01    0.169E-02
DAV:  15    -0.504757575301E+03   -0.57921E-04   -0.20498E-05  3704   0.893E-02    0.149E-02
DAV:  16    -0.504757751327E+03   -0.17603E-03   -0.25576E-05  3664   0.151E-01    0.118E-02
DAV:  17    -0.504757801077E+03   -0.49749E-04   -0.16599E-04  4944   0.124E-01    0.109E-02
DAV:  18    -0.504757828495E+03   -0.27418E-04   -0.45217E-05  3944   0.826E-02    0.945E-03
DAV:  19    -0.504757833914E+03   -0.54190E-05   -0.17471E-05  3656   0.130E-01
   1 F= -.50475783E+03 E0= -.50475783E+03  d E =-.587096E-30  mag=     0.0000

  FREE ENERGIE OF THE ION-ELECTRON SYSTEM (eV)
  ---------------------------------------------------
  free  energy   TOTEN  =      -504.75783391 eV

  energy  without entropy=     -504.75783391  energy(sigma->0) =     -504.75783391

 POSITION                                       TOTAL-FORCE (eV/Angst)
 -----------------------------------------------------------------------------------
      1.65668      6.13864      7.26709        -0.020232     -0.043147      0.109921
     -0.56151      3.11329      7.26709         0.035065      0.032271      0.109921
      2.32718      5.16836      8.36229         0.115855      0.145006     -0.014091
      0.56549      2.76564      8.36229        -0.103451     -0.154101     -0.014091
      3.61583      5.26341     10.37576         0.064186     -0.004200      0.056913
      0.86239      1.50806     10.37576         0.023309     -0.059951      0.056913
      1.61029      0.89928     11.65647         0.025989      0.006817     -0.206395
      4.42134      4.73323     11.65647         0.001314     -0.026836     -0.206395
      5.74797      2.88248     12.50410         0.065329      0.078394      0.135823
      3.77432      0.19067     12.50410        -0.055118     -0.085881      0.135823
     -0.23197      2.23953     13.67653        -0.036597      0.000645     -0.000620
      2.58910      6.08713     13.67653        -0.011622      0.034709     -0.000620
      0.95325      2.25908     15.74844         0.036597     -0.000645      0.000620
      2.92690      4.95090     15.74844         0.011622     -0.034709      0.000620
      1.83017      1.61612     16.92087        -0.065329     -0.078394     -0.135823
      3.80381      4.30794     16.92087         0.055118      0.085881     -0.135823
      1.09465      6.30480     17.76850        -0.001314      0.026836      0.206395
     -0.88900      3.59933     17.76850        -0.025989     -0.006817      0.206395
      1.90017      5.77462     19.04921        -0.064186      0.004200     -0.056913
     -0.14111      2.99055     19.04921        -0.023309      0.059951     -0.056913
      3.18882      5.86967     21.06268        -0.115855     -0.145006      0.014091
      0.15579      1.73297     21.06268         0.103451      0.154101      0.014091
      1.28280      1.38532     22.15789        -0.035065     -0.032271     -0.109921
      3.85931      4.89939     22.15789         0.020232      0.043147     -0.109921
      2.05495      6.13872      8.20771         0.243552      0.193659     -0.544555
     -0.44181      2.73343      8.20771        -0.111447     -0.290519     -0.544555
      1.79205      1.32220     10.74597        -0.318015     -0.110412      0.280202
      4.07266      4.43269     10.74597         0.009660      0.336498      0.280202
     -0.67043      3.11371     13.39342        -0.032477     -0.108533      0.137876
      1.62352      6.24239     13.39342         0.093741      0.063614      0.137876
      3.89247      4.79564     16.03155        -0.093741     -0.063614     -0.137876
      1.39171      1.38490     16.03155         0.032477      0.108533     -0.137876
      3.50547      0.06592     18.67900        -0.009660     -0.336498     -0.280202
      5.78609      3.17641     18.67900         0.318015      0.110412     -0.280202
      1.16310      1.76518     21.21727         0.111447      0.290519      0.544555
      3.46104      4.89931     21.21727        -0.243552     -0.193659      0.544555
      5.52627      0.97559      8.29968        -0.001754      0.001286      0.444767
      5.37680      3.77414      9.49020         0.095207      0.012485     -0.050522
      2.81232      0.27650      9.49020         0.016726     -0.094554     -0.050522
      2.84153      2.94404     10.84742        -0.076024      0.055741     -0.033321
      0.59441      4.59164     13.25788        -0.013505      0.009902      0.309296
      2.65655      0.70468     14.71249         0.053851      0.073447      0.000000
      4.92159      3.79393     14.71249        -0.053851     -0.073447      0.000000
     -1.93526      6.44639     16.16710         0.013505     -0.009902     -0.309296
      4.73661      1.55457     18.57756         0.076024     -0.055741      0.033321
      4.76582      4.22211     19.93477        -0.016726      0.094554      0.050522
      2.20134      0.72447     19.93477        -0.095207     -0.012485      0.050522
      2.05187      3.52302     21.12529         0.001754     -0.001286     -0.444767
     -1.32730      6.00064      8.20507        -0.225501      0.165338     -0.429390
      3.06311      2.78158      8.28180         0.302700     -0.221940     -0.681546
      5.13034      1.26589     10.85657        -0.049248      0.036109     -0.530328
      0.67025      4.53602     10.78451         0.020268     -0.014861     -0.413534
      2.75800      3.00529     13.33396        -0.010190      0.007471      0.749197
     -1.64600      6.23431     13.40816        -0.018875      0.013839      0.247487
      0.30515      4.80372     16.01682         0.018875     -0.013839     -0.247487
      4.82014      1.49332     16.09101         0.010190     -0.007471     -0.749197
     -2.01111      6.50201     18.64046        -0.020268      0.014861      0.413534
      2.44780      3.23272     18.56840         0.049248     -0.036109      0.530328
      4.51503      1.71703     21.14317        -0.302700      0.221940      0.681546
     -0.01355      5.03739     21.21990         0.225501     -0.165338      0.429390
 -----------------------------------------------------------------------------------
    total drift:                                0.001018      0.001807     -0.000256
```

The slab's point 2:

```
       N       E                     dE             d eps       ncg     rms          rms(c)
DAV:   1    -0.637588486538E+02   -0.63759E+02   -0.64328E+03  5212   0.220E+03    0.693E+01
DAV:   2    -0.514273744196E+03   -0.45051E+03   -0.36359E+03  8072   0.729E+02    0.957E+01
DAV:   3    -0.516950116537E+03   -0.26764E+01   -0.67409E+02  8060   0.379E+02    0.418E+01
DAV:   4    -0.512817583299E+03    0.41325E+01   -0.10560E+02  7864   0.208E+02    0.327E+01
DAV:   5    -0.503810735610E+03    0.90068E+01   -0.25355E+01  8068   0.143E+02    0.182E+01
DAV:   6    -0.503119107767E+03    0.69163E+00   -0.80315E+00  8256   0.618E+01    0.132E+01
DAV:   7    -0.503255558860E+03   -0.13645E+00   -0.53790E+00  8064   0.338E+01    0.122E+01
DAV:   8    -0.503751546465E+03   -0.49599E+00   -0.14260E+00  7120   0.392E+01    0.101E+01
DAV:   9    -0.504981838165E+03   -0.12303E+01   -0.24207E+00  7736   0.624E+01    0.564E+00
DAV:  10    -0.505027715117E+03   -0.45877E-01   -0.18851E+00  8208   0.222E+01    0.414E+00
DAV:  11    -0.504954197227E+03    0.73518E-01   -0.64778E-01  7720   0.360E+01    0.254E+00
DAV:  12    -0.505154913834E+03   -0.20072E+00   -0.85071E-01  8104   0.259E+01    0.252E+00
DAV:  13    -0.505069079337E+03    0.85834E-01   -0.33414E-01  7248   0.287E+01    0.878E-01
DAV:  14    -0.505096169888E+03   -0.27091E-01   -0.36810E-01  8200   0.157E+01    0.941E-01
DAV:  15    -0.505085977695E+03    0.10192E-01   -0.66085E-02  7888   0.837E+00    0.498E-01
DAV:  16    -0.505082031074E+03    0.39466E-02   -0.15966E-02  8224   0.368E+00    0.275E-01
DAV:  17    -0.505079803502E+03    0.22276E-02   -0.73287E-03  8064   0.362E+00    0.163E-01
DAV:  18    -0.505079973153E+03   -0.16965E-03   -0.82655E-03  8040   0.210E+00    0.144E-01
DAV:  19    -0.505080335105E+03   -0.36195E-03   -0.43256E-03  7240   0.139E+00    0.107E-01
DAV:  20    -0.505080851712E+03   -0.51661E-03   -0.17884E-03  6288   0.132E+00    0.102E-01
DAV:  21    -0.505081295905E+03   -0.44419E-03   -0.12286E-03  7520   0.102E+00    0.686E-02
DAV:  22    -0.505081926509E+03   -0.63060E-03   -0.90223E-04  7144   0.659E-01    0.590E-02
DAV:  23    -0.505082383884E+03   -0.45738E-03   -0.39627E-04  6672   0.448E-01    0.506E-02
DAV:  24    -0.505082973795E+03   -0.58991E-03   -0.31500E-04  6016   0.737E-01    0.462E-02
DAV:  25    -0.505083373153E+03   -0.39936E-03   -0.39357E-04  6896   0.485E-01    0.329E-02
DAV:  26    -0.505083728841E+03   -0.35569E-03   -0.21770E-04  5640   0.456E-01    0.300E-02
DAV:  27    -0.505083940343E+03   -0.21150E-03   -0.29887E-04  5904   0.490E-01    0.245E-02
DAV:  28    -0.505084011565E+03   -0.71222E-04   -0.14273E-04  4992   0.250E-01    0.155E-02
DAV:  29    -0.505084037255E+03   -0.25691E-04   -0.50780E-05  4048   0.182E-01    0.123E-02
DAV:  30    -0.505084050304E+03   -0.13049E-04   -0.23101E-05  3632   0.162E-01
   1 F= -.50508405E+03 E0= -.50508405E+03  d E =-.559740E-98  mag=    -0.0001

  FREE ENERGIE OF THE ION-ELECTRON SYSTEM (eV)
  ---------------------------------------------------
  free  energy   TOTEN  =      -505.08405030 eV

  energy  without entropy=     -505.08405030  energy(sigma->0) =     -505.08405030
```

The slab's point 3, which is its lowest:

```
       N       E                     dE             d eps       ncg     rms          rms(c)
DAV:   1    -0.431841773013E+01   -0.43184E+01   -0.72473E+03  5128   0.237E+03    0.620E+01
DAV:   2    -0.483526475341E+03   -0.47921E+03   -0.45397E+03  8120   0.691E+02    0.912E+01
DAV:   3    -0.497091716221E+03   -0.13565E+02   -0.52776E+02  7808   0.344E+02    0.297E+01
DAV:   4    -0.500866989750E+03   -0.37753E+01   -0.60676E+01  7840   0.160E+02    0.170E+01
DAV:   5    -0.503481595340E+03   -0.26146E+01   -0.10447E+01  7776   0.583E+01    0.144E+01
DAV:   6    -0.505057773873E+03   -0.15762E+01   -0.33632E+00  8184   0.407E+01    0.899E+00
DAV:   7    -0.504880571267E+03    0.17720E+00   -0.36877E+00  8264   0.307E+01    0.571E+00
DAV:   8    -0.505174529084E+03   -0.29396E+00   -0.15614E+00  8088   0.320E+01    0.249E+00
DAV:   9    -0.505222136673E+03   -0.47608E-01   -0.55014E-01  8232   0.158E+01    0.142E+00
DAV:  10    -0.505212149561E+03    0.99871E-02   -0.19156E-01  7480   0.115E+01    0.734E-01
DAV:  11    -0.505205158083E+03    0.69915E-02   -0.81452E-02  7928   0.540E+00    0.480E-01
DAV:  12    -0.505199021323E+03    0.61368E-02   -0.22476E-02  7984   0.322E+00    0.286E-01
DAV:  13    -0.505196556212E+03    0.24651E-02   -0.13663E-02  8136   0.282E+00    0.206E-01
DAV:  14    -0.505197683275E+03   -0.11271E-02   -0.15511E-02  7456   0.219E+00    0.174E-01
DAV:  15    -0.505198129621E+03   -0.44635E-03   -0.43773E-03  7808   0.119E+00    0.147E-01
DAV:  16    -0.505198898807E+03   -0.76919E-03   -0.19833E-03  7560   0.181E+00    0.110E-01
DAV:  17    -0.505199762869E+03   -0.86406E-03   -0.36757E-03  7952   0.917E-01    0.988E-02
DAV:  18    -0.505200436560E+03   -0.67369E-03   -0.10844E-03  7544   0.588E-01    0.871E-02
DAV:  19    -0.505201667639E+03   -0.12311E-02   -0.10990E-03  6896   0.130E+00    0.728E-02
DAV:  20    -0.505202288552E+03   -0.62091E-03   -0.13602E-03  7976   0.618E-01    0.668E-02
DAV:  21    -0.505202799043E+03   -0.51049E-03   -0.34989E-04  6712   0.645E-01    0.561E-02
DAV:  22    -0.505203408502E+03   -0.60946E-03   -0.81125E-04  6816   0.981E-01    0.430E-02
DAV:  23    -0.505203750104E+03   -0.34160E-03   -0.10599E-03  7328   0.993E-01    0.361E-02
DAV:  24    -0.505203871801E+03   -0.12170E-03   -0.48040E-04  6256   0.497E-01    0.217E-02
DAV:  25    -0.505203918921E+03   -0.47120E-04   -0.29435E-04  6224   0.301E-01    0.149E-02
DAV:  26    -0.505203955390E+03   -0.36469E-04   -0.74255E-05  4528   0.153E-01    0.901E-03
DAV:  27    -0.505203943820E+03    0.11570E-04   -0.15981E-05  3744   0.143E-01
   1 F= -.50520394E+03 E0= -.50520394E+03  d E =-.183284E-16  mag=    -0.0000

  FREE ENERGIE OF THE ION-ELECTRON SYSTEM (eV)
  ---------------------------------------------------
  free  energy   TOTEN  =      -505.20394382 eV

  energy  without entropy=     -505.20394382  energy(sigma->0) =     -505.20394382

 POSITION                                       TOTAL-FORCE (eV/Angst)
 -----------------------------------------------------------------------------------
      1.52940      6.08750      6.90275         0.112130      0.124560     -0.035844
     -0.55101      3.25006      6.90275        -0.085071     -0.144400     -0.035844
      2.29855      5.18802      7.99843         0.054399      0.114032     -0.004688
      0.53813      2.78703      7.99843        -0.092393     -0.086175     -0.004688
      3.64483      5.29883     10.26624         0.038137      0.022459      0.018061
      0.83734      1.46975     10.26624        -0.009949     -0.043126      0.018061
      1.76667      0.82615     11.40374        -0.050618     -0.041200     -0.008446
      4.53812      4.60608     11.40374         0.024070      0.060665     -0.008446
      5.74797      2.88248     12.50410         0.031928      0.027526      0.048457
      3.77432      0.19067     12.50410        -0.016650     -0.038728      0.048457
     -0.23197      2.23953     13.67653        -0.013906      0.012366     -0.006115
      2.58910      6.08713     13.67653        -0.015976      0.009543     -0.006115
      0.95325      2.25908     15.74844         0.013906     -0.012366      0.006115
      2.92690      4.95090     15.74844         0.015976     -0.009543      0.006115
      1.83017      1.61612     16.92087        -0.031928     -0.027526     -0.048457
      3.80381      4.30794     16.92087         0.016650      0.038728     -0.048457
      0.97788      6.43195     18.02123        -0.024070     -0.060665      0.008446
     -1.04538      3.67246     18.02123         0.050618      0.041200      0.008446
      1.87117      5.73920     19.15873        -0.038137     -0.022459     -0.018061
     -0.11606      3.02886     19.15873         0.009949      0.043126     -0.018061
      3.21745      5.85001     21.42654        -0.054399     -0.114032      0.004688
      0.18315      1.71158     21.42654         0.092393      0.086175      0.004688
      1.27230      1.24855     22.52222         0.085071      0.144400      0.035844
      3.98660      4.95053     22.52222        -0.112130     -0.124560      0.035844
      1.96749      6.13510      7.81927         0.575802      0.380129      0.178125
     -0.46466      2.81793      7.81927        -0.189364     -0.663467      0.178125
      1.81023      1.28578     10.49707        -0.015116     -0.082555      0.109757
      4.11287      4.42630     10.49707         0.074187      0.039244      0.109757
     -0.67043      3.11371     13.39342        -0.030325     -0.151317     -0.039805
      1.62352      6.24239     13.39342         0.135191      0.074428     -0.039805
      3.89247      4.79564     16.03155        -0.135191     -0.074428      0.039805
      1.39171      1.38490     16.03155         0.030325      0.151317      0.039805
      3.46527      0.07231     18.92791        -0.074187     -0.039244     -0.109757
      5.76790      3.21283     18.92791         0.015116      0.082555     -0.109757
      1.18594      1.68068     21.60570         0.189364      0.663467     -0.178125
      3.54850      4.90293     21.60570        -0.575802     -0.380129     -0.178125
      5.42324      1.05113      8.05094        -0.072625      0.053248     -0.426446
      5.37371      3.84529      9.13721         0.071523     -0.117507      0.260851
      2.74354      0.25805      9.13721         0.133577     -0.032873      0.260851
      2.86713      2.92527     10.56595        -0.087624      0.064246      0.286806
      0.59441      4.59164     13.25788         0.103284     -0.075728      0.014984
      2.65655      0.70468     14.71249         0.099905      0.136258      0.000000
      4.92159      3.79393     14.71249        -0.099905     -0.136258      0.000000
     -1.93526      6.44639     16.16710        -0.103284      0.075728     -0.014984
      4.71101      1.57334     18.85902         0.087624     -0.064246     -0.286806
      4.83460      4.24056     20.28777        -0.133577      0.032873     -0.260851
      2.20443      0.65332     20.28777        -0.071523      0.117507     -0.260851
      2.15489      3.44748     21.37403         0.072625     -0.053248      0.426446
     -1.32730      6.00064      7.91653        -0.650286      0.476791     -0.459141
      3.06311      2.78158      7.88180         0.289616     -0.212347     -0.158053
      5.04160      1.33094     10.53087         0.230325     -0.168875     -0.088376
      0.79007      4.44817     10.66617        -0.469392      0.344159     -0.482060
      2.75800      3.00529     13.33396         0.047321     -0.034696      0.013875
     -1.64600      6.23431     13.40816        -0.019447      0.014259     -0.076507
      0.30515      4.80372     16.01682         0.019447     -0.014259      0.076507
      4.82014      1.49332     16.09101        -0.047321      0.034696     -0.013875
      6.78806      0.05044     18.75881         0.469392     -0.344159      0.482060
      2.53653      3.16767     18.89411        -0.230325      0.168875      0.088376
      4.51503      1.71703     21.54317        -0.289616      0.212347      0.158053
     -0.01355      5.03739     21.50845         0.650286     -0.476791      0.459141
 -----------------------------------------------------------------------------------
    total drift:                                0.001063      0.001786     -0.000122

 magnetization (x)

# of ion       s       p       d       f       tot
--------------------------------------------------
    1       -0.003   0.000  -0.000   0.000  -0.003
    2       -0.003   0.000  -0.000   0.000  -0.003
    3        0.000   0.000  -0.000   0.000   0.000
    4        0.000   0.000  -0.000   0.000   0.000
    5       -0.000  -0.000   0.000   0.000  -0.000
    6       -0.000  -0.000   0.000   0.000  -0.000
    7       -0.000   0.000  -0.000   0.000  -0.000
    8       -0.000   0.000  -0.000   0.000  -0.000
    9        0.000  -0.000  -0.000   0.000  -0.000
   10        0.000  -0.000  -0.000   0.000  -0.000
   11        0.000  -0.000   0.000   0.000  -0.000
   12        0.000  -0.000   0.000   0.000  -0.000
   13        0.000  -0.000   0.000   0.000  -0.000
   14        0.000  -0.000   0.000   0.000  -0.000
   15        0.000  -0.000  -0.000   0.000  -0.000
   16        0.000  -0.000  -0.000   0.000  -0.000
   17       -0.000   0.000  -0.000   0.000  -0.000
   18       -0.000   0.000  -0.000   0.000  -0.000
   19       -0.000  -0.000   0.000   0.000  -0.000
   20       -0.000  -0.000   0.000   0.000  -0.000
   21        0.000   0.000  -0.000   0.000   0.000
   22        0.000   0.000  -0.000   0.000   0.000
   23       -0.003   0.000  -0.000   0.000  -0.003
   24       -0.003   0.000  -0.000   0.000  -0.003
   25       -0.000   0.006  -0.000   0.000   0.005
   26       -0.000   0.006  -0.000   0.000   0.005
   27       -0.001   0.002   0.000   0.000   0.002
   28       -0.001   0.002   0.000   0.000   0.002
   29       -0.000  -0.002  -0.000   0.000  -0.002
   30       -0.000  -0.002  -0.000   0.000  -0.002
   31       -0.000  -0.002  -0.000   0.000  -0.002
   32       -0.000  -0.002  -0.000   0.000  -0.002
   33       -0.001   0.002   0.000   0.000   0.002
   34       -0.001   0.002   0.000   0.000   0.002
   35       -0.000   0.006  -0.000   0.000   0.005
   36       -0.000   0.006  -0.000   0.000   0.005
   37       -0.027  -0.011  -1.657   0.000  -1.695
   38        0.034   0.007   1.620  -0.000   1.661
   39        0.034   0.007   1.620  -0.000   1.661
   40       -0.033  -0.005  -1.616   0.000  -1.653
   41       -0.034  -0.005  -1.621   0.000  -1.660
   42        0.035   0.005   1.625  -0.000   1.665
   43        0.035   0.005   1.625  -0.000   1.665
   44       -0.034  -0.005  -1.621   0.000  -1.660
   45       -0.033  -0.005  -1.616   0.000  -1.653
   46        0.034   0.007   1.620  -0.000   1.661
   47        0.034   0.007   1.620  -0.000   1.661
   48       -0.027  -0.011  -1.657   0.000  -1.695
   49        0.006   0.053   0.001   0.000   0.060
   50       -0.000  -0.006  -0.000   0.000  -0.006
   51       -0.002  -0.030   0.000   0.000  -0.033
   52       -0.003  -0.009  -0.001   0.000  -0.013
   53        0.000   0.005   0.000   0.000   0.006
   54       -0.000  -0.000  -0.000   0.000  -0.000
   55       -0.000  -0.000  -0.000   0.000  -0.000
   56        0.000   0.005   0.000   0.000   0.006
   57       -0.003  -0.009  -0.001   0.000  -0.013
   58       -0.002  -0.030   0.000   0.000  -0.033
   59       -0.000  -0.006  -0.000   0.000  -0.006
   60        0.006   0.053   0.001   0.000   0.060
--------------------------------------------------
tot          0.004   0.046  -0.058  -0.000  -0.008
```

The slab's point 4:

```
       N       E                     dE             d eps       ncg     rms          rms(c)
DAV:   1     0.809503744458E+02    0.80950E+02   -0.92012E+03  4968   0.255E+03    0.756E+01
DAV:   2    -0.502719479318E+03   -0.58367E+03   -0.56116E+03  8216   0.835E+02    0.100E+02
DAV:   3    -0.496193202439E+03    0.65263E+01   -0.56438E+02  7624   0.371E+02    0.438E+01
DAV:   4    -0.499052381082E+03   -0.28592E+01   -0.96000E+01  7720   0.208E+02    0.290E+01
DAV:   5    -0.500491052791E+03   -0.14387E+01   -0.25003E+01  8216   0.963E+01    0.169E+01
DAV:   6    -0.502434664125E+03   -0.19436E+01   -0.43170E+00  7208   0.553E+01    0.143E+01
DAV:   7    -0.504703424208E+03   -0.22688E+01   -0.55519E+00  8168   0.834E+01    0.967E+00
DAV:   8    -0.504960469113E+03   -0.25704E+00   -0.44632E+00  8208   0.258E+01    0.829E+00
DAV:   9    -0.504694144289E+03    0.26632E+00   -0.12782E+00  7728   0.414E+01    0.448E+00
DAV:  10    -0.504645082209E+03    0.49062E-01   -0.11570E+00  8200   0.325E+01    0.237E+00
DAV:  11    -0.504592191236E+03    0.52891E-01   -0.39102E-01  8224   0.194E+01    0.140E+00
DAV:  12    -0.504539323823E+03    0.52867E-01   -0.18622E-01  8160   0.147E+01    0.724E-01
DAV:  13    -0.504525609002E+03    0.13715E-01   -0.12864E-01  7880   0.999E+00    0.697E-01
DAV:  14    -0.504502967847E+03    0.22641E-01   -0.36398E-02  8024   0.693E+00    0.422E-01
DAV:  15    -0.504492704820E+03    0.10263E-01   -0.39666E-02  8168   0.469E+00    0.316E-01
DAV:  16    -0.504493404494E+03   -0.69967E-03   -0.35690E-02  8024   0.360E+00    0.229E-01
DAV:  17    -0.504494645513E+03   -0.12410E-02   -0.13433E-02  6792   0.198E+00    0.205E-01
DAV:  18    -0.504495967319E+03   -0.13218E-02   -0.44850E-03  7928   0.293E+00    0.155E-01
DAV:  19    -0.504497169722E+03   -0.12024E-02   -0.43043E-03  8192   0.119E+00    0.127E-01
DAV:  20    -0.504497979277E+03   -0.80956E-03   -0.18890E-03  7888   0.734E-01    0.113E-01
DAV:  21    -0.504500608432E+03   -0.26292E-02   -0.85815E-04  6904   0.116E+00    0.100E-01
DAV:  22    -0.504502856660E+03   -0.22482E-02   -0.17127E-03  7424   0.916E-01    0.938E-02
DAV:  23    -0.504503839959E+03   -0.98330E-03   -0.68621E-04  7672   0.579E-01    0.818E-02
DAV:  24    -0.504505321398E+03   -0.14814E-02   -0.80018E-04  6608   0.111E+00    0.764E-02
DAV:  25    -0.504506116212E+03   -0.79481E-03   -0.25615E-03  7288   0.148E+00    0.574E-02
DAV:  26    -0.504506469344E+03   -0.35313E-03   -0.12192E-03  7400   0.698E-01    0.384E-02
DAV:  27    -0.504506601457E+03   -0.13211E-03   -0.41038E-04  6752   0.511E-01    0.265E-02
DAV:  28    -0.504506706340E+03   -0.10488E-03   -0.24405E-04  5760   0.404E-01    0.196E-02
DAV:  29    -0.504506730706E+03   -0.24366E-04   -0.12729E-04  5120   0.276E-01    0.144E-02
DAV:  30    -0.504506851760E+03   -0.12105E-03   -0.94423E-05  4664   0.191E-01    0.107E-02
DAV:  31    -0.504506931516E+03   -0.79756E-04   -0.17321E-05  3568   0.126E-01    0.862E-03
DAV:  32    -0.504507094460E+03   -0.16294E-03   -0.54226E-05  3808   0.110E-01    0.695E-03
DAV:  33    -0.504507162206E+03   -0.67746E-04   -0.35353E-05  3912   0.145E-01    0.618E-03
DAV:  34    -0.504507191581E+03   -0.29375E-04   -0.72056E-05  4160   0.697E-02    0.505E-03
DAV:  35    -0.504507210521E+03   -0.18940E-04   -0.32142E-05  3800   0.612E-02    0.438E-03
DAV:  36    -0.504507217858E+03   -0.73370E-05   -0.12712E-05  3400   0.608E-02
   1 F= -.50450722E+03 E0= -.50450722E+03  d E =-.173663E-34  mag=    -0.0000

  FREE ENERGIE OF THE ION-ELECTRON SYSTEM (eV)
  ---------------------------------------------------
  free  energy   TOTEN  =      -504.50721786 eV

  energy  without entropy=     -504.50721786  energy(sigma->0) =     -504.50721786
```

The slab's point 5:

```
       N       E                     dE             d eps       ncg     rms          rms(c)
DAV:   1     0.158597194144E+03    0.15860E+03   -0.12265E+04  5564   0.233E+03    0.873E+01
DAV:   2    -0.507707465836E+03   -0.66630E+03   -0.55097E+03  8032   0.102E+03    0.906E+01
DAV:   3    -0.518670773136E+03   -0.10963E+02   -0.99839E+02  7984   0.435E+02    0.566E+01
DAV:   4    -0.513051933342E+03    0.56188E+01   -0.16876E+02  7956   0.244E+02    0.410E+01
DAV:   5    -0.501475660906E+03    0.11576E+02   -0.44826E+01  8056   0.173E+02    0.225E+01
DAV:   6    -0.501564018676E+03   -0.88358E-01   -0.23445E+01  8056   0.763E+01    0.176E+01
DAV:   7    -0.502842136877E+03   -0.12781E+01   -0.36056E+00  6776   0.577E+01    0.157E+01
DAV:   8    -0.504878544534E+03   -0.20364E+01   -0.33846E+00  8112   0.615E+01    0.120E+01
DAV:   9    -0.505533029001E+03   -0.65448E+00   -0.56638E+00  8264   0.740E+01    0.987E+00
DAV:  10    -0.504882938543E+03    0.65009E+00   -0.28743E+00  8048   0.547E+01    0.555E+00
DAV:  11    -0.504778948296E+03    0.10399E+00   -0.22524E+00  8112   0.516E+01    0.253E+00
DAV:  12    -0.504938101579E+03   -0.15915E+00   -0.96291E-01  8240   0.260E+01    0.224E+00
DAV:  13    -0.504934015524E+03    0.40861E-02   -0.28301E-01  7736   0.131E+01    0.166E+00
DAV:  14    -0.504909037928E+03    0.24978E-01   -0.12192E-01  7480   0.156E+01    0.683E-01
DAV:  15    -0.504917881560E+03   -0.88436E-02   -0.88394E-02  8240   0.538E+00    0.385E-01
DAV:  16    -0.504920048545E+03   -0.21670E-02   -0.15485E-02  6368   0.360E+00    0.234E-01
DAV:  17    -0.504921469944E+03   -0.14214E-02   -0.60605E-03  8088   0.207E+00    0.149E-01
DAV:  18    -0.504923394093E+03   -0.19241E-02   -0.29039E-03  8056   0.114E+00    0.120E-01
DAV:  19    -0.504924681890E+03   -0.12878E-02   -0.92738E-04  7016   0.652E-01    0.108E-01
DAV:  20    -0.504927322368E+03   -0.26405E-02   -0.68162E-04  7064   0.910E-01    0.853E-02
DAV:  21    -0.504929007032E+03   -0.16847E-02   -0.85599E-04  7088   0.531E-01    0.817E-02
DAV:  22    -0.504930901735E+03   -0.18947E-02   -0.59126E-04  6856   0.829E-01    0.730E-02
DAV:  23    -0.504931712708E+03   -0.81097E-03   -0.20773E-03  7560   0.112E+00    0.667E-02
DAV:  24    -0.504931376357E+03    0.33635E-03   -0.11263E-03  7320   0.729E-01    0.542E-02
DAV:  25    -0.504931206586E+03    0.16977E-03   -0.35769E-04  6832   0.526E-01    0.351E-02
DAV:  26    -0.504931479373E+03   -0.27279E-03   -0.27290E-04  6160   0.393E-01    0.278E-02
DAV:  27    -0.504931719971E+03   -0.24060E-03   -0.15251E-04  5152   0.387E-01    0.264E-02
DAV:  28    -0.504932072264E+03   -0.35229E-03   -0.20375E-04  5312   0.204E-01    0.209E-02
DAV:  29    -0.504932617131E+03   -0.54487E-03   -0.40787E-05  3944   0.214E-01    0.127E-02
DAV:  30    -0.504933059093E+03   -0.44196E-03   -0.22283E-04  5312   0.233E-01    0.137E-02
DAV:  31    -0.504933148787E+03   -0.89694E-04   -0.28974E-04  5320   0.107E-01    0.125E-02
DAV:  32    -0.504933160517E+03   -0.11730E-04   -0.10181E-05  3648   0.779E-02
   1 F= -.50493316E+03 E0= -.50493316E+03  d E =-.353652E-97  mag=    -0.0003

  FREE ENERGIE OF THE ION-ELECTRON SYSTEM (eV)
  ---------------------------------------------------
  free  energy   TOTEN  =      -504.93316052 eV

  energy  without entropy=     -504.93316052  energy(sigma->0) =     -504.93316052
```

The slab's point 6:

```
       N       E                     dE             d eps       ncg     rms          rms(c)
DAV:   1     0.216028056128E+03    0.21603E+03   -0.13172E+04  5432   0.243E+03    0.916E+01
DAV:   2    -0.527795756936E+03   -0.74382E+03   -0.59473E+03  8232   0.109E+03    0.976E+01
DAV:   3    -0.523042024748E+03    0.47537E+01   -0.93256E+02  7904   0.417E+02    0.716E+01
DAV:   4    -0.516639195711E+03    0.64028E+01   -0.21217E+02  8088   0.245E+02    0.440E+01
DAV:   5    -0.505954694798E+03    0.10685E+02   -0.43480E+01  7912   0.167E+02    0.288E+01
DAV:   6    -0.502178790162E+03    0.37759E+01   -0.13575E+01  8016   0.101E+02    0.209E+01
DAV:   7    -0.501060152582E+03    0.11186E+01   -0.71149E+00  8216   0.518E+01    0.169E+01
DAV:   8    -0.502349410122E+03   -0.12893E+01   -0.19982E+00  6792   0.526E+01    0.147E+01
DAV:   9    -0.504818764010E+03   -0.24694E+01   -0.51154E+00  7944   0.936E+01    0.968E+00
DAV:  10    -0.504846431378E+03   -0.27667E-01   -0.48988E+00  8312   0.318E+01    0.728E+00
DAV:  11    -0.504382195356E+03    0.46424E+00   -0.16096E+00  7816   0.533E+01    0.407E+00
DAV:  12    -0.504593596931E+03   -0.21140E+00   -0.20999E+00  8104   0.488E+01    0.334E+00
DAV:  13    -0.504528076969E+03    0.65520E-01   -0.79411E-01  8032   0.305E+01    0.167E+00
DAV:  14    -0.504502714619E+03    0.25362E-01   -0.34516E-01  8148   0.151E+01    0.965E-01
DAV:  15    -0.504492231682E+03    0.10483E-01   -0.96859E-02  7552   0.994E+00    0.654E-01
DAV:  16    -0.504485329462E+03    0.69022E-02   -0.45899E-02  7960   0.574E+00    0.405E-01
DAV:  17    -0.504481991036E+03    0.33384E-02   -0.22180E-02  8232   0.411E+00    0.323E-01
DAV:  18    -0.504481756763E+03    0.23427E-03   -0.13011E-02  8128   0.237E+00    0.280E-01
DAV:  19    -0.504481772648E+03   -0.15884E-04   -0.40568E-03  8000   0.222E+00    0.217E-01
DAV:  20    -0.504483639163E+03   -0.18665E-02   -0.57277E-03  8144   0.232E+00    0.150E-01
DAV:  21    -0.504486150056E+03   -0.25109E-02   -0.52339E-03  8128   0.138E+00    0.118E-01
DAV:  22    -0.504488835862E+03   -0.26858E-02   -0.15699E-03  7488   0.127E+00    0.101E-01
DAV:  23    -0.504490804672E+03   -0.19688E-02   -0.22588E-03  7768   0.928E-01    0.101E-01
DAV:  24    -0.504492337228E+03   -0.15326E-02   -0.98064E-04  7000   0.117E+00    0.805E-02
DAV:  25    -0.504493790731E+03   -0.14535E-02   -0.20102E-03  7248   0.118E+00    0.707E-02
DAV:  26    -0.504494163993E+03   -0.37326E-03   -0.15806E-03  7008   0.132E+00    0.490E-02
DAV:  27    -0.504494401720E+03   -0.23773E-03   -0.14025E-03  7632   0.729E-01    0.374E-02
DAV:  28    -0.504494417404E+03   -0.15683E-04   -0.26673E-04  6248   0.400E-01    0.235E-02
DAV:  29    -0.504494577977E+03   -0.16057E-03   -0.10715E-04  4552   0.285E-01    0.169E-02
DAV:  30    -0.504494716000E+03   -0.13802E-03   -0.11467E-04  4672   0.207E-01    0.149E-02
DAV:  31    -0.504494831685E+03   -0.11569E-03   -0.17854E-04  5248   0.143E-01    0.122E-02
DAV:  32    -0.504494860845E+03   -0.29160E-04   -0.13451E-05  3640   0.889E-02    0.116E-02
DAV:  33    -0.504494982199E+03   -0.12135E-03   -0.10823E-05  3304   0.162E-01    0.812E-03
DAV:  34    -0.504495059492E+03   -0.77294E-04   -0.55641E-05  4024   0.119E-01    0.737E-03
DAV:  35    -0.504495074411E+03   -0.14918E-04   -0.37292E-05  3840   0.674E-02
   1 F= -.50449507E+03 E0= -.50449507E+03  d E =-.194996E-32  mag=    -0.0001

  FREE ENERGIE OF THE ION-ELECTRON SYSTEM (eV)
  ---------------------------------------------------
  free  energy   TOTEN  =      -504.49507441 eV

  energy  without entropy=     -504.49507441  energy(sigma->0) =     -504.49507441
```

The slab's point 7:

```
       N       E                     dE             d eps       ncg     rms          rms(c)
DAV:   1     0.225672064901E+03    0.22567E+03   -0.13412E+04  5528   0.249E+03    0.897E+01
DAV:   2    -0.499663273538E+03   -0.72534E+03   -0.60172E+03  8000   0.107E+03    0.923E+01
DAV:   3    -0.517199692067E+03   -0.17536E+02   -0.11111E+03  8080   0.460E+02    0.547E+01
DAV:   4    -0.512453715207E+03    0.47460E+01   -0.19762E+02  7920   0.265E+02    0.400E+01
DAV:   5    -0.503025857097E+03    0.94279E+01   -0.46142E+01  8088   0.165E+02    0.244E+01
DAV:   6    -0.501564262432E+03    0.14616E+01   -0.25460E+01  8128   0.826E+01    0.174E+01
DAV:   7    -0.502886355165E+03   -0.13221E+01   -0.39443E+00  7112   0.576E+01    0.160E+01
DAV:   8    -0.504422599907E+03   -0.15362E+01   -0.25275E+00  8128   0.451E+01    0.132E+01
DAV:   9    -0.505432320940E+03   -0.10097E+01   -0.54250E+00  8136   0.899E+01    0.963E+00
DAV:  10    -0.505043366154E+03    0.38895E+00   -0.35894E+00  8288   0.356E+01    0.698E+00
DAV:  11    -0.504656873177E+03    0.38649E+00   -0.20286E+00  7824   0.622E+01    0.294E+00
DAV:  12    -0.504906001366E+03   -0.24913E+00   -0.21291E+00  8120   0.417E+01    0.323E+00
DAV:  13    -0.504912060360E+03   -0.60590E-02   -0.48316E-01  7952   0.197E+01    0.202E+00
DAV:  14    -0.504877548961E+03    0.34511E-01   -0.16638E-01  7824   0.140E+01    0.110E+00
DAV:  15    -0.504877446484E+03    0.10248E-03   -0.10578E-01  8032   0.110E+01    0.414E-01
DAV:  16    -0.504882616142E+03   -0.51697E-02   -0.43815E-02  7280   0.455E+00    0.220E-01
DAV:  17    -0.504884184377E+03   -0.15682E-02   -0.10436E-02  8144   0.139E+00    0.173E-01
DAV:  18    -0.504885690128E+03   -0.15058E-02   -0.19392E-03  7176   0.140E+00    0.117E-01
DAV:  19    -0.504887189674E+03   -0.14995E-02   -0.12301E-03  7056   0.609E-01    0.948E-02
DAV:  20    -0.504889221290E+03   -0.20316E-02   -0.57512E-04  7192   0.643E-01    0.870E-02
DAV:  21    -0.504891185801E+03   -0.19645E-02   -0.52669E-04  7144   0.666E-01    0.725E-02
DAV:  22    -0.504893672174E+03   -0.24864E-02   -0.86830E-04  7112   0.837E-01    0.688E-02
DAV:  23    -0.504894788185E+03   -0.11160E-02   -0.13385E-03  7560   0.873E-01    0.592E-02
DAV:  24    -0.504894400727E+03    0.38746E-03   -0.76504E-04  7152   0.694E-01    0.436E-02
DAV:  25    -0.504893945929E+03    0.45480E-03   -0.50770E-04  7032   0.598E-01    0.303E-02
DAV:  26    -0.504894051453E+03   -0.10552E-03   -0.28379E-04  6312   0.330E-01    0.237E-02
DAV:  27    -0.504894298915E+03   -0.24746E-03   -0.10056E-04  4920   0.295E-01    0.206E-02
DAV:  28    -0.504894984745E+03   -0.68583E-03   -0.12143E-04  4704   0.164E-01    0.146E-02
DAV:  29    -0.504895438975E+03   -0.45423E-03   -0.84750E-05  4224   0.159E-01    0.118E-02
DAV:  30    -0.504895771774E+03   -0.33280E-03   -0.15581E-04  4680   0.150E-01    0.997E-03
DAV:  31    -0.504895932928E+03   -0.16115E-03   -0.21406E-04  4856   0.114E-01    0.847E-03
DAV:  32    -0.504895981078E+03   -0.48150E-04   -0.53419E-05  4056   0.744E-02    0.660E-03
DAV:  33    -0.504895990497E+03   -0.94190E-05   -0.13668E-05  3632   0.114E-01
   1 F= -.50489599E+03 E0= -.50489599E+03  d E =-.159966E-86  mag=     0.0001

  FREE ENERGIE OF THE ION-ELECTRON SYSTEM (eV)
  ---------------------------------------------------
  free  energy   TOTEN  =      -504.89599050 eV

  energy  without entropy=     -504.89599050  energy(sigma->0) =     -504.89599050
```

The slab's point 8:

```
       N       E                     dE             d eps       ncg     rms          rms(c)
DAV:   1     0.231845340725E+03    0.23185E+03   -0.13170E+04  5384   0.247E+03    0.908E+01
DAV:   2    -0.515875778613E+03   -0.74772E+03   -0.61113E+03  8152   0.108E+03    0.984E+01
DAV:   3    -0.520464498834E+03   -0.45887E+01   -0.10125E+03  7896   0.432E+02    0.774E+01
DAV:   4    -0.516540116886E+03    0.39244E+01   -0.25444E+02  8112   0.242E+02    0.441E+01
DAV:   5    -0.506170164187E+03    0.10370E+02   -0.44131E+01  7916   0.169E+02    0.291E+01
DAV:   6    -0.502231703772E+03    0.39385E+01   -0.13446E+01  7944   0.101E+02    0.209E+01
DAV:   7    -0.501266531462E+03    0.96517E+00   -0.72142E+00  8200   0.499E+01    0.170E+01
DAV:   8    -0.502560956015E+03   -0.12944E+01   -0.19979E+00  6816   0.543E+01    0.149E+01
DAV:   9    -0.505050630402E+03   -0.24897E+01   -0.48890E+00  7896   0.928E+01    0.104E+01
DAV:  10    -0.504968524920E+03    0.82105E-01   -0.52604E+00  8304   0.335E+01    0.786E+00
DAV:  11    -0.504379169468E+03    0.58936E+00   -0.19133E+00  7860   0.578E+01    0.409E+00
DAV:  12    -0.504542288385E+03   -0.16312E+00   -0.23070E+00  8112   0.505E+01    0.313E+00
DAV:  13    -0.504501400748E+03    0.40888E-01   -0.83192E-01  8168   0.287E+01    0.171E+00
DAV:  14    -0.504472177691E+03    0.29223E-01   -0.28861E-01  8152   0.140E+01    0.102E+00
DAV:  15    -0.504456701727E+03    0.15476E-01   -0.90874E-02  7504   0.986E+00    0.651E-01
DAV:  16    -0.504450246884E+03    0.64548E-02   -0.51154E-02  8024   0.548E+00    0.414E-01
DAV:  17    -0.504446103410E+03    0.41435E-02   -0.18414E-02  8200   0.370E+00    0.294E-01
DAV:  18    -0.504444999428E+03    0.11040E-02   -0.11381E-02  8216   0.238E+00    0.283E-01
DAV:  19    -0.504444632357E+03    0.36707E-03   -0.51042E-03  7944   0.272E+00    0.216E-01
DAV:  20    -0.504446573252E+03   -0.19409E-02   -0.87097E-03  8168   0.224E+00    0.153E-01
DAV:  21    -0.504448481563E+03   -0.19083E-02   -0.41383E-03  7992   0.121E+00    0.120E-01
DAV:  22    -0.504451081388E+03   -0.25998E-02   -0.14961E-03  7536   0.132E+00    0.967E-02
DAV:  23    -0.504452522845E+03   -0.14415E-02   -0.19975E-03  7728   0.711E-01    0.933E-02
DAV:  24    -0.504454341320E+03   -0.18185E-02   -0.73823E-04  6624   0.113E+00    0.808E-02
DAV:  25    -0.504456304911E+03   -0.19636E-02   -0.25760E-03  7568   0.131E+00    0.786E-02
DAV:  26    -0.504456736213E+03   -0.43130E-03   -0.11445E-03  6608   0.107E+00    0.500E-02
DAV:  27    -0.504456831219E+03   -0.95006E-04   -0.11869E-03  7152   0.102E+00    0.364E-02
DAV:  28    -0.504456929249E+03   -0.98030E-04   -0.66510E-04  6816   0.354E-01    0.248E-02
DAV:  29    -0.504456980222E+03   -0.50973E-04   -0.20026E-04  5888   0.356E-01    0.184E-02
DAV:  30    -0.504457111139E+03   -0.13092E-03   -0.63222E-05  4096   0.184E-01    0.147E-02
DAV:  31    -0.504457261703E+03   -0.15056E-03   -0.44183E-05  3880   0.164E-01    0.938E-03
DAV:  32    -0.504457354081E+03   -0.92378E-04   -0.64051E-05  4024   0.127E-01    0.780E-03
DAV:  33    -0.504457435173E+03   -0.81092E-04   -0.47439E-05  3920   0.137E-01    0.634E-03
DAV:  34    -0.504457518807E+03   -0.83635E-04   -0.19380E-05  3584   0.969E-02    0.456E-03
DAV:  35    -0.504457545396E+03   -0.26588E-04   -0.81966E-05  4192   0.773E-02    0.563E-03
DAV:  36    -0.504457550699E+03   -0.53033E-05   -0.34872E-05  3728   0.698E-02
   1 F= -.50445755E+03 E0= -.50445755E+03  d E =-.626694E-26  mag=    -0.0003

  FREE ENERGIE OF THE ION-ELECTRON SYSTEM (eV)
  ---------------------------------------------------
  free  energy   TOTEN  =      -504.45755070 eV

  energy  without entropy=     -504.45755070  energy(sigma->0) =     -504.45755070
```

For each point the relaxation's driver returned the following. Its force is the largest on a free atom, after the crystal's are taken off.

| Point | Energy (eV) | Work added back (eV) | Largest force (eV/Å) | Surface energy (J/m²) | Expected further fall (J/m²) | Electronic cycles |
| --- | --- | --- | --- | --- | --- | --- |
| 1 | −504.7578 | 0.0178 | 0.780 | 0.4031 | 0.2369 | 19 |
| 2 | −505.0841 | −0.0347 | 1.067 | 0.3354 | 0.2350 | 30 |
| 3 | −505.2039 | 0.0147 | 0.928 | 0.3228 | 0.3585 | 27 |
| 4 | −504.5072 | −0.0492 | 1.137 | 0.4359 | 0.5784 | 36 |
| 5 | −504.9332 | −0.0077 | 1.269 | 0.3672 | 0.4587 | 32 |
| 6 | −504.4951 | −0.0407 | 1.258 | 0.4396 | 0.5820 | 35 |
| 7 | −504.8960 | −0.0088 | 1.275 | 0.3736 | 0.4974 | 33 |
| 8 | −504.4576 | −0.0455 | 1.235 | 0.4454 | 0.5770 | 36 |

At the lowest point, γ = (E_slab + W − N e_crystal)/2A = (−505.2039 + (0.0147) − 60 × (−8.44994))/(2 × 44.84) = 0.02015 eV/Å², or 0.323 J/m². The later steps didn't lower it. PET-OMat gave 0.233. The largest force on a held atom is 0.17 eV/Å. The relaxation was stopped before it finished, and a further step is expected to gain 0.358 J/m², so this is an upper bound.

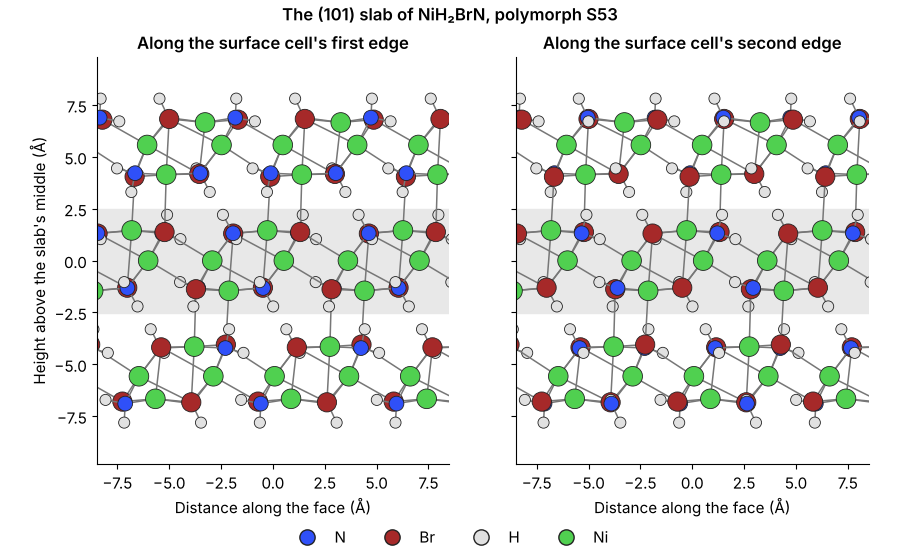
The (101) slab at its lowest point in DFT, seen edge on from two directions, with vacuum above and below. The grey band spans the atoms that were held where the crystal has them.

To test the thickness, the same cut is relaxed in PET-OMat with more repeats and a deeper skin of free atoms, in the cut's own symmetry. It returned:

| Atoms | Thickness (Å) | Energy (eV) | Crystal's energy per atom (eV) | γ (J/m²) |
| --- | --- | --- | --- | --- |
| 60 | 15.44 | −287.5307 | −4.813921 | 0.2331 |
| 80 | 20.96 | −383.8477 | −4.813921 | 0.2262 |
| 100 | 26.47 | −480.3366 | −4.813921 | 0.1886 |

The last repeat changes γ about as much as the one before, or more, so this test hasn't settled. The freed atoms may be relaxing as they would in the crystal, and not because of the face.

To test the mesh, the first point is run again on 4×4×1, with the crystal on 4×4×5. The crystal's energy and then the slab's:

```
  FREE ENERGIE OF THE ION-ELECTRON SYSTEM (eV)
  ---------------------------------------------------
  free  energy   TOTEN  =      -169.00093019 eV

  energy  without entropy=     -169.00093019  energy(sigma->0) =     -169.00093019

  FREE ENERGIE OF THE ION-ELECTRON SYSTEM (eV)
  ---------------------------------------------------
  free  energy   TOTEN  =      -504.76125665 eV

  energy  without entropy=     -504.76125665  energy(sigma->0) =     -504.76125665
```

With 0.0173 eV of work added back, they give 0.4035 J/m² against 0.4031, a change of +0.0004.

Once relaxed it has H outermost. The atom that moved most is Ni 48, by 0.31 Å. The atoms are numbered in the order of VASP's output. In the table x and y lie in the face and z is the height above the slab's middle, all in Å. The move is from the atom's place in the crystal, and a positive outward move is away from the middle. Neighbours are counted out to the bonds' cutoffs.

| Atom | x | y | z | Move | Outward | Neighbours in the crystal, as cut and relaxed |
| --- | --- | --- | --- | --- | --- | --- |
| H 1 | 1.529 | 6.088 | −7.810 | 0.222 | +0.087 | 1, 1, 1 |
| H 2 | −0.551 | 3.250 | −7.810 | 0.222 | +0.087 | 1, 1, 1 |
| H 3 | 2.299 | 5.188 | −6.714 | 0.271 | +0.164 | 1, 1, 1 |
| H 4 | 0.538 | 2.787 | −6.714 | 0.271 | +0.164 | 1, 1, 1 |
| H 5 | 3.645 | 5.299 | −4.446 | 0.054 | −0.032 | 1, 1, 1 |
| H 6 | 0.837 | 1.470 | −4.446 | 0.054 | −0.032 | 1, 1, 1 |
| H 7 | 1.767 | 0.826 | −3.309 | 0.042 | +0.003 | 1, 1, 1 |
| H 8 | 4.538 | 4.606 | −3.309 | 0.042 | +0.003 | 1, 1, 1 |
| H 9 | 5.748 | 2.882 | −2.208 | held |  | 1, 1, 1 |
| H 10 | 3.774 | 0.191 | −2.208 | held |  | 1, 1, 1 |
| H 11 | −0.232 | 2.240 | −1.036 | held |  | 1, 1, 1 |
| H 12 | 2.589 | 6.087 | −1.036 | held |  | 1, 1, 1 |
| H 13 | 0.953 | 2.259 | 1.036 | held |  | 1, 1, 1 |
| H 14 | 2.927 | 4.951 | 1.036 | held |  | 1, 1, 1 |
| H 15 | 1.830 | 1.616 | 2.208 | held |  | 1, 1, 1 |
| H 16 | 3.804 | 4.308 | 2.208 | held |  | 1, 1, 1 |
| H 17 | 0.978 | 6.432 | 3.309 | 0.042 | +0.003 | 1, 1, 1 |
| H 18 | −1.045 | 3.672 | 3.309 | 0.042 | +0.003 | 1, 1, 1 |
| H 19 | 1.871 | 5.739 | 4.446 | 0.054 | −0.032 | 1, 1, 1 |
| H 20 | −0.116 | 3.029 | 4.446 | 0.054 | −0.032 | 1, 1, 1 |
| H 21 | 3.217 | 5.850 | 6.714 | 0.271 | +0.164 | 1, 1, 1 |
| H 22 | 0.183 | 1.712 | 6.714 | 0.271 | +0.164 | 1, 1, 1 |
| H 23 | 1.272 | 1.249 | 7.810 | 0.222 | +0.087 | 1, 1, 1 |
| H 24 | 3.987 | 4.951 | 7.810 | 0.222 | +0.087 | 1, 1, 1 |
| N 25 | 1.967 | 6.135 | −6.893 | 0.112 | +0.060 | 4, 4, 4 |
| N 26 | −0.465 | 2.818 | −6.893 | 0.112 | +0.060 | 4, 4, 4 |
| N 27 | 1.810 | 1.286 | −4.215 | 0.029 | +0.020 | 4, 4, 4 |
| N 28 | 4.113 | 4.426 | −4.215 | 0.029 | +0.020 | 4, 4, 4 |
| N 29 | −0.670 | 3.114 | −1.319 | held |  | 4, 4, 4 |
| N 30 | 1.624 | 6.242 | −1.319 | held |  | 4, 4, 4 |
| N 31 | 3.892 | 4.796 | 1.319 | held |  | 4, 4, 4 |
| N 32 | 1.392 | 1.385 | 1.319 | held |  | 4, 4, 4 |
| N 33 | 3.465 | 0.072 | 4.215 | 0.029 | +0.020 | 4, 4, 4 |
| N 34 | 5.768 | 3.213 | 4.215 | 0.029 | +0.020 | 4, 4, 4 |
| N 35 | 1.186 | 1.681 | 6.893 | 0.112 | +0.060 | 4, 4, 4 |
| N 36 | 3.549 | 4.903 | 6.893 | 0.112 | +0.060 | 4, 4, 4 |
| Ni 37 | 5.423 | 1.051 | −6.662 | 0.310 | −0.307 | 6, 5, 5 |
| Ni 38 | 5.374 | 3.845 | −5.575 | 0.133 | +0.061 | 6, 6, 6 |
| Ni 39 | 2.744 | 0.258 | −5.575 | 0.133 | +0.061 | 6, 6, 6 |
| Ni 40 | 2.867 | 2.925 | −4.147 | 0.088 | +0.087 | 6, 6, 6 |
| Ni 41 | 0.594 | 4.592 | −1.455 | held |  | 6, 6, 6 |
| Ni 42 | 2.657 | 0.705 | 0.000 | held |  | 6, 6, 6 |
| Ni 43 | 4.922 | 3.794 | 0.000 | held |  | 6, 6, 6 |
| Ni 44 | −1.935 | 6.446 | 1.455 | held |  | 6, 6, 6 |
| Ni 45 | 4.711 | 1.573 | 4.147 | 0.088 | +0.087 | 6, 6, 6 |
| Ni 46 | 4.835 | 4.241 | 5.575 | 0.133 | +0.061 | 6, 6, 6 |
| Ni 47 | 2.204 | 0.653 | 5.575 | 0.133 | +0.061 | 6, 6, 6 |
| Ni 48 | 2.155 | 3.447 | 6.662 | 0.310 | −0.307 | 6, 5, 5 |
| Br 49 | −1.327 | 6.001 | −6.796 | 0.108 | −0.097 | 4, 3, 3 |
| Br 50 | 3.063 | 2.782 | −6.831 | 0.107 | +0.012 | 4, 4, 4 |
| Br 51 | 5.042 | 1.331 | −4.182 | 0.078 | −0.028 | 4, 4, 4 |
| Br 52 | 0.790 | 4.448 | −4.046 | 0.147 | −0.089 | 4, 4, 4 |
| Br 53 | 2.758 | 3.005 | −1.379 | held |  | 4, 4, 4 |
| Br 54 | −1.646 | 6.234 | −1.304 | held |  | 4, 4, 4 |
| Br 55 | 0.305 | 4.804 | 1.304 | held |  | 4, 4, 4 |
| Br 56 | 4.820 | 1.493 | 1.379 | held |  | 4, 4, 4 |
| Br 57 | −2.131 | 6.590 | 4.046 | 0.147 | −0.089 | 4, 4, 4 |
| Br 58 | 2.537 | 3.168 | 4.182 | 0.078 | −0.028 | 4, 4, 4 |
| Br 59 | 4.515 | 1.717 | 6.831 | 0.107 | +0.012 | 4, 4, 4 |
| Br 60 | −0.014 | 5.037 | 6.796 | 0.108 | −0.097 | 4, 3, 3 |

These are the cut slab's bonds that have an atom within 2 Å of the outermost ones, with the same pairs of atoms after relaxing.

| Bond | Count | Mean and range as cut (Å) | Relaxed (Å) |
| --- | --- | --- | --- |
| Ni–Br | 16 | 2.745 (2.68 to 2.78) | 2.685 (2.48 to 2.93) |
| H–N | 8 | 1.018 (1.02) | 1.018 (1.02) |
| Ni–N | 8 | 1.950 (1.95) | 1.993 (1.96 to 2.03) |

The surface stress f is the face's pull on the crystal along it. VASP printed these stresses for the slab's lowest point and then for the crystal, where a negative one is tension. x and y are those of the coordinates above, in which the surface cell's edges are (6.857, 0.000) and (−2.062, 6.539) Å.

```
  Direction    XX          YY          ZZ          XY          YZ          ZX
  in kB      -3.02377    -4.50854     0.61021    -2.35424     0.25712    -0.34011

  Direction    XX          YY          ZZ          XY          YZ          ZX
  in kB      -0.95738    -0.69107    -1.41093     0.42226     0.56455    -0.76998
```

With the slab's cell of 1319.4 Å³, and the 741.8 Å³ that its atoms fill in the crystal, f = −0.01 (σ_slab V_slab − σ_crystal V_crystal)/2A in N/m. So f_xx = −0.01 × (−3.024 × 1319.4 − (−0.957) × 741.8)/(2 × 44.84) = 0.37 N/m, and likewise f_yy = 0.61 and f_xy = 0.38. Its principal values are 0.09 and 0.89 N/m. A positive value means that the face would shrink, and each is the mean of the slab's two sides.

At point 2, one step from the lowest, the slab's stress was:

```
  Direction    XX          YY          ZZ          XY          YZ          ZX
  in kB       4.86616     5.70785     7.34938     1.33458     0.31189    -0.40932
```

That step changes a principal value by at most 1.56 N/m.

At the starting geometry the slab's stress on the usual mesh, and then the slab's and the crystal's on the finer mesh, were:

```
  Direction    XX          YY          ZZ          XY          YZ          ZX
  in kB       2.99451     4.16913    17.90381     1.86247     1.64270    -2.22675

  Direction    XX          YY          ZZ          XY          YZ          ZX
  in kB       2.88329     4.06185    17.80897     1.86871     1.64988    -2.23652

  Direction    XX          YY          ZZ          XY          YZ          ZX
  in kB      -0.51210    -0.24632    -0.96475     0.42142     0.56344    -0.76846
```

There f_xx, f_yy and f_xy are −0.52, −0.67 and −0.24 N/m on the usual mesh, and −0.47, −0.62 and −0.24 on the finer. The largest change of a principal value is 0.05 N/m.

The error bar of this face's principal stresses, in N/m, is 1.562 for the last step and 0.054 for the mesh, which combine as √(1.562² + 0.054²) = 1.563. It leaves out the thickness and the held atoms.

#### The (100) face

The slab has 80 atoms in 4 repeats of the crystal, and as cut is 16.9 Å thick between its outermost atoms, with 14.0 Å of vacuum. Its surface cell is 7.521 by 8.109 Å at 90.0°, with an area of 60.98 Å², and its k-mesh is 3×2×1. The cut breaks 4 Ni–Br bonds in each surface cell. For speed the projectors are applied in real space, here and in the crystal's run. In PET-OMat the shake rearranged it, from 0.215 to 0.189 J/m², and DFT starts from that. Its two sides differ, so a dipole correction is applied, and the energy is the mean of the two. The 26 atoms nearest the middle are held.

The crystal itself is calculated first, in a cell with the same surface vectors and a 3×2×5 mesh, so that errors of the mesh cancel. VASP printed:

```
  FREE ENERGIE OF THE ION-ELECTRON SYSTEM (eV)
  ---------------------------------------------------
  free  energy   TOTEN  =      -168.99724744 eV

  energy  without entropy=     -168.99724744  energy(sigma->0) =     -168.99724744

 POSITION                                       TOTAL-FORCE (eV/Angst)
 -----------------------------------------------------------------------------------
      2.96077      5.72334      2.50338         0.023472      0.000829      0.000829
      4.55982      5.72334      2.50338        -0.023472      0.000829      0.000829
      4.55982     10.49434      2.50338        -0.023472     -0.000829      0.000829
      6.72106      6.43992      3.21996         0.023472     -0.000829     -0.000829
      8.32011      9.77776      3.21996        -0.023472      0.000829     -0.000829
      8.32011      6.43992      3.21996        -0.023472     -0.000829     -0.000829
      6.72106      9.77776      3.21996         0.023472      0.000829     -0.000829
      2.96077     10.49434      2.50338         0.023472     -0.000829      0.000829
      7.52059     10.22349      2.77423        -0.000000     -0.099614      0.099614
      3.76029      6.16907      2.94911        -0.000000     -0.099614     -0.099614
      3.76029     10.04861      2.94911        -0.000000      0.099614     -0.099614
      7.52059      5.99419      2.77423         0.000000      0.099614      0.099614
      7.52059      4.05442      2.97355        -0.000000     -0.000000      0.086308
      3.76029      8.10884      2.74978         0.000000      0.000000     -0.086308
      7.52059      6.19352      0.83446        -0.000000      0.086308     -0.000000
      7.52059      1.91532      0.83446        -0.000000     -0.086308      0.000000
      5.64044      8.10884      0.83446        -0.000000     -0.000000     -0.000000
      1.77895      4.05442      0.83446         0.053367     -0.000000      0.000000
      1.88015      8.10884      0.83446        -0.000000     -0.000000      0.000000
      5.74164      4.05442      0.83446        -0.053367     -0.000000     -0.000000
 -----------------------------------------------------------------------------------
    total drift:                                0.000048     -0.000007     -0.000427
```

Its 20 atoms have −168.9972 eV, or −8.44986 eV each, and its largest force is 0.141 eV/Å. Those leftover forces are taken off the slab's, and the work that they do is added back to its energy, so that only the face moves the atoms.

The slab's point 1:

```
       N       E                     dE             d eps       ncg     rms          rms(c)
DAV:   1    -0.667817393240E+03   -0.66782E+03   -0.13678E+01 10575   0.848E+01    0.132E+01
DAV:   2    -0.668320819622E+03   -0.50343E+00   -0.15757E+01  8745   0.952E+01    0.125E+01
DAV:   3    -0.667422209421E+03    0.89861E+00   -0.49103E+00  8925   0.589E+01    0.600E+00
DAV:   4    -0.667682785901E+03   -0.26058E+00   -0.10456E+00 10770   0.148E+01    0.494E+00
DAV:   5    -0.667898817433E+03   -0.21603E+00   -0.36506E-01 10740   0.148E+01    0.335E+00
DAV:   6    -0.667999214913E+03   -0.10040E+00   -0.67452E-01 10710   0.196E+01    0.233E+00
DAV:   7    -0.668019420594E+03   -0.20206E-01   -0.29245E-01 10815   0.810E+00    0.155E+00
DAV:   8    -0.668033431425E+03   -0.14011E-01   -0.78129E-02 10575   0.589E+00    0.113E+00
DAV:   9    -0.668047837458E+03   -0.14406E-01   -0.93881E-02 10605   0.729E+00    0.680E-01
DAV:  10    -0.668058255973E+03   -0.10419E-01   -0.63213E-02 10845   0.466E+00    0.453E-01
DAV:  11    -0.668063962566E+03   -0.57066E-02   -0.21552E-02 10545   0.249E+00    0.301E-01
DAV:  12    -0.668067398889E+03   -0.34363E-02   -0.72051E-03 10995   0.150E+00    0.242E-01
DAV:  13    -0.668070454558E+03   -0.30557E-02   -0.36738E-03 10950   0.133E+00    0.192E-01
DAV:  14    -0.668073525372E+03   -0.30708E-02   -0.32740E-03 10590   0.136E+00    0.175E-01
DAV:  15    -0.668073997211E+03   -0.47184E-03   -0.13518E-03  9840   0.536E-01    0.182E-01
DAV:  16    -0.668073209187E+03    0.78802E-03   -0.47058E-04  8460   0.477E-01    0.175E-01
DAV:  17    -0.668073067694E+03    0.14149E-03   -0.91377E-05  5805   0.191E-01    0.171E-01
DAV:  18    -0.668074252617E+03   -0.11849E-02   -0.16611E-03  9315   0.132E+00    0.142E-01
DAV:  19    -0.668075814252E+03   -0.15616E-02   -0.23813E-03 10755   0.116E+00    0.123E-01
DAV:  20    -0.668076936226E+03   -0.11220E-02   -0.84336E-04  9825   0.726E-01    0.105E-01
DAV:  21    -0.668078391071E+03   -0.14548E-02   -0.14104E-03 10095   0.128E+00    0.839E-02
DAV:  22    -0.668079460354E+03   -0.10693E-02   -0.21614E-03 10320   0.110E+00    0.669E-02
DAV:  23    -0.668080080819E+03   -0.62046E-03   -0.94527E-04 10050   0.935E-01    0.517E-02
DAV:  24    -0.668080484300E+03   -0.40348E-03   -0.68916E-04  9765   0.468E-01    0.373E-02
DAV:  25    -0.668080675763E+03   -0.19146E-03   -0.24956E-04  9225   0.465E-01    0.283E-02
DAV:  26    -0.668080794023E+03   -0.11826E-03   -0.15532E-04  6615   0.301E-01    0.221E-02
DAV:  27    -0.668080863683E+03   -0.69660E-04   -0.70331E-05  5775   0.221E-01    0.170E-02
DAV:  28    -0.668080919591E+03   -0.55909E-04   -0.77521E-05  5595   0.159E-01    0.131E-02
DAV:  29    -0.668080953992E+03   -0.34400E-04   -0.13850E-04  5610   0.129E-01    0.943E-03
DAV:  30    -0.668080964684E+03   -0.10692E-04   -0.34650E-05  5085   0.915E-02
   1 F= -.66808096E+03 E0= -.66808096E+03  d E =-.114726E-30  mag=    -0.0000

  FREE ENERGIE OF THE ION-ELECTRON SYSTEM (eV)
  ---------------------------------------------------
  free  energy   TOTEN  =      -668.08096468 eV

  energy  without entropy=     -668.08096468  energy(sigma->0) =     -668.08096468

 dipolmoment           0.000000      0.000000     -0.073052 electrons x Angstroem

 POSITION                                       TOTAL-FORCE (eV/Angst)
 -----------------------------------------------------------------------------------
      5.29734      2.11488      7.72669        -0.400847     -0.090262      0.050506
      3.63750      1.98531      7.50861         0.398499      0.020144      0.287904
      3.64640      6.15099      7.49097         0.352864     -0.025345      0.279719
      5.30333      6.03373      7.72330        -0.352435      0.050107      0.006195
      0.99780      6.39252     11.16211        -0.214434      0.086761     -0.018588
      6.92190      6.42093     10.95542         0.211605      0.036208      0.060247
      6.92720      1.69456     10.93543         0.148789     -0.050246      0.057334
      0.99541      1.74468     11.16372        -0.122639     -0.152941     -0.066074
      3.00662      2.28605     12.08465         0.159572      0.031744     -0.094861
      4.60850      5.77829     12.36346        -0.292730      0.083631     -0.303290
      4.59795      2.35023     12.36261        -0.314454     -0.111849     -0.291125
      3.02128      5.81951     12.06521         0.116666     -0.029229     -0.056008
      2.96077      5.72334     15.09884         0.016365     -0.002775      0.004861
      4.55982      5.72334     15.09884        -0.012130     -0.022205      0.013594
      4.55982      2.38550     15.09884        -0.013932      0.020631      0.012944
      2.96077      2.38550     15.09884         0.017645      0.002862      0.003376
      6.72106      6.43992     15.81543         0.015881      0.013180     -0.011327
      0.79952      1.66892     15.81543        -0.010050     -0.020895     -0.024172
      0.79952      6.43992     15.81543        -0.012454      0.017975     -0.012791
      6.72106      1.66892     15.81543         0.014563     -0.008866     -0.002370
      6.70337      1.73225     18.64761         0.211398      0.041593      0.216839
      0.78932      1.75486     18.64123        -0.174964      0.061386      0.222749
      0.72402      6.44954     19.01758        -0.194064      0.001025      0.011336
      6.70546      6.33127     18.47466         0.372614     -0.085956      0.379002
      2.85702      2.30748     19.79268         0.114839      0.066024      0.038056
      4.52745      5.77939     19.89353        -0.071809     -0.143105     -0.023345
      4.45123      2.37400     19.93121        -0.083171      0.096417     -0.096261
      2.91684      5.78819     19.84965         0.103084     -0.040812     -0.026103
      5.96084      5.81735     23.22234         0.351943      0.012909     -0.101777
      0.65145      2.06028     23.36205        -0.210527      0.093213     -0.268806
      0.11385      5.99944     23.27691        -0.410190     -0.051087     -0.190138
      6.54167      1.74305     23.27699         0.153868      0.153710     -0.140700
      4.42163      6.34315      8.13487        -0.262044      0.327741     -1.484215
      4.42137      1.79150      8.14368        -0.308242     -0.270138     -1.570507
      3.91092      6.19719     11.74235         0.170844     -0.295977      0.743119
      3.89845      1.92287     11.74839         0.183952      0.318201      0.775824
      0.12257      2.13285     11.51406         0.102856     -0.354737     -0.014301
      0.13305      5.98686     11.52002         0.056934      0.473893     -0.153194
      0.00000      2.11465     15.36970        -0.047429     -0.108021      0.150041
      0.00000      5.99419     15.36970        -0.055730      0.107599      0.145640
      3.76029      6.16907     15.54457         0.023436     -0.115630     -0.137119
      3.76029      1.93977     15.54457         0.027065      0.108449     -0.149614
      3.73636      6.18908     19.39933         0.061524     -0.348851      0.077270
      3.71182      1.93842     19.38283         0.093349      0.391620      0.073971
      7.50300      2.12632     19.14820        -0.125206     -0.150857     -0.663166
      7.36333      5.95178     19.16420         0.002419      0.531065     -0.549323
      7.33809      2.13326     22.77286         0.086389      0.599166      1.216302
      6.84006      5.63865     22.73383         0.391355      0.111149      1.095809
      4.51732      0.01224      8.89157         0.478716     -0.007718     -1.199180
      4.13346      2.21177      9.92185        -0.409488      1.294939      0.211486
      4.14163      5.91447      9.91331        -0.394895     -1.271112      0.200106
      0.17217      4.06211     11.35839         0.260792     -0.069733      0.093431
      3.90360      0.00539     11.78276        -0.854776     -0.014195      0.222729
      0.00000      6.19352     13.42992         0.068274      0.125487      0.170745
      0.00000      1.91532     13.42992         0.039341     -0.108635      0.082999
      3.76029      0.00000     15.34525        -0.068009      0.010839      0.105111
      0.00000      4.05442     15.56902        -0.006655      0.005186     -0.106532
      3.76029      2.13910     17.48434         0.016798      0.174322     -0.285574
      3.76029      5.96974     17.48434        -0.035564     -0.113556     -0.103595
      7.47996      4.05401     19.11645         0.475857     -0.028069      0.012138
      3.72263      0.01466     19.54615         0.055586     -0.121825      0.026696
      6.94929      6.07363     20.95547         0.523071     -0.044272      0.115055
      7.51189      1.74957     20.97481         0.469231     -1.228070     -0.339093
      7.00843      3.87737     21.99395        -0.656770      0.254714      0.892251
      2.31198      4.06893      9.75079         0.057270     -0.015679     -0.366658
      6.82468      0.02110      8.78909         0.330303     -0.029936      0.346624
      5.83331      4.06568      9.85494        -0.271440     -0.020427     -0.753365
      2.31367      0.00779      9.74280        -0.415301      0.013581     -0.068138
      5.64044      0.00000     13.42992         1.060478      0.013835      0.826927
      1.77895      4.05442     13.42992         0.229642      0.002132      0.529178
      5.74164      4.05442     13.42992         0.343786      0.015345      0.601451
      1.88015      0.00000     13.42992        -0.050679      0.005210      0.427496
      1.88015      4.05442     17.48434         0.273107      0.097221     -0.497005
      5.53924      0.00000     17.48434        -0.152359      0.046679     -0.613227
      1.98134      0.00000     17.48434        -0.043595     -0.106909     -0.458780
      5.64044      4.05442     17.48434        -0.697908     -0.088660     -0.605181
      5.73116      8.08537     21.06850        -0.363765      0.175728      0.471615
      1.67969      4.17818     21.24889        -0.017987     -0.095406      0.058149
      1.86371      0.06892     21.16709        -0.561449     -0.062762      0.607766
      4.71988      3.63167     22.10848         0.047551     -0.186875     -0.079091
 -----------------------------------------------------------------------------------
    total drift:                               -0.055564     -0.068181      0.036004
```

The slab's point 2:

```
       N       E                     dE             d eps       ncg     rms          rms(c)
DAV:   1     0.517741596297E+02    0.51774E+02   -0.14208E+04  6915   0.228E+03    0.104E+02
DAV:   2    -0.728690526535E+03   -0.78046E+03   -0.59785E+03 10530   0.996E+02    0.108E+02
DAV:   3    -0.699062204730E+03    0.29628E+02   -0.11100E+03 10770   0.459E+02    0.571E+01
DAV:   4    -0.689518494228E+03    0.95437E+01   -0.19562E+02 11025   0.223E+02    0.441E+01
DAV:   5    -0.675887280174E+03    0.13631E+02   -0.37038E+01 10710   0.143E+02    0.356E+01
DAV:   6    -0.666092557064E+03    0.97947E+01   -0.51121E+01 10920   0.168E+02    0.206E+01
DAV:   7    -0.666767125135E+03   -0.67457E+00   -0.98397E+00 10545   0.571E+01    0.168E+01
DAV:   8    -0.667499841468E+03   -0.73272E+00   -0.22769E+00 10350   0.300E+01    0.158E+01
DAV:   9    -0.668229673328E+03   -0.72983E+00   -0.12794E+00 10530   0.196E+01    0.146E+01
DAV:  10    -0.668529996985E+03   -0.30032E+00   -0.72398E-01 10755   0.198E+01    0.131E+01
DAV:  11    -0.669204954332E+03   -0.67496E+00   -0.68197E-01 10275   0.284E+01    0.117E+01
DAV:  12    -0.669266310042E+03   -0.61356E-01   -0.46889E+00 10230   0.793E+01    0.988E+00
DAV:  13    -0.669469048994E+03   -0.20274E+00   -0.23484E+00 10935   0.240E+01    0.835E+00
DAV:  14    -0.669811515295E+03   -0.34247E+00   -0.84055E-01  9570   0.380E+01    0.681E+00
DAV:  15    -0.670037952671E+03   -0.22644E+00   -0.74155E-01 10845   0.161E+01    0.601E+00
DAV:  16    -0.670349097838E+03   -0.31115E+00   -0.25048E-01 10545   0.227E+01    0.383E+00
DAV:  17    -0.670553304719E+03   -0.20421E+00   -0.63910E-01 10665   0.227E+01    0.204E+00
DAV:  18    -0.670567667982E+03   -0.14363E-01   -0.25245E-01 10485   0.119E+01    0.141E+00
DAV:  19    -0.670570471881E+03   -0.28039E-02   -0.76852E-02 10590   0.834E+00    0.942E-01
DAV:  20    -0.670568490303E+03    0.19816E-02   -0.55076E-02 10785   0.720E+00    0.587E-01
DAV:  21    -0.670564038269E+03    0.44520E-02   -0.25825E-02 10935   0.648E+00    0.396E-01
DAV:  22    -0.670562477060E+03    0.15612E-02   -0.19016E-02 10755   0.424E+00    0.294E-01
DAV:  23    -0.670563877587E+03   -0.14005E-02   -0.16665E-02 10680   0.290E+00    0.242E-01
DAV:  24    -0.670564539911E+03   -0.66232E-03   -0.44325E-03 10875   0.208E+00    0.177E-01
DAV:  25    -0.670565796254E+03   -0.12563E-02   -0.37092E-03 10950   0.160E+00    0.139E-01
DAV:  26    -0.670567431710E+03   -0.16355E-02   -0.16511E-03 10710   0.235E+00    0.117E-01
DAV:  27    -0.670568608797E+03   -0.11771E-02   -0.38462E-03 10755   0.116E+00    0.929E-02
DAV:  28    -0.670569438229E+03   -0.82943E-03   -0.99824E-04 10335   0.778E-01    0.791E-02
DAV:  29    -0.670570518048E+03   -0.10798E-02   -0.83383E-04  9525   0.111E+00    0.626E-02
DAV:  30    -0.670571249332E+03   -0.73128E-03   -0.17852E-03 10635   0.742E-01    0.702E-02
DAV:  31    -0.670571410037E+03   -0.16071E-03   -0.32951E-04  9315   0.395E-01    0.580E-02
DAV:  32    -0.670571591324E+03   -0.18129E-03   -0.72243E-05  6120   0.586E-01    0.465E-02
DAV:  33    -0.670571855590E+03   -0.26427E-03   -0.32392E-04  7380   0.105E+00    0.329E-02
DAV:  34    -0.670572040981E+03   -0.18539E-03   -0.54729E-04  8280   0.538E-01    0.303E-02
DAV:  35    -0.670572161222E+03   -0.12024E-03   -0.40153E-04  8400   0.202E-01    0.249E-02
DAV:  36    -0.670572214078E+03   -0.52856E-04   -0.21660E-05  5130   0.154E-01    0.205E-02
DAV:  37    -0.670572308228E+03   -0.94150E-04   -0.13205E-04  6390   0.317E-01    0.177E-02
DAV:  38    -0.670572346027E+03   -0.37799E-04   -0.32317E-05  5205   0.131E-01    0.161E-02
DAV:  39    -0.670572374006E+03   -0.27979E-04   -0.24660E-05  4860   0.160E-01    0.123E-02
DAV:  40    -0.670572389430E+03   -0.15424E-04   -0.23433E-05  4845   0.168E-01
   1 F= -.67057239E+03 E0= -.67057239E+03  d E =-.362999E-56  mag=     0.0005

  FREE ENERGIE OF THE ION-ELECTRON SYSTEM (eV)
  ---------------------------------------------------
  free  energy   TOTEN  =      -670.57238943 eV

  energy  without entropy=     -670.57238943  energy(sigma->0) =     -670.57238943

 dipolmoment           0.000000      0.000000      0.009581 electrons x Angstroem
```

The slab's point 3:

```
       N       E                     dE             d eps       ncg     rms          rms(c)
DAV:   1    -0.481483137561E+02   -0.48148E+02   -0.10952E+04  6855   0.230E+03    0.873E+01
DAV:   2    -0.707355190705E+03   -0.65921E+03   -0.54584E+03 10950   0.806E+02    0.101E+02
DAV:   3    -0.685473034385E+03    0.21882E+02   -0.74509E+02 10725   0.379E+02    0.488E+01
DAV:   4    -0.679644064257E+03    0.58290E+01   -0.11850E+02 11010   0.194E+02    0.365E+01
DAV:   5    -0.671318468212E+03    0.83256E+01   -0.24279E+01 10755   0.126E+02    0.256E+01
DAV:   6    -0.669455560047E+03    0.18629E+01   -0.12773E+01 10530   0.813E+01    0.192E+01
DAV:   7    -0.669566136616E+03   -0.11058E+00   -0.30860E+00 10575   0.444E+01    0.151E+01
DAV:   8    -0.670539879281E+03   -0.97374E+00   -0.11908E+00  9660   0.340E+01    0.137E+01
DAV:   9    -0.670880733267E+03   -0.34085E+00   -0.42679E+00 10065   0.764E+01    0.103E+01
DAV:  10    -0.671153596118E+03   -0.27286E+00   -0.25224E+00 10995   0.212E+01    0.889E+00
DAV:  11    -0.671216906285E+03   -0.63310E-01   -0.65116E-01  9630   0.336E+01    0.583E+00
DAV:  12    -0.671378353189E+03   -0.16145E+00   -0.11671E+00 10815   0.308E+01    0.324E+00
DAV:  13    -0.671456382689E+03   -0.78029E-01   -0.41405E-01 10710   0.141E+01    0.200E+00
DAV:  14    -0.671452859038E+03    0.35237E-02   -0.22665E-01 10485   0.173E+01    0.104E+00
DAV:  15    -0.671459684026E+03   -0.68250E-02   -0.14979E-01 11040   0.737E+00    0.706E-01
DAV:  16    -0.671456916986E+03    0.27670E-02   -0.50519E-02 10620   0.537E+00    0.393E-01
DAV:  17    -0.671455734544E+03    0.11824E-02   -0.15858E-02 10980   0.362E+00    0.277E-01
DAV:  18    -0.671454696605E+03    0.10379E-02   -0.79546E-03 10740   0.346E+00    0.188E-01
DAV:  19    -0.671455632085E+03   -0.93548E-03   -0.10716E-02 10710   0.224E+00    0.162E-01
DAV:  20    -0.671456535566E+03   -0.90348E-03   -0.55853E-03 10650   0.132E+00    0.120E-01
DAV:  21    -0.671457159729E+03   -0.62416E-03   -0.10716E-03 10230   0.127E+00    0.949E-02
DAV:  22    -0.671458188633E+03   -0.10289E-02   -0.12918E-03 10215   0.160E+00    0.802E-02
DAV:  23    -0.671458799188E+03   -0.61055E-03   -0.24337E-03 10470   0.663E-01    0.617E-02
DAV:  24    -0.671459217248E+03   -0.41806E-03   -0.33547E-04  8595   0.446E-01    0.531E-02
DAV:  25    -0.671459649582E+03   -0.43233E-03   -0.36900E-04  8715   0.429E-01    0.458E-02
DAV:  26    -0.671459987843E+03   -0.33826E-03   -0.29126E-04  8655   0.487E-01    0.342E-02
DAV:  27    -0.671460260398E+03   -0.27255E-03   -0.27368E-04  8760   0.504E-01    0.242E-02
DAV:  28    -0.671460402966E+03   -0.14257E-03   -0.10452E-04  6105   0.332E-01    0.178E-02
DAV:  29    -0.671460515778E+03   -0.11281E-03   -0.70694E-05  5955   0.224E-01    0.125E-02
DAV:  30    -0.671460564450E+03   -0.48672E-04   -0.44195E-05  4920   0.151E-01    0.940E-03
DAV:  31    -0.671460615851E+03   -0.51401E-04   -0.23500E-04  6660   0.897E-02    0.923E-03
DAV:  32    -0.671460628493E+03   -0.12642E-04   -0.29268E-05  4815   0.750E-02
   1 F= -.67146063E+03 E0= -.67146063E+03  d E =-.382585E-56  mag=     0.0003

  FREE ENERGIE OF THE ION-ELECTRON SYSTEM (eV)
  ---------------------------------------------------
  free  energy   TOTEN  =      -671.46062849 eV

  energy  without entropy=     -671.46062849  energy(sigma->0) =     -671.46062849

 dipolmoment           0.000000      0.000000      0.069150 electrons x Angstroem
```

The slab's point 4:

```
       N       E                     dE             d eps       ncg     rms          rms(c)
DAV:   1    -0.250537710335E+03   -0.25054E+03   -0.77268E+03  6645   0.186E+03    0.882E+01
DAV:   2    -0.709810153297E+03   -0.45927E+03   -0.37818E+03 10785   0.652E+02    0.857E+01
DAV:   3    -0.704572825299E+03    0.52373E+01   -0.73923E+02 10650   0.342E+02    0.523E+01
DAV:   4    -0.693918721984E+03    0.10654E+02   -0.12130E+02 10935   0.175E+02    0.383E+01
DAV:   5    -0.681549477555E+03    0.12369E+02   -0.24221E+01 10935   0.104E+02    0.311E+01
DAV:   6    -0.669777653683E+03    0.11772E+02   -0.33004E+01 10530   0.209E+02    0.247E+01
DAV:   7    -0.669244309735E+03    0.53334E+00   -0.12769E+01 10470   0.393E+01    0.168E+01
DAV:   8    -0.669990709303E+03   -0.74640E+00   -0.18627E+00 10770   0.313E+01    0.142E+01
DAV:   9    -0.670714037684E+03   -0.72333E+00   -0.51482E-01 10485   0.188E+01    0.126E+01
DAV:  10    -0.672353861274E+03   -0.16398E+01   -0.34052E+00  9660   0.799E+01    0.151E+01
DAV:  11    -0.672252371959E+03    0.10149E+00   -0.32776E+00 10875   0.190E+01    0.106E+01
DAV:  12    -0.671967255993E+03    0.28512E+00   -0.61315E-01 10095   0.263E+01    0.856E+00
DAV:  13    -0.671839786766E+03    0.12747E+00   -0.56207E-01 10635   0.193E+01    0.758E+00
DAV:  14    -0.671986823977E+03   -0.14704E+00   -0.31279E-01 10695   0.218E+01    0.458E+00
DAV:  15    -0.671970504348E+03    0.16320E-01   -0.57800E-01 10635   0.289E+01    0.188E+00
DAV:  16    -0.671979568923E+03   -0.90646E-02   -0.50008E-01 10875   0.129E+01    0.155E+00
DAV:  17    -0.671964703173E+03    0.14866E-01   -0.11214E-01 10785   0.589E+00    0.140E+00
DAV:  18    -0.671952054773E+03    0.12648E-01   -0.41567E-02 10530   0.750E+00    0.804E-01
DAV:  19    -0.671940972110E+03    0.11083E-01   -0.47010E-02 10890   0.503E+00    0.587E-01
DAV:  20    -0.671939283435E+03    0.16887E-02   -0.37264E-02 10710   0.448E+00    0.373E-01
DAV:  21    -0.671938628211E+03    0.65522E-03   -0.97067E-03 10845   0.240E+00    0.274E-01
DAV:  22    -0.671937920347E+03    0.70786E-03   -0.37221E-03 10755   0.200E+00    0.249E-01
DAV:  23    -0.671937354487E+03    0.56586E-03   -0.25368E-03 10800   0.243E+00    0.221E-01
DAV:  24    -0.671937706648E+03   -0.35216E-03   -0.44280E-03 10785   0.200E+00    0.180E-01
DAV:  25    -0.671938156777E+03   -0.45013E-03   -0.22652E-03 10650   0.124E+00    0.145E-01
DAV:  26    -0.671938836655E+03   -0.67988E-03   -0.13162E-03 10125   0.232E+00    0.102E-01
DAV:  27    -0.671939475383E+03   -0.63873E-03   -0.25033E-03 10800   0.188E+00    0.699E-02
DAV:  28    -0.671940078992E+03   -0.60361E-03   -0.24082E-03 10410   0.114E+00    0.556E-02
DAV:  29    -0.671940483847E+03   -0.40486E-03   -0.74123E-04  9660   0.760E-01    0.478E-02
DAV:  30    -0.671940985239E+03   -0.50139E-03   -0.66042E-04  9390   0.127E+00    0.476E-02
DAV:  31    -0.671941280253E+03   -0.29501E-03   -0.13855E-03 10740   0.369E-01    0.537E-02
DAV:  32    -0.671941302768E+03   -0.22515E-04   -0.11907E-04  6630   0.164E-01
   1 F= -.67194130E+03 E0= -.67194130E+03  d E =-.854415E-76  mag=     0.0023

  FREE ENERGIE OF THE ION-ELECTRON SYSTEM (eV)
  ---------------------------------------------------
  free  energy   TOTEN  =      -671.94130277 eV

  energy  without entropy=     -671.94130277  energy(sigma->0) =     -671.94130277

 dipolmoment           0.000000      0.000000      0.098888 electrons x Angstroem
```

The slab's point 5, which is its lowest:

```
       N       E                     dE             d eps       ncg     rms          rms(c)
DAV:   1    -0.359476024918E+02   -0.35948E+02   -0.11459E+04  6960   0.224E+03    0.909E+01
DAV:   2    -0.723008231385E+03   -0.68706E+03   -0.56158E+03 10965   0.870E+02    0.117E+02
DAV:   3    -0.705792628075E+03    0.17216E+02   -0.84329E+02 10740   0.367E+02    0.876E+01
DAV:   4    -0.687008320938E+03    0.18784E+02   -0.17279E+02 10830   0.201E+02    0.468E+01
DAV:   5    -0.674870358276E+03    0.12138E+02   -0.29079E+01 10530   0.144E+02    0.368E+01
DAV:   6    -0.668060691307E+03    0.68097E+01   -0.15951E+01 10710   0.122E+02    0.228E+01
DAV:   7    -0.668878781133E+03   -0.81809E+00   -0.68135E+00 10815   0.538E+01    0.173E+01
DAV:   8    -0.669706657664E+03   -0.82788E+00   -0.14810E+00 10140   0.320E+01    0.151E+01
DAV:   9    -0.671334078985E+03   -0.16274E+01   -0.34896E+00 10350   0.623E+01    0.103E+01
DAV:  10    -0.671795858616E+03   -0.46178E+00   -0.32131E+00 11025   0.270E+01    0.926E+00
DAV:  11    -0.671806222230E+03   -0.10364E-01   -0.40400E-01 10770   0.105E+01    0.862E+00
DAV:  12    -0.672050419093E+03   -0.24420E+00   -0.55841E-01 10695   0.239E+01    0.620E+00
DAV:  13    -0.672051185877E+03   -0.76678E-03   -0.10163E+00 10470   0.341E+01    0.331E+00
DAV:  14    -0.672084340393E+03   -0.33155E-01   -0.77888E-01 10800   0.249E+01    0.159E+00
DAV:  15    -0.672098103220E+03   -0.13763E-01   -0.28254E-01 10800   0.136E+01    0.168E+00
DAV:  16    -0.672109210814E+03   -0.11108E-01   -0.90386E-02 10905   0.777E+00    0.107E+00
DAV:  17    -0.672104047311E+03    0.51635E-02   -0.63459E-02 10590   0.782E+00    0.527E-01
DAV:  18    -0.672106725690E+03   -0.26784E-02   -0.37649E-02 10875   0.359E+00    0.337E-01
DAV:  19    -0.672107394361E+03   -0.66867E-03   -0.76650E-03 10140   0.220E+00    0.223E-01
DAV:  20    -0.672108200815E+03   -0.80645E-03   -0.33463E-03 10905   0.149E+00    0.169E-01
DAV:  21    -0.672109293376E+03   -0.10926E-02   -0.18465E-03 10635   0.179E+00    0.132E-01
DAV:  22    -0.672110873974E+03   -0.15806E-02   -0.26874E-03 10830   0.133E+00    0.106E-01
DAV:  23    -0.672111672778E+03   -0.79880E-03   -0.26412E-03 10785   0.716E-01    0.977E-02
DAV:  24    -0.672112041722E+03   -0.36894E-03   -0.38079E-04  9735   0.504E-01    0.849E-02
DAV:  25    -0.672113103650E+03   -0.10619E-02   -0.89746E-04 10095   0.112E+00    0.695E-02
DAV:  26    -0.672113502957E+03   -0.39931E-03   -0.80871E-04  9930   0.422E-01    0.621E-02
DAV:  27    -0.672113968806E+03   -0.46585E-03   -0.26018E-04  8955   0.501E-01    0.512E-02
DAV:  28    -0.672114530704E+03   -0.56190E-03   -0.97041E-04  9915   0.907E-01    0.419E-02
DAV:  29    -0.672114882433E+03   -0.35173E-03   -0.68148E-04 10185   0.491E-01    0.354E-02
DAV:  30    -0.672115111239E+03   -0.22881E-03   -0.20664E-04  8685   0.363E-01    0.261E-02
DAV:  31    -0.672115227825E+03   -0.11659E-03   -0.11657E-04  6990   0.322E-01    0.199E-02
DAV:  32    -0.672115275939E+03   -0.48114E-04   -0.58653E-05  6270   0.287E-01    0.149E-02
DAV:  33    -0.672115322597E+03   -0.46659E-04   -0.50696E-05  5595   0.235E-01    0.124E-02
DAV:  34    -0.672115331630E+03   -0.90332E-05   -0.84023E-05  5670   0.172E-01
   1 F= -.67211533E+03 E0= -.67211533E+03  d E =-.447127E-17  mag=    -0.0000

  FREE ENERGIE OF THE ION-ELECTRON SYSTEM (eV)
  ---------------------------------------------------
  free  energy   TOTEN  =      -672.11533163 eV

  energy  without entropy=     -672.11533163  energy(sigma->0) =     -672.11533163

 dipolmoment           0.000000      0.000000      0.070405 electrons x Angstroem

 POSITION                                       TOTAL-FORCE (eV/Angst)
 -----------------------------------------------------------------------------------
      4.65565      2.21895      6.96147        -0.015525     -0.040469     -0.019847
      3.01749      2.14909      7.04038         0.040304     -0.097758     -0.022611
      3.01677      5.97523      7.04015         0.034903      0.092532     -0.035937
      4.65478      5.90609      6.95139        -0.016883      0.043186     -0.020991
      0.83844      6.36253     11.06367        -0.006656      0.044917      0.026629
      6.76869      6.47263     11.03410         0.038876     -0.081517      0.011714
      6.76444      1.63846     11.03600         0.034328      0.075252      0.006929
      0.83430      1.74210     11.06195        -0.003579     -0.043100      0.024175
      3.09604      2.32263     11.73107         0.027763      0.081777      0.025105
      4.70304      5.72267     11.78111        -0.023234     -0.014191     -0.007021
      4.69423      2.39121     11.78464        -0.022046      0.008535     -0.013914
      3.10396      5.78033     11.73038         0.028442     -0.081339      0.025036
      2.96077      5.72334     15.09884         0.023517     -0.003032     -0.000772
      4.55982      5.72334     15.09884        -0.026687      0.003022      0.004265
      4.55982      2.38550     15.09884        -0.026754     -0.005389      0.004171
      2.96077      2.38550     15.09884         0.023118      0.001531      0.001005
      6.72106      6.43992     15.81543         0.025363      0.005805      0.003593
      0.79952      1.66892     15.81543        -0.023190     -0.000305     -0.007109
      0.79952      6.43992     15.81543        -0.023618     -0.000681     -0.007152
      6.72106      1.66892     15.81543         0.025120     -0.006320      0.003815
      6.51436      1.63842     19.10815         0.063195     -0.055402      0.033240
      0.59790      1.65040     19.10995        -0.067807     -0.039664     -0.012968
      0.61738      6.34139     19.08726        -0.030948      0.074292     -0.001854
      6.53666      6.35954     19.08822         0.017635      0.075830      0.013432
      2.87925      2.35811     19.80917         0.015981     -0.059832      0.002879
      4.48575      5.70590     19.92422        -0.035472      0.034503     -0.088041
      4.46259      2.39594     19.93161        -0.018596     -0.035966     -0.047818
      2.90048      5.72214     19.81019        -0.011385      0.040504      0.043640
      6.69468      6.24900     23.93693         0.016737     -0.061006      0.002987
      0.86746      2.00196     23.77200        -0.042377      0.002403      0.010820
      0.80160      6.09035     23.84642         0.041965     -0.163803      0.044732
      6.76655      1.72818     23.89430         0.070457     -0.026322      0.084834
      3.87695      6.31086      7.46262         0.098257     -0.079439      0.063431
      3.87529      1.81306      7.46793         0.091890      0.072861      0.013812
      3.93475      6.17254     11.28912        -0.041383     -0.229629      0.109175
      3.93003      1.93705     11.28992        -0.051204      0.227065      0.122597
      0.00327      2.12954     11.50333         0.098739     -0.125830     -0.180007
      0.00473      5.97925     11.50366         0.099810      0.126855     -0.178000
      0.00000      2.11465     15.36970        -0.021167     -0.106507      0.108703
      0.00000      5.99419     15.36970        -0.022913      0.103661      0.109331
      3.76029      6.16907     15.54457         0.009000     -0.115862     -0.108715
      3.76029      1.93977     15.54457         0.016450      0.113027     -0.114874
      3.72814      6.16000     19.41348         0.159483     -0.041837      0.208667
      3.71502      1.92974     19.41742         0.106554      0.050777      0.234348
      7.31031      2.06656     19.57444        -0.056458     -0.170986     -0.285842
      7.33091      5.93634     19.56054        -0.057354      0.348921      0.142546
      7.48457      2.19290     23.34933        -0.088335      0.135772      0.418259
      7.44665      5.79562     23.42696        -0.103028      0.093786     -0.469535
      4.02834      0.00786      8.09157        -0.144054     -0.034592     -0.579835
      3.89439      2.29974      9.38052         0.189904      0.257605      0.144861
      3.90273      5.81285      9.37697         0.185435     -0.226315      0.137766
      7.47063      4.05493     11.29787         0.013406     -0.014018     -0.015945
      3.89641      0.00033     11.47108         0.129828     -0.011838      0.234330
      0.00000      6.19352     13.42992         0.073638      0.096582      0.109843
      0.00000      1.91532     13.42992         0.072472     -0.097635      0.108135
      3.76029      0.00000     15.34525        -0.027077      0.000546     -0.026672
      0.00000      4.05442     15.56902         0.061602     -0.003190      0.004535
      3.76029      2.13910     17.48434         0.021675      0.053775     -0.028143
      3.76029      5.96974     17.48434         0.042902     -0.074963     -0.076248
      7.40501      4.00280     19.37822        -0.239810      0.029495     -0.588242
      3.69986      8.09865     19.64565         0.024930      0.001989      0.092939
      7.44104      6.34160     21.48214        -0.105536     -0.017342      0.090664
      7.42444      1.73264     21.47478         0.413424     -0.330640     -0.344575
      7.12108      3.99280     22.79395         0.247582      0.393278      0.349801
      2.10508      4.05992      9.24323        -0.209970     -0.000181      0.192637
      6.10375      8.10055      9.31761        -0.205469      0.016895     -0.148042
      5.82678      4.05297      9.31276        -0.391918      0.005967     -0.192677
      2.08833      8.10388      9.62481        -0.388409      0.017498     -0.391417
      5.64044      0.00000     13.42992         0.119433      0.000616      0.102083
      1.77895      4.05442     13.42992         0.108962     -0.000837     -0.037097
      5.74164      4.05442     13.42992        -0.081604     -0.001503      0.084917
      1.88015      0.00000     13.42992         0.161535     -0.001104     -0.054634
      1.88015      4.05442     17.48434        -0.189917     -0.037909     -0.049974
      5.53924      0.00000     17.48434        -0.030801     -0.036810     -0.119139
      1.98134      0.00000     17.48434        -0.135116     -0.018382      0.014783
      5.64044      4.05442     17.48434        -0.231148     -0.055219     -0.200741
      5.67805      0.05543     21.69287        -0.491016     -0.444645     -0.165939
      1.55727      3.96255     21.15159         0.647274      0.129277      0.949847
      1.87290      7.96995     21.50910        -0.389928      0.316821      0.094006
      4.89621      4.14382     21.94719         0.376485     -0.083850      0.027307
 -----------------------------------------------------------------------------------
    total drift:                               -0.069396      0.073846     -0.117915

 magnetization (x)

# of ion       s       p       d       f       tot
--------------------------------------------------
    1        0.001  -0.001   0.000   0.000  -0.001
    2       -0.000  -0.001   0.000   0.000  -0.001
    3       -0.000  -0.001   0.000   0.000  -0.001
    4        0.001  -0.001   0.000   0.000  -0.001
    5       -0.000   0.000  -0.000   0.000  -0.000
    6        0.000  -0.000   0.000   0.000   0.000
    7        0.000  -0.000   0.000   0.000   0.000
    8       -0.000   0.000  -0.000   0.000  -0.000
    9        0.000   0.000   0.000   0.000   0.000
   10       -0.001   0.000  -0.000   0.000  -0.000
   11       -0.001   0.000  -0.000   0.000  -0.000
   12        0.000   0.000   0.000   0.000   0.000
   13        0.000  -0.000   0.000   0.000   0.000
   14        0.000  -0.000  -0.000   0.000  -0.000
   15       -0.000  -0.000  -0.000   0.000  -0.000
   16        0.000   0.000   0.000   0.000   0.000
   17       -0.000   0.000  -0.000   0.000  -0.000
   18        0.000  -0.000   0.000   0.000   0.000
   19        0.000  -0.000   0.000   0.000   0.000
   20       -0.000   0.000  -0.000   0.000  -0.000
   21       -0.001   0.000  -0.000   0.000  -0.001
   22        0.000   0.000   0.000   0.000   0.000
   23        0.000   0.000   0.000   0.000   0.000
   24       -0.001   0.000  -0.000   0.000  -0.001
   25        0.000   0.000  -0.000   0.000   0.000
   26       -0.000  -0.000  -0.000   0.000  -0.000
   27       -0.000  -0.000  -0.000   0.000  -0.000
   28        0.000   0.000  -0.000   0.000   0.000
   29        0.001  -0.001   0.000   0.000   0.000
   30       -0.001  -0.001   0.000   0.000  -0.002
   31       -0.001  -0.001   0.000   0.000  -0.002
   32        0.001  -0.001   0.000   0.000  -0.000
   33       -0.006  -0.057  -0.000   0.000  -0.063
   34       -0.006  -0.057  -0.000   0.000  -0.063
   35       -0.000   0.008   0.000   0.000   0.007
   36       -0.001   0.007   0.000   0.000   0.007
   37        0.000   0.001  -0.000   0.000   0.002
   38        0.000   0.001  -0.000   0.000   0.001
   39       -0.000  -0.000   0.000   0.000  -0.000
   40       -0.000  -0.000   0.000   0.000  -0.000
   41       -0.000  -0.001  -0.000   0.000  -0.001
   42       -0.000  -0.000  -0.000   0.000  -0.000
   43        0.000   0.000  -0.000   0.000   0.000
   44        0.001   0.002  -0.000   0.000   0.002
   45       -0.001   0.003   0.000   0.000   0.002
   46       -0.001   0.005   0.000   0.000   0.004
   47       -0.005  -0.050  -0.000   0.000  -0.055
   48       -0.007  -0.053  -0.000   0.000  -0.060
   49       -0.011  -0.025  -1.535  -0.000  -1.572
   50        0.029   0.012   1.580  -0.000   1.621
   51        0.029   0.012   1.583  -0.000   1.623
   52       -0.038  -0.006  -1.623   0.000  -1.667
   53       -0.033  -0.004  -1.616   0.000  -1.653
   54        0.036   0.005   1.624  -0.000   1.664
   55        0.036   0.005   1.624  -0.000   1.664
   56       -0.035  -0.005  -1.625   0.000  -1.665
   57       -0.036  -0.005  -1.624   0.000  -1.665
   58        0.036   0.005   1.625  -0.000   1.665
   59        0.036   0.005   1.623  -0.000   1.664
   60       -0.030  -0.005  -1.598   0.000  -1.633
   61       -0.037  -0.006  -1.629   0.000  -1.671
   62        0.026   0.012   1.600  -0.000   1.638
   63        0.031   0.011   1.564  -0.000   1.605
   64       -0.011  -0.025  -1.543  -0.000  -1.579
   65        0.004   0.073   0.000   0.000   0.078
   66       -0.001  -0.016   0.000   0.000  -0.017
   67        0.001   0.049   0.000   0.000   0.050
   68       -0.002  -0.023   0.000   0.000  -0.025
   69       -0.000  -0.001  -0.000   0.000  -0.001
   70        0.000   0.001  -0.000   0.000   0.001
   71       -0.000  -0.004   0.000   0.000  -0.004
   72        0.001   0.004   0.000   0.000   0.005
   73        0.001  -0.001   0.000   0.000  -0.000
   74        0.000   0.003   0.000   0.000   0.004
   75       -0.000  -0.002   0.000   0.000  -0.002
   76       -0.001  -0.001  -0.000   0.000  -0.002
   77        0.004   0.070   0.001   0.000   0.075
   78       -0.002  -0.024   0.000   0.000  -0.026
   79        0.001   0.049  -0.000   0.000   0.050
   80       -0.001  -0.021  -0.000   0.000  -0.023
--------------------------------------------------
tot          0.004  -0.055   0.028  -0.001  -0.024
```

For each point the relaxation's driver returned the following. Its force is the largest on a free atom, after the crystal's are taken off.

| Point | Energy (eV) | Work added back (eV) | Largest force (eV/Å) | Surface energy (J/m²) | Expected further fall (J/m²) | Electronic cycles |
| --- | --- | --- | --- | --- | --- | --- |
| 1 | −668.0810 | 0.0610 | 1.651 | 1.0468 | 0.3070 | 30 |
| 2 | −670.5724 | 0.0645 | 1.281 | 0.7200 | 0.1929 | 40 |
| 3 | −671.4606 | 0.0096 | 1.028 | 0.5961 | 0.1473 | 32 |
| 4 | −671.9413 | 0.0287 | 1.097 | 0.5355 | 0.1418 | 32 |
| 5 | −672.1153 | −0.0458 | 1.151 | 0.5028 | 0.1556 | 34 |

At the lowest point, γ = (E_slab + W − N e_crystal)/2A = (−672.1153 + (−0.0458) − 80 × (−8.44986))/(2 × 60.98) = 0.03138 eV/Å², or 0.503 J/m². PET-OMat gave 0.189. The largest force on a held atom is 0.31 eV/Å. The relaxation was stopped before it finished, and a further step is expected to gain 0.156 J/m², so this is an upper bound.

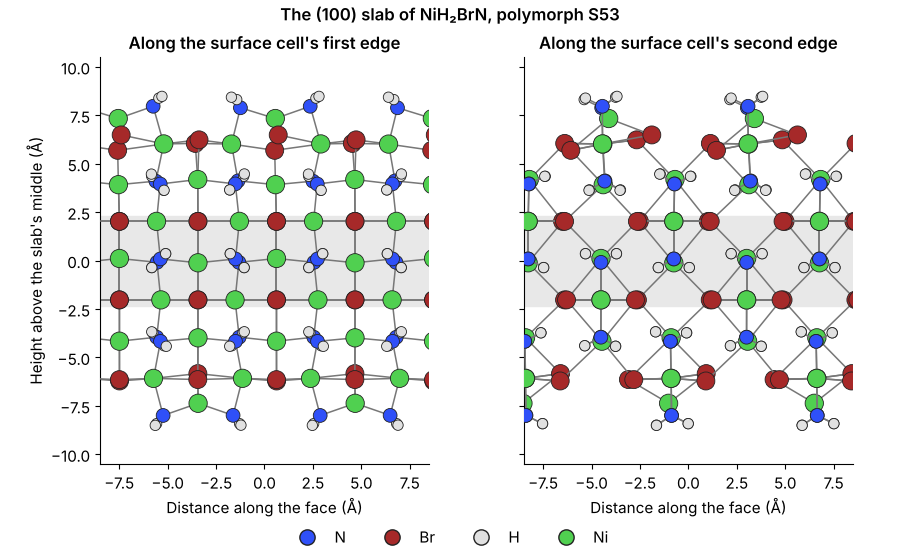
The (100) slab at its lowest point in DFT, seen edge on from two directions, with vacuum above and below. The grey band spans the atoms that were held where the crystal has them.

To test the thickness, the same cut is relaxed in PET-OMat with more repeats and a deeper skin of free atoms, in the cut's own symmetry. That is not the rearranged structure, so this test isn't counted in the error bar. It returned:

| Atoms | Thickness (Å) | Energy (eV) | Crystal's energy per atom (eV) | γ (J/m²) |
| --- | --- | --- | --- | --- |
| 80 | 16.93 | −383.4536 | −4.813644 | 0.2152 |
| 100 | 20.99 | −479.7289 | −4.813644 | 0.2148 |

Once relaxed it has H and N outermost. The atom that moved most is Ni 64, by 0.97 Å. The atoms are numbered in the order of VASP's output. In the table x and y lie in the face and z is the height above the slab's middle, all in Å. The move is from the atom's place in the crystal, and a positive outward move is away from the middle. Neighbours are counted out to the bonds' cutoffs.

| Atom | x | y | z | Move | Outward | Neighbours in the crystal, as cut and relaxed |
| --- | --- | --- | --- | --- | --- | --- |
| H 1 | 4.656 | 2.219 | −8.496 | 0.194 | +0.029 | 1, 1, 1 |
| H 2 | 3.017 | 2.149 | −8.417 | 0.248 | −0.050 | 1, 1, 1 |
| H 3 | 3.017 | 5.975 | −8.417 | 0.263 | −0.050 | 1, 1, 1 |
| H 4 | 4.655 | 5.906 | −8.506 | 0.210 | +0.039 | 1, 1, 1 |
| H 5 | 0.838 | 6.363 | −4.393 | 0.089 | −0.019 | 1, 1, 1 |
| H 6 | 6.769 | 6.473 | −4.423 | 0.059 | +0.010 | 1, 1, 1 |
| H 7 | 6.764 | 1.638 | −4.421 | 0.054 | +0.008 | 1, 1, 1 |
| H 8 | 0.834 | 1.742 | −4.395 | 0.083 | −0.018 | 1, 1, 1 |
| H 9 | 3.096 | 2.323 | −3.726 | 0.152 | +0.030 | 1, 1, 1 |
| H 10 | 4.703 | 5.723 | −3.676 | 0.145 | −0.020 | 1, 1, 1 |
| H 11 | 4.694 | 2.391 | −3.672 | 0.137 | −0.024 | 1, 1, 1 |
| H 12 | 3.104 | 5.780 | −3.727 | 0.157 | +0.031 | 1, 1, 1 |
| H 13 | 2.961 | 5.723 | −0.358 | held |  | 1, 1, 1 |
| H 14 | 4.560 | 5.723 | −0.358 | held |  | 1, 1, 1 |
| H 15 | 4.560 | 2.385 | −0.358 | held |  | 1, 1, 1 |
| H 16 | 2.961 | 2.385 | −0.358 | held |  | 1, 1, 1 |
| H 17 | 6.721 | 6.440 | 0.358 | held |  | 1, 1, 1 |
| H 18 | 0.800 | 1.669 | 0.358 | held |  | 1, 1, 1 |
| H 19 | 0.800 | 6.440 | 0.358 | held |  | 1, 1, 1 |
| H 20 | 6.721 | 1.669 | 0.358 | held |  | 1, 1, 1 |
| H 21 | 6.514 | 1.638 | 3.651 | 0.214 | −0.045 | 1, 1, 1 |
| H 22 | 0.598 | 1.650 | 3.653 | 0.207 | −0.043 | 1, 1, 1 |
| H 23 | 0.617 | 6.341 | 3.630 | 0.217 | −0.066 | 1, 1, 1 |
| H 24 | 6.537 | 6.360 | 3.631 | 0.211 | −0.065 | 1, 1, 1 |
| H 25 | 2.879 | 2.358 | 4.352 | 0.105 | −0.061 | 1, 1, 1 |
| H 26 | 4.486 | 5.706 | 4.467 | 0.094 | +0.054 | 1, 1, 1 |
| H 27 | 4.463 | 2.396 | 4.474 | 0.116 | +0.062 | 1, 1, 1 |
| H 28 | 2.900 | 5.722 | 4.353 | 0.085 | −0.060 | 1, 1, 1 |
| H 29 | 6.695 | 6.249 | 8.480 | 0.193 | +0.013 | 1, 1, 1 |
| H 30 | 0.867 | 2.002 | 8.315 | 0.372 | −0.152 | 1, 1, 1 |
| H 31 | 0.802 | 6.090 | 8.389 | 0.358 | −0.078 | 1, 1, 1 |
| H 32 | 6.767 | 1.728 | 8.437 | 0.080 | −0.030 | 1, 1, 1 |
| N 33 | 3.877 | 6.311 | −7.995 | 0.186 | −0.027 | 4, 4, 4 |
| N 34 | 3.875 | 1.813 | −7.989 | 0.174 | −0.032 | 4, 4, 4 |
| N 35 | 3.935 | 6.173 | −4.168 | 0.176 | +0.026 | 4, 4, 4 |
| N 36 | 3.930 | 1.937 | −4.167 | 0.172 | +0.025 | 4, 4, 4 |
| N 37 | 0.003 | 2.130 | −3.954 | 0.020 | −0.013 | 4, 4, 4 |
| N 38 | 0.005 | 5.979 | −3.953 | 0.021 | −0.014 | 4, 4, 4 |
| N 39 | 0.000 | 2.115 | −0.087 | held |  | 4, 4, 4 |
| N 40 | 0.000 | 5.994 | −0.087 | held |  | 4, 4, 4 |
| N 41 | 3.760 | 6.169 | 0.087 | held |  | 4, 4, 4 |
| N 42 | 3.760 | 1.940 | 0.087 | held |  | 4, 4, 4 |
| N 43 | 3.728 | 6.160 | 3.956 | 0.035 | −0.011 | 4, 4, 4 |
| N 44 | 3.715 | 1.930 | 3.960 | 0.047 | −0.007 | 4, 4, 4 |
| N 45 | −0.210 | 2.067 | 4.117 | 0.217 | −0.025 | 4, 4, 4 |
| N 46 | −0.190 | 5.936 | 4.103 | 0.202 | −0.038 | 4, 4, 4 |
| N 47 | −0.036 | 2.193 | 7.892 | 0.155 | −0.129 | 4, 4, 4 |
| N 48 | −0.074 | 5.796 | 7.970 | 0.218 | −0.052 | 4, 4, 4 |
| Ni 49 | 4.028 | 0.008 | −7.366 | 0.896 | −0.855 | 6, 4, 4 |
| Ni 50 | 3.894 | 2.300 | −6.077 | 0.209 | −0.005 | 6, 6, 6 |
| Ni 51 | 3.903 | 5.813 | −6.080 | 0.212 | −0.001 | 6, 6, 6 |
| Ni 52 | −0.050 | 4.055 | −4.159 | 0.050 | −0.007 | 6, 6, 6 |
| Ni 53 | 3.896 | 0.000 | −3.986 | 0.143 | +0.044 | 6, 6, 6 |
| Ni 54 | 0.000 | 6.194 | −2.027 | held |  | 6, 6, 6 |
| Ni 55 | 0.000 | 1.915 | −2.027 | held |  | 6, 6, 6 |
| Ni 56 | 3.760 | 0.000 | −0.112 | held |  | 6, 6, 6 |
| Ni 57 | 0.000 | 4.054 | 0.112 | held |  | 6, 6, 6 |
| Ni 58 | 3.760 | 2.139 | 2.027 | held |  | 6, 6, 6 |
| Ni 59 | 3.760 | 5.970 | 2.027 | held |  | 6, 6, 6 |
| Ni 60 | −0.116 | 4.003 | 3.921 | 0.128 | −0.021 | 6, 6, 5 |
| Ni 61 | 3.700 | −0.010 | 4.189 | 0.065 | +0.022 | 6, 6, 6 |
| Ni 62 | −0.080 | 6.342 | 6.025 | 0.177 | −0.057 | 6, 6, 6 |
| Ni 63 | −0.096 | 1.733 | 6.018 | 0.216 | −0.064 | 6, 6, 5 |
| Ni 64 | −0.400 | 3.993 | 7.337 | 0.972 | −0.884 | 6, 4, 4 |
| Br 65 | 2.105 | 4.060 | −6.214 | 0.261 | +0.132 | 4, 3, 3 |
| Br 66 | 6.104 | −0.008 | −6.140 | 0.568 | +0.058 | 4, 4, 4 |
| Br 67 | 5.827 | 4.053 | −6.144 | 0.197 | +0.063 | 4, 3, 3 |
| Br 68 | 2.088 | −0.005 | −5.832 | 0.271 | −0.249 | 4, 4, 4 |
| Br 69 | 5.640 | 0.000 | −2.027 | held |  | 4, 4, 4 |
| Br 70 | 1.779 | 4.054 | −2.027 | held |  | 4, 4, 4 |
| Br 71 | 5.742 | 4.054 | −2.027 | held |  | 4, 4, 4 |
| Br 72 | 1.880 | 0.000 | −2.027 | held |  | 4, 4, 4 |
| Br 73 | 1.880 | 4.054 | 2.027 | held |  | 4, 4, 4 |
| Br 74 | 5.539 | 0.000 | 2.027 | held |  | 4, 4, 4 |
| Br 75 | 1.981 | 0.000 | 2.027 | held |  | 4, 4, 4 |
| Br 76 | 5.640 | 4.054 | 2.027 | held |  | 4, 4, 4 |
| Br 77 | 5.678 | 0.055 | 6.236 | 0.168 | +0.154 | 4, 3, 3 |
| Br 78 | 1.557 | 3.963 | 5.694 | 0.456 | −0.387 | 4, 4, 4 |
| Br 79 | 1.873 | −0.139 | 6.052 | 0.142 | −0.030 | 4, 3, 3 |
| Br 80 | 4.896 | 4.144 | 6.490 | 0.943 | +0.408 | 4, 4, 2 |

These are the cut slab's bonds that have an atom within 2 Å of the outermost ones, with the same pairs of atoms after relaxing.

| Bond | Count | Mean and range as cut (Å) | Relaxed (Å) |
| --- | --- | --- | --- |
| Ni–Br | 7 | 2.782 (2.78) | 2.905 (2.39 to 3.59) |
| H–N | 8 | 1.018 (1.02) | 1.015 (1.01 to 1.02) |
| Ni–N | 8 | 1.950 (1.95) | 1.949 (1.92 to 2.02) |

The surface stress f is the face's pull on the crystal along it. VASP printed these stresses for the slab's lowest point and then for the crystal, where a negative one is tension. x and y are those of the coordinates above, in which the surface cell's edges are (7.521, 0.000) and (0.000, 8.109) Å.

```
  Direction    XX          YY          ZZ          XY          YZ          ZX
  in kB       0.24891     1.67815     2.90130     0.83882     0.39099     3.47950

  Direction    XX          YY          ZZ          XY          YZ          ZX
  in kB      -3.13123    -1.07355    -1.07355    -0.00000    -0.00000     0.00000
```

With the slab's cell of 1885.3 Å³, and the 989.0 Å³ that its atoms fill in the crystal, f = −0.01 (σ_slab V_slab − σ_crystal V_crystal)/2A in N/m. So f_xx = −0.01 × (0.249 × 1885.3 − (−3.131) × 989.0)/(2 × 60.98) = −0.29 N/m, and likewise f_yy = −0.35 and f_xy = −0.13. Its principal values are −0.45 and −0.19 N/m. A positive value means that the face would shrink, and each is the mean of the slab's two sides.

At point 4, one step from the lowest, the slab's stress was:

```
  Direction    XX          YY          ZZ          XY          YZ          ZX
  in kB       4.23966     1.07445     2.97473    -0.89354    -0.55517     2.63632
```

That step changes a principal value by at most 0.49 N/m.

The error bar of this face's principal stresses, in N/m, is 0.485 for the last step and 0.054 for the mesh, as tested on (101), which combine as √(0.485² + 0.054²) = 0.488. It leaves out the thickness and the held atoms.

By Tersoff and Hamann's rule, an STM's current follows the density of the states between the Fermi level and the bias, at the tip. The tip is set to follow the density that those states have on average 2.5 Å above the outermost atom, or 8 times their largest near 5 Å if that is more. From VASP's partial densities the program returned:

| States | Window on the slab's zero (eV) | Levels in it | Density followed (e/Å³) | Lowest and highest tip (Å) | Corrugation (Å) |
| --- | --- | --- | --- | --- | --- |
| filled | −1.63 to −1.12 | 26 | 3.93e−06 | 0.44 and 2.43 | 1.99 |
| empty | 0.49 to 1.00 | 46 | 4.63e−06 | 1.29 and 2.96 | 1.67 |

The tip is kept between −2.0 and 5 Å. An image that rests on few levels depends on the k-mesh. A crystal with a gap would have to be doped, or be a thin film on a conductor, to be imaged.

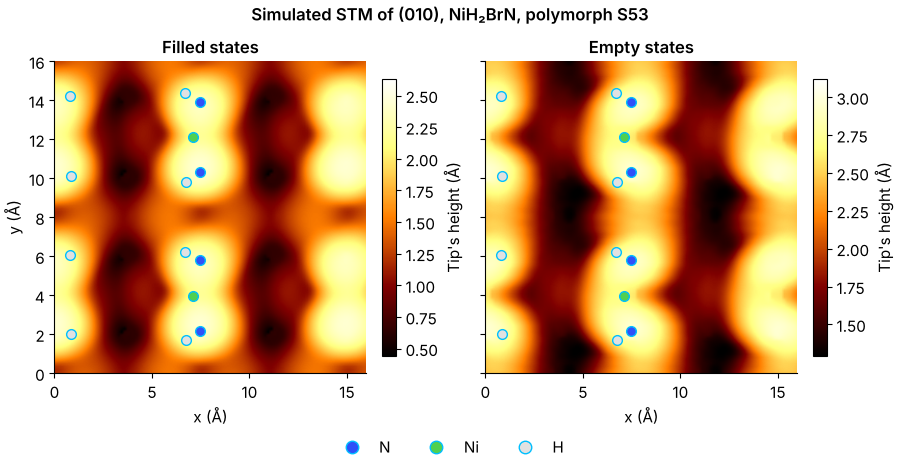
The (100) slab's upper side, which is (010), in a simulated constant-current STM, from its filled and empty states within 0.5 eV of the gap. Heights are from the outermost atom, and the atoms within 1.2 Å of that are marked in the left half.

### What the slabs give

| Face | DFT (J/m²) | PET-OMat (J/m²) | Ratio | 2γ in DFT (meV/Å²) |
| --- | --- | --- | --- | --- |
| (101) | 0.323 | 0.233 | 1.38 | 40.3 |
| (100) | 0.503 | 0.189 | 2.66 | 62.8 |

The errors of (101) in J/m² are 0.358 for further relaxation, 0.045 for the thickness and 0.000 for the mesh, which combine as √(0.358² + 0.045² + 0.000²) = 0.361. The errors of (100) in J/m² are 0.156 for further relaxation and 0.000 for the mesh, which combine as √(0.156² + 0.000²) = 0.156. The mesh's was found on (101), and is taken for every face. The error bars cover further relaxation and the mesh, and on (101) alone the thickness. They don't cover any difference between the slab's and the crystal's filling of the orbitals or the functional's own error.

The least work that parts the crystal along (101) is that of making two faces, 2γ = 0.646 J/m², or less once the slab is fully relaxed.

### Result

Of the 2 faces calculated in r²SCAN+rVV10+U, the lowest is (101) at 0.32 ± 0.36 J/m², with H outermost. Its cut breaks 2 Ni–Br bonds in each surface cell. Making two such faces takes at most 2γ = 0.65 J/m², or 40 meV/Å². Next comes (100) at 0.50 ± 0.16 J/m². Within the error bars (101) ties with (100). PET-OMat gives 0.23 and 0.19 for these. The error bars cover further relaxation and the mesh, and on (101) alone the thickness. They don't cover any difference between the slab's and the crystal's filling of the orbitals or the functional's own error. In PET-OMat the 10 faces run from 0.19 to 0.48 J/m².

By PET-OMat's energies the equilibrium crystal has the most area on (100) (53% of its area), (101) (45%) and (001) (2%), with a mean of 0.21 J/m².

### Limits

The faces are clean, in vacuum and at 0 K, and have the crystal's own composition. A rearrangement that one shake missed, a reconstruction in a larger cell, another termination or adsorbed molecules could lower them. The relaxation of (101) ended with forces of up to 0.93 eV/Å. Its next step was expected to gain 0.358 J/m², and later ones could gain more. The relaxation of (100) ended with forces of up to 1.15 eV/Å. Its next step was expected to gain 0.156 J/m², and later ones could gain more. The two sides of (100) differ, so its energy is their mean. In PET-OMat an atom moves over 2 Å on (110), which may be a reaction. DFT didn't check that, and the ranking depends on it. PET-OMat's γ is far from DFT's, so its ranking, its choice of cuts and the shape are unreliable, and no error bar covers that. PET-OMat's test of the thickness didn't settle on (101), so that part of its error bar is unsure.

Further known sources of error: forms, sites, paths or phases that the search missed.

## Adsorption of small molecules on NiH₂BrN, polymorph S53

### Set-up

The slabs are cut from polymorph S53, as DFT relaxed it. Its indices are those of the surface energies.

The adsorption energy is E = E_both − E_slab − E_molecule, which is negative where the molecule binds. It bears on how the crystal takes to air, and on its use as a sensor or a catalyst.

The face is (101), on its best cut. It is in a slab of 60 atoms whose surface cell is 6.86 by 6.86 Å at 107.5°, with one molecule in it. The sites are searched in PET-MAD, an open machine-learned potential trained on r²SCAN, with the D3 dispersion correction added. In each try the molecule is turned at random, lowered at a random place until it touches, and relaxed together with 10 of the slab's atoms. Those over 4 Å under the top are held. So are the magnetic atoms and their nearest neighbours, out to 1.15 times each one's shortest distance, where PET-OMat had relaxed them, since PET-MAD has no spin. Any binding to them is therefore unsure, in either direction. Water is also started split, as OH and H. A molecule counts as split if its own bonds have changed. After each try the molecule is taken away and the face relaxed again. If that lies over 0.05 eV under the clean face, the molecule has also set off a change of the face, and E_slab is the changed face's energy. A try doesn't count if it gains over 6 eV, if it only swaps an H with the slab, or if the molecule or a piece of it ends over 4.5 Å from the slab.

### The search

PET-MAD returned −308.4413 eV for the clean slab, and the following for the molecules alone.

| Molecule | Energy (eV) | Bonds (Å) |
| --- | --- | --- |
| H₂O | −15.3019 | O–H 0.96, O–H 0.96 |
| CO₂ | −24.7570 | C–O 1.16, C–O 1.16 |
| CO | −16.0395 | O–C 1.13 |
| NH₃ | −20.7768 | N–H 1.01, N–H 1.01, N–H 1.01 |

#### H₂O

The contacts are the shortest distance from each of the molecule's elements to the slab, and name the molecule's atom first. The height is its mean above the face's outermost atom.

| Started | Ended | Energy (eV) | E_slab (eV) | Adsorption energy (eV) | Its bonds (Å) | Closest contacts (Å) | Height (Å) | Face's largest move (Å) | Counts |
| --- | --- | --- | --- | --- | --- | --- | --- | --- | --- |
| split | whole | −324.2482 | −308.4413 | −0.505 | O–H 0.96, O–H 0.97 | O–Ni 2.01, H–H 2.20 | 1.09 | 0.44 | yes |
| whole | whole | −324.2459 | −308.4413 | −0.503 | O–H 0.96, O–H 0.97 | O–Ni 2.02, H–H 2.23 | 1.10 | 0.43 | yes |
| split | whole | −324.0845 | −308.4413 | −0.341 | O–H 0.96, O–H 0.97 | O–H 2.08, H–H 2.26 | 1.77 | 0.13 | yes |
| whole | whole | −324.0828 | −308.4413 | −0.340 | O–H 0.96, O–H 0.96 | O–H 2.05, H–H 2.29 | 1.64 | 0.10 | yes |
| whole | whole | −324.0819 | −308.4413 | −0.339 | O–H 0.96, O–H 0.96 | O–H 2.11, H–H 2.32 | 1.62 | 0.06 | yes |
| whole | whole | −324.0791 | −308.4413 | −0.336 | O–H 0.96, O–H 0.97 | O–H 2.05, H–H 2.28 | 1.77 | 0.08 | yes |
| split | whole | −324.0774 | −308.4413 | −0.334 | O–H 0.96, O–H 0.96 | O–H 2.12, H–H 2.35 | 1.58 | 0.20 | yes |
| split | whole | −324.0767 | −308.4413 | −0.333 | O–H 0.96, O–H 0.96 | O–H 2.14, H–H 2.36 | 1.57 | 0.17 | yes |
| whole | whole | −324.0729 | −308.4413 | −0.330 | O–H 0.96, O–H 0.96 | O–H 2.11, H–H 2.34 | 1.56 | 0.19 | yes |
| whole | whole | −324.0345 | −308.4413 | −0.291 | O–H 0.96, O–H 0.96 | O–H 2.17, H–H 2.26 | 1.70 | 0.28 | yes |
| whole | whole | −324.0300 | −308.4413 | −0.287 | O–H 0.96, O–H 0.96 | O–H 2.65, H–H 2.69 | 1.56 | 0.24 | yes |
| whole | whole | −324.0298 | −308.4413 | −0.286 | O–H 0.96, O–H 0.96 | O–H 2.42, H–H 2.48 | 1.54 | 0.19 | yes |
| whole | whole | −324.0232 | −308.4413 | −0.280 | O–H 0.96, O–H 0.96 | O–H 2.54, H–H 2.56 | 1.60 | 0.21 | yes |
| whole | whole | −324.0210 | −308.4413 | −0.278 | O–H 0.96, O–H 0.96 | H–Br 2.60, O–H 2.64 | 1.64 | 0.20 | yes |
| whole | whole | −324.0210 | −308.4413 | −0.278 | O–H 0.96, O–H 0.96 | O–H 2.32, H–H 2.46 | 1.66 | 0.09 | yes |
| whole | whole | −324.0109 | −308.4413 | −0.268 | O–H 0.96, O–H 0.96 | O–H 2.31, H–H 2.62 | 1.96 | 0.21 | yes |
| split | whole | −324.0100 | −308.4413 | −0.267 | O–H 0.96, O–H 0.96 | O–H 2.31, H–H 2.38 | 1.55 | 0.21 | yes |
| split | whole | −324.0077 | −308.4413 | −0.264 | O–H 0.96, O–H 0.96 | H–Br 2.63, O–H 2.65 | 1.87 | 0.21 | yes |
| split | whole | −324.0056 | −308.4413 | −0.262 | O–H 0.96, O–H 0.96 | O–H 2.63, H–Br 2.79 | 1.54 | 0.13 | yes |
| whole | whole | −323.9930 | −308.4413 | −0.250 | O–H 0.96, O–H 0.96 | O–H 2.56, H–H 2.60 | 1.56 | 0.17 | yes |
| whole | whole | −323.9745 | −308.4413 | −0.231 | O–H 0.96, O–H 0.96 | O–H 2.17, H–H 2.31 | 2.18 | 0.07 | yes |
| split | split | −323.0726 | −308.4413 | 0.671 | O–H 0.96 | H–Br 1.54, O–Ni 1.80 | 0.17 | 1.14 | yes |
| split | split | −322.8696 | −308.4413 | 0.874 | O–H 0.96 | H–N 1.05, O–Ni 1.83 | −0.56 | 0.80 | yes |
| split | split | −322.7258 | −308.4413 | 1.017 | O–H 0.96 | H–Ni 1.44, O–Ni 1.83 | −0.52 | 0.39 | yes |
| split | split | −321.9644 | −308.4413 | 1.779 | O–H 0.96 | O–H 1.00, H–N 1.07 | 0.26 | 1.07 | no: it only swapped an H with the slab |
| split | split | −321.8724 | −308.4413 | 1.871 | O–H 0.96 | O–H 0.98, H–Ni 1.51 | 0.08 | 0.97 | no: it only swapped an H with the slab |
| split | split | −321.5838 | −308.4413 | 2.159 | O–H 0.96 | H–Ni 1.42, O–Br 2.20 | 0.83 | 0.43 | yes |
| split | split | −321.1276 | −308.4413 | 2.616 | O–H 0.96 | H–Ni 1.49, O–H 2.21 | 0.23 | 0.65 | yes |

#### CO₂

| Started | Ended | Energy (eV) | E_slab (eV) | Adsorption energy (eV) | Its bonds (Å) | Closest contacts (Å) | Height (Å) | Face's largest move (Å) | Counts |
| --- | --- | --- | --- | --- | --- | --- | --- | --- | --- |
| whole | whole | −333.6372 | −308.4413 | −0.439 | C–O 1.16, C–O 1.16 | O–H 2.37, C–H 3.15 | 1.88 | 0.15 | yes |
| whole | whole | −333.6368 | −308.4413 | −0.438 | C–O 1.16, C–O 1.16 | O–H 2.42, C–H 3.18 | 1.89 | 0.21 | yes |
| whole | whole | −333.6344 | −308.4413 | −0.436 | C–O 1.16, C–O 1.16 | O–H 2.31, C–H 3.05 | 1.93 | 0.18 | yes |
| whole | whole | −333.6251 | −308.4413 | −0.427 | C–O 1.16, C–O 1.16 | O–H 2.49, C–H 3.22 | 1.95 | 0.16 | yes |
| whole | whole | −333.6096 | −308.4413 | −0.411 | C–O 1.16, C–O 1.16 | O–H 2.59, C–Br 3.43 | 2.10 | 0.08 | yes |
| whole | whole | −333.5754 | −308.4413 | −0.377 | C–O 1.16, C–O 1.16 | O–H 2.53, C–H 2.98 | 2.37 | 0.15 | yes |
| whole | whole | −333.5730 | −308.4413 | −0.375 | C–O 1.16, C–O 1.16 | O–H 2.60, C–Br 3.33 | 2.06 | 0.16 | yes |
| whole | whole | −333.5721 | −308.4413 | −0.374 | C–O 1.16, C–O 1.16 | O–H 2.24, C–H 2.87 | 2.22 | 0.08 | yes |
| whole | whole | −333.5604 | −308.4413 | −0.362 | C–O 1.16, C–O 1.16 | O–H 2.40, C–H 2.99 | 2.21 | 0.10 | yes |
| whole | whole | −333.5602 | −308.4413 | −0.362 | C–O 1.16, C–O 1.16 | O–H 2.34, C–H 3.00 | 2.38 | 0.14 | yes |
| whole | whole | −333.5583 | −308.4413 | −0.360 | C–O 1.16, C–O 1.16 | O–H 2.32, C–H 3.14 | 2.32 | 0.12 | yes |
| whole | whole | −333.5421 | −308.4413 | −0.344 | C–O 1.16, C–O 1.16 | O–H 2.80, C–H 3.12 | 2.32 | 0.16 | yes |
| whole | whole | −333.5149 | −308.4413 | −0.317 | C–O 1.16, C–O 1.16 | O–H 2.36, C–H 3.07 | 2.62 | 0.13 | yes |
| whole | whole | −333.4701 | −308.4413 | −0.272 | C–O 1.16, C–O 1.16 | O–H 2.36, C–H 2.73 | 2.69 | 0.21 | yes |

#### CO

| Started | Ended | Energy (eV) | E_slab (eV) | Adsorption energy (eV) | Its bonds (Å) | Closest contacts (Å) | Height (Å) | Face's largest move (Å) | Counts |
| --- | --- | --- | --- | --- | --- | --- | --- | --- | --- |
| whole | whole | −325.8404 | −308.4413 | −1.360 | O–C 1.14 | C–Ni 1.73, O–Ni 2.87 | 1.27 | 0.56 | yes |
| whole | whole | −324.6702 | −308.4413 | −0.189 | O–C 1.13 | C–H 2.45, O–H 3.56 | 2.42 | 0.05 | yes |
| whole | whole | −324.6568 | −308.4413 | −0.176 | O–C 1.13 | O–H 3.14, C–H 3.17 | 2.23 | 0.08 | yes |
| whole | whole | −324.6554 | −308.4413 | −0.175 | O–C 1.13 | C–H 2.54, O–H 3.06 | 2.29 | 0.07 | yes |
| whole | whole | −324.6515 | −308.4413 | −0.171 | O–C 1.13 | O–H 3.11, C–H 3.11 | 2.07 | 0.20 | yes |
| whole | whole | −324.6515 | −308.4413 | −0.171 | O–C 1.13 | O–H 2.86, C–H 3.48 | 2.21 | 0.15 | yes |
| whole | whole | −324.6469 | −308.4413 | −0.166 | O–C 1.13 | O–H 2.71, C–H 3.34 | 2.11 | 0.13 | yes |
| whole | whole | −324.6449 | −308.4413 | −0.164 | O–C 1.13 | C–H 2.95, O–H 3.73 | 2.35 | 0.13 | yes |
| whole | whole | −324.6429 | −308.4413 | −0.162 | O–C 1.13 | C–H 2.37, O–H 3.24 | 2.52 | 0.19 | yes |
| whole | whole | −324.6388 | −308.4413 | −0.158 | O–C 1.13 | C–H 2.86, O–Br 3.77 | 2.23 | 0.22 | yes |
| whole | whole | −324.6329 | −308.4413 | −0.152 | O–C 1.13 | C–H 3.14, O–H 3.21 | 2.40 | 0.13 | yes |
| whole | whole | −324.6124 | −308.4413 | −0.132 | O–C 1.13 | C–H 2.48, O–H 3.12 | 2.36 | 0.08 | yes |
| whole | whole | −324.6026 | −308.4413 | −0.122 | O–C 1.13 | C–H 3.08, O–H 3.23 | 2.44 | 0.18 | yes |
| whole | whole | −324.5960 | −308.4413 | −0.115 | O–C 1.13 | O–H 3.08, C–Br 3.47 | 2.29 | 0.17 | yes |

#### NH₃

| Started | Ended | Energy (eV) | E_slab (eV) | Adsorption energy (eV) | Its bonds (Å) | Closest contacts (Å) | Height (Å) | Face's largest move (Å) | Counts |
| --- | --- | --- | --- | --- | --- | --- | --- | --- | --- |
| whole | whole | −330.3439 | −308.4413 | −1.126 | N–H 1.01, N–H 1.01, N–H 1.01 | N–Ni 1.91, H–H 2.37 | 1.12 | 0.56 | yes |
| whole | whole | −329.5634 | −308.4413 | −0.345 | N–H 1.01, N–H 1.01, N–H 1.01 | N–H 2.07, H–H 2.39 | 1.92 | 0.09 | yes |
| whole | whole | −329.5599 | −308.4413 | −0.342 | N–H 1.01, N–H 1.01, N–H 1.01 | N–H 2.11, H–H 2.41 | 1.88 | 0.08 | yes |
| whole | whole | −329.5587 | −308.4413 | −0.340 | N–H 1.01, N–H 1.01, N–H 1.01 | N–H 2.07, H–H 2.39 | 1.91 | 0.07 | yes |
| whole | whole | −329.5500 | −308.4413 | −0.332 | N–H 1.01, N–H 1.01, N–H 1.01 | N–H 2.02, H–H 2.45 | 2.05 | 0.09 | yes |
| whole | whole | −329.5300 | −308.4413 | −0.312 | N–H 1.01, N–H 1.01, N–H 1.01 | N–H 2.03, H–H 2.40 | 2.11 | 0.14 | yes |
| whole | whole | −329.5223 | −308.4413 | −0.304 | N–H 1.01, N–H 1.01, N–H 1.01 | N–H 2.06, H–H 2.48 | 2.15 | 0.18 | yes |
| whole | whole | −329.4617 | −308.4413 | −0.244 | N–H 1.01, N–H 1.01, N–H 1.01 | H–Br 2.74, N–H 2.81 | 1.94 | 0.10 | yes |
| whole | whole | −329.4599 | −308.4413 | −0.242 | N–H 1.01, N–H 1.01, N–H 1.01 | N–H 2.60, H–Br 2.76 | 1.88 | 0.10 | yes |
| whole | whole | −329.4169 | −308.4413 | −0.199 | N–H 1.01, N–H 1.01, N–H 1.01 | H–H 2.46, N–H 2.83 | 2.00 | 0.12 | yes |
| whole | whole | −329.3959 | −308.4413 | −0.178 | N–H 1.01, N–H 1.01, N–H 1.01 | H–H 2.20, N–H 2.44 | 2.04 | 0.23 | yes |
| whole | whole | −329.3929 | −308.4413 | −0.175 | N–H 1.01, N–H 1.01, N–H 1.01 | H–H 2.18, N–H 2.43 | 1.95 | 0.07 | yes |
| whole | whole | −329.3811 | −308.4413 | −0.163 | N–H 1.01, N–H 1.01, N–H 1.01 | H–H 2.49, N–H 2.81 | 1.97 | 0.18 | yes |
| whole | whole | −329.3088 | −308.4413 | −0.091 | N–H 1.01, N–H 1.01, N–H 1.01 | H–H 2.38, N–H 2.75 | 2.15 | 0.10 | yes |

For the most strongly bound try, CO, E = −325.8404 − (−308.4413) − (−16.0395) = −1.360 eV.

### The check in DFT

These lowest tries are run as they are in r²SCAN+rVV10+U, with a dipole correction, a 600 eV cutoff and a 2×2×1 mesh. Forces remain, since DFT relaxes nothing here and the held atoms never moved. Some spins start up and the others down, as in the lowest order that fits the crystal's cell. No other order or filling of the orbitals was tried in the slabs. U is 2.2 eV on Ni, as calculated for this crystal. The crystal's cell and atoms were relaxed without U, and are kept. For the clean slab VASP printed:

```
       N       E                     dE             d eps       ncg     rms          rms(c)
DAV:   1    -0.504561536117E+03   -0.50456E+03   -0.78971E+00  7608   0.810E+01    0.119E+01
DAV:   2    -0.504366326477E+03    0.19521E+00   -0.44351E+00  6784   0.108E+02    0.752E+00
DAV:   3    -0.504545342961E+03   -0.17902E+00   -0.17501E+00  7568   0.268E+01    0.528E+00
DAV:   4    -0.504513213455E+03    0.32130E-01   -0.79125E-01  6528   0.397E+01    0.181E+00
DAV:   5    -0.504583604962E+03   -0.70392E-01   -0.77984E-01  7824   0.119E+01    0.130E+00
DAV:   6    -0.504587120405E+03   -0.35154E-02   -0.92760E-02  7144   0.717E+00    0.925E-01
DAV:   7    -0.504596038654E+03   -0.89182E-02   -0.49359E-02  7384   0.426E+00    0.519E-01
DAV:   8    -0.504597131958E+03   -0.10933E-02   -0.21091E-02  7032   0.326E+00    0.237E-01
DAV:   9    -0.504597329208E+03   -0.19725E-03   -0.10930E-02  7472   0.260E+00    0.121E-01
DAV:  10    -0.504597559932E+03   -0.23072E-03   -0.25950E-03  6632   0.762E-01    0.102E-01
DAV:  11    -0.504597775277E+03   -0.21534E-03   -0.80044E-04  6280   0.759E-01    0.549E-02
DAV:  12    -0.504598001350E+03   -0.22607E-03   -0.45640E-04  5488   0.684E-01    0.263E-02
DAV:  13    -0.504598211077E+03   -0.20973E-03   -0.97219E-05  3536   0.185E-01    0.217E-02
DAV:  14    -0.504598772627E+03   -0.56155E-03   -0.55174E-05  3152   0.345E-01    0.149E-02
DAV:  15    -0.504598952040E+03   -0.17941E-03   -0.25476E-04  4008   0.155E-01    0.143E-02
DAV:  16    -0.504599092179E+03   -0.14014E-03   -0.14987E-04  3600   0.133E-01    0.121E-02
DAV:  17    -0.504599352297E+03   -0.26012E-03   -0.37818E-05  3216   0.200E-01    0.948E-03
DAV:  18    -0.504599556210E+03   -0.20391E-03   -0.36443E-04  4488   0.170E-01    0.887E-03
DAV:  19    -0.504599571973E+03   -0.15762E-04   -0.96712E-05  3448   0.116E-01
   1 F= -.50459957E+03 E0= -.50459957E+03  d E =-.229840E-68  mag=     0.0000

  FREE ENERGIE OF THE ION-ELECTRON SYSTEM (eV)
  ---------------------------------------------------
  free  energy   TOTEN  =      -504.59957197 eV

  energy  without entropy=     -504.59957197  energy(sigma->0) =     -504.59957197

 dipolmoment           0.000000      0.000000      0.074886 electrons x Angstroem
```

With CO:

```
       N       E                     dE             d eps       ncg     rms          rms(c)
DAV:   1    -0.521011406674E+03   -0.52101E+03   -0.10841E+01  7880   0.111E+02    0.672E+00
DAV:   2    -0.520872815180E+03    0.13859E+00   -0.34931E+00  7688   0.524E+01    0.364E+00
DAV:   3    -0.520819497504E+03    0.53318E-01   -0.11950E+00  8184   0.309E+01    0.200E+00
DAV:   4    -0.520799076990E+03    0.20421E-01   -0.33496E-01  7904   0.864E+00    0.142E+00
DAV:   5    -0.520752518744E+03    0.46558E-01   -0.14170E-01  7576   0.562E+00    0.705E-01
DAV:   6    -0.520740611222E+03    0.11908E-01   -0.11661E-01  8144   0.677E+00    0.493E-01
DAV:   7    -0.520739297000E+03    0.13142E-02   -0.51923E-02  7928   0.434E+00    0.349E-01
DAV:   8    -0.520733357672E+03    0.59393E-02   -0.21536E-02  6056   0.254E+00    0.214E-01
DAV:   9    -0.520731429371E+03    0.19283E-02   -0.13593E-02  7696   0.155E+00    0.131E-01
DAV:  10    -0.520731669515E+03   -0.24014E-03   -0.65351E-03  7072   0.110E+00    0.104E-01
DAV:  11    -0.520732633119E+03   -0.96360E-03   -0.15539E-03  6336   0.767E-01    0.647E-02
DAV:  12    -0.520733931354E+03   -0.12982E-02   -0.10305E-03  5848   0.901E-01    0.431E-02
DAV:  13    -0.520734684242E+03   -0.75289E-03   -0.18954E-03  6728   0.476E-01    0.379E-02
DAV:  14    -0.520735093660E+03   -0.40942E-03   -0.32363E-04  4752   0.284E-01    0.289E-02
DAV:  15    -0.520736155381E+03   -0.10617E-02   -0.13239E-04  3360   0.459E-01    0.211E-02
DAV:  16    -0.520736733509E+03   -0.57813E-03   -0.51766E-04  4848   0.216E-01    0.192E-02
DAV:  17    -0.520736913720E+03   -0.18021E-03   -0.22244E-04  3944   0.164E-01    0.180E-02
DAV:  18    -0.520737322273E+03   -0.40855E-03   -0.63076E-05  3208   0.184E-01    0.159E-02
DAV:  19    -0.520738220028E+03   -0.89776E-03   -0.58774E-04  4472   0.379E-01    0.157E-02
DAV:  20    -0.520738344537E+03   -0.12451E-03   -0.44729E-04  4512   0.143E-01    0.147E-02
DAV:  21    -0.520738344596E+03   -0.58601E-07   -0.51831E-05  3336   0.103E-01
   1 F= -.52073834E+03 E0= -.52073834E+03  d E =-.530057E-97  mag=     2.0000

  FREE ENERGIE OF THE ION-ELECTRON SYSTEM (eV)
  ---------------------------------------------------
  free  energy   TOTEN  =      -520.73834460 eV

  energy  without entropy=     -520.73834460  energy(sigma->0) =     -520.73834460

 dipolmoment           0.000000      0.000000      0.074169 electrons x Angstroem

 POSITION                                       TOTAL-FORCE (eV/Angst)
 -----------------------------------------------------------------------------------
      1.65668      6.13864      7.51621        -0.021131     -0.041804      0.107960
     -0.56151      3.11329      7.51621         0.033438      0.032492      0.107921
      2.32718      5.16836      8.61141         0.108687      0.166028     -0.018178
      0.56549      2.76564      8.61141        -0.125443     -0.153564     -0.018113
      3.61583      5.26342     10.62488         0.069427     -0.016307      0.059942
      0.86239      1.50806     10.62488         0.036487     -0.061554      0.060055
      1.61029      0.89928     11.90559         0.024826      0.007154     -0.210160
      4.42134      4.73323     11.90559         0.000543     -0.026056     -0.210256
      5.74797      2.88248     12.75322         0.064729      0.078638      0.138457
      3.77432      0.19067     12.75322        -0.055606     -0.085520      0.138538
     -0.23197      2.23953     13.92565        -0.046076      0.016442     -0.005448
      2.58910      6.08713     13.92565        -0.029880      0.038949     -0.005750
      0.95325      2.25908     15.99756         0.041763     -0.008160     -0.013592
      2.92690      4.95090     15.99756         0.020897     -0.035827     -0.010300
      1.83017      1.61612     17.16999        -0.050792     -0.059737     -0.081447
      3.80381      4.30794     17.16999         0.046706      0.071045     -0.085930
      1.09465      6.30480     18.01762         0.033892     -0.064509      0.241523
     -0.88900      3.59933     18.01762         0.049588     -0.010468      0.235988
      1.91527      5.79020     19.30864        -0.109325     -0.045615     -0.094304
     -0.14992      2.97448     19.30709         0.012255      0.116325     -0.091002
      3.12900      5.84447     21.26970        -0.077626     -0.054428      0.110749
      0.16164      1.78723     21.26834         0.032987      0.102719      0.140998
      1.25103      1.35411     22.39082        -0.100993      0.007073      0.015460
      3.87895      4.94690     22.39039        -0.033014      0.075978      0.035350
      1.88131      3.64709     23.09363         0.146981     -0.145481      0.185788
      2.05495      6.13872      8.45683         0.246517      0.180972     -0.548303
     -0.44181      2.73343      8.45683        -0.098067     -0.289591     -0.548336
      1.79205      1.32220     10.99509        -0.327558     -0.108252      0.272398
      4.07266      4.43269     10.99509         0.004699      0.344313      0.272362
     -0.67043      3.11371     13.64254        -0.026931     -0.113605      0.137883
      1.62352      6.24239     13.64254         0.100718      0.059277      0.138282
      3.89247      4.79564     16.28067        -0.222512     -0.204105     -0.135327
      1.39171      1.38490     16.28067         0.144454      0.290600     -0.165443
      3.50547      0.06592     18.92812        -0.117425     -0.144578     -0.443691
      5.78609      3.17641     18.92812         0.117292      0.145184     -0.363400
      1.16310      1.76518     21.46639         0.102316      0.804510     -0.216639
      3.46104      4.89931     21.46639        -0.734995     -0.394947     -0.190586
      1.81980      3.68076     24.23063        -0.103649      0.096213     -0.090862
      5.52627      0.97559      8.54880        -0.002005      0.000867      0.442425
      5.37680      3.77414      9.73932         0.095347      0.010717     -0.059246
      2.81232      0.27650      9.73932         0.018740     -0.094277     -0.059027
      2.84153      2.94404     11.09654        -0.069268      0.051155      0.004311
      0.59441      4.59164     13.50700        -0.011150      0.007570      0.339041
      2.65655      0.70468     14.96161         0.070848      0.091820     -0.015797
      4.92159      3.79393     14.96161        -0.062930     -0.095936     -0.015738
     -1.93526      6.44639     16.41622         0.014819     -0.006289     -0.777499
      4.73661      1.55457     18.82668         0.233615     -0.174783      0.016050
      4.76582      4.22211     20.18389        -0.427040     -0.030869     -0.273614
      2.20134      0.72447     20.18389        -0.061356      0.350503     -0.210179
      2.05187      3.52302     21.37441         0.449549     -0.289383      0.886593
     -1.32730      6.00064      8.45419        -0.222843      0.163369     -0.441229
      3.06311      2.78158      8.53092         0.312230     -0.229102     -0.670682
      5.13034      1.26589     11.10569        -0.044047      0.032484     -0.513059
      0.67025      4.53602     11.03363         0.015499     -0.011818     -0.407804
      2.75800      3.00529     13.58308        -0.022018      0.016693      0.736647
     -1.64600      6.23431     13.65728        -0.007810      0.004789      0.227877
      0.30515      4.80372     16.26594         0.063726     -0.049748     -0.231130
      4.82014      1.49332     16.34013        -0.114431      0.084065     -0.803999
      0.02141      0.01523     18.76103         0.029757     -0.115546      1.341003
      2.42996      3.27248     19.04539        -0.060918     -0.026547     -0.347936
      4.56734      1.62818     21.34400        -0.042298      0.142851      0.854429
     -0.26064      5.20499     21.34820         0.685806     -0.402390      1.125974
 -----------------------------------------------------------------------------------
    total drift:                                0.066215     -0.041263      0.017406
```

For CO alone:

```
  FREE ENERGIE OF THE ION-ELECTRON SYSTEM (eV)
  ---------------------------------------------------
  free  energy   TOTEN  =       -16.20059487 eV

  energy  without entropy=      -16.20059487  energy(sigma->0) =      -16.20059487
```

So E = −520.7383 − (−504.5996) − (−16.2006) = 0.062 eV, against PET-MAD's −1.360. The largest force on the molecule's atoms is 0.28 eV/Å.

With H₂O:

```
       N       E                     dE             d eps       ncg     rms          rms(c)
DAV:   1    -0.882648222432E+03   -0.88265E+03   -0.19257E+02  7296   0.603E+02    0.137E+02
DAV:   2    -0.281732286258E+04   -0.19347E+04   -0.94530E+03  7864   0.101E+03    0.179E+02
DAV:   3    -0.616385642441E+03    0.22009E+04   -0.29803E+03  6904   0.690E+02    0.133E+02
DAV:   4    -0.536768452181E+03    0.79617E+02   -0.81071E+02  7552   0.349E+02    0.706E+01
DAV:   5    -0.564657599673E+03   -0.27889E+02   -0.66623E+02  6992   0.331E+02    0.583E+01
DAV:   6    -0.570675853119E+03   -0.60183E+01   -0.20375E+02  7928   0.157E+02    0.508E+01
DAV:   7    -0.560083888545E+03    0.10592E+02   -0.67113E+01  7560   0.183E+02    0.432E+01
DAV:   8    -0.551257413572E+03    0.88265E+01   -0.30116E+01  7688   0.121E+02    0.353E+01
DAV:   9    -0.530831536885E+03    0.20426E+02   -0.17330E+01  7864   0.138E+02    0.249E+01
DAV:  10    -0.523022970156E+03    0.78086E+01   -0.77175E+00  8032   0.642E+01    0.192E+01
DAV:  11    -0.517915009626E+03    0.51080E+01   -0.22478E+01  8016   0.531E+01    0.146E+01
DAV:  12    -0.517850013135E+03    0.64996E-01   -0.16440E+00  7600   0.287E+01    0.136E+01
DAV:  13    -0.518237259830E+03   -0.38725E+00   -0.19884E+00  7912   0.229E+01    0.146E+01
DAV:  14    -0.518462304687E+03   -0.22504E+00   -0.64136E-01  7536   0.145E+01    0.150E+01
DAV:  15    -0.518739250803E+03   -0.27695E+00   -0.11576E-01  7872   0.693E+00    0.157E+01
DAV:  16    -0.518787132189E+03   -0.47881E-01   -0.14758E-01  7696   0.830E+00    0.158E+01
DAV:  17    -0.518310504468E+03    0.47663E+00   -0.11086E+00  7696   0.218E+01    0.140E+01
DAV:  18    -0.518425500322E+03   -0.11500E+00   -0.27713E-01  8088   0.135E+01    0.136E+01
DAV:  19    -0.515495436087E+03    0.29301E+01   -0.17484E+01  7424   0.892E+01    0.134E+01
DAV:  20    -0.516220796307E+03   -0.72536E+00   -0.14945E+00  8032   0.197E+01    0.117E+01
DAV:  21    -0.516381529059E+03   -0.16073E+00   -0.20561E-01  8120   0.724E+00    0.112E+01
DAV:  22    -0.516443863242E+03   -0.62334E-01   -0.64260E-02  7720   0.388E+00    0.114E+01
DAV:  23    -0.516305911425E+03    0.13795E+00   -0.29260E-02  7496   0.490E+00    0.117E+01
DAV:  24    -0.516315329517E+03   -0.94181E-02   -0.45408E-02  7168   0.548E+00    0.119E+01
DAV:  25    -0.516696999920E+03   -0.38167E+00   -0.47667E-01  7872   0.173E+01    0.123E+01
DAV:  26    -0.516929717087E+03   -0.23272E+00   -0.32448E-01  7896   0.159E+01    0.112E+01
DAV:  27    -0.517157147196E+03   -0.22743E+00   -0.17072E-01  8024   0.845E+00    0.110E+01
DAV:  28    -0.517875172515E+03   -0.71803E+00   -0.71209E-01  7872   0.246E+01    0.112E+01
DAV:  29    -0.518046595739E+03   -0.17142E+00   -0.27428E-01  8080   0.909E+00    0.106E+01
DAV:  30    -0.519108589689E+03   -0.10620E+01   -0.41246E-01  7448   0.295E+01    0.775E+00
DAV:  31    -0.519493980294E+03   -0.38539E+00   -0.47644E-01  8040   0.226E+01    0.672E+00
DAV:  32    -0.519678774483E+03   -0.18479E+00   -0.25958E-01  8136   0.157E+01    0.640E+00
DAV:  33    -0.519834881105E+03   -0.15611E+00   -0.10640E-01  8120   0.118E+01    0.589E+00
DAV:  34    -0.520085081675E+03   -0.25020E+00   -0.16574E-01  7896   0.280E+01    0.428E+00
DAV:  35    -0.520047558470E+03    0.37523E-01   -0.36080E-01  7920   0.193E+01    0.385E+00
DAV:  36    -0.520092173749E+03   -0.44615E-01   -0.23371E-01  8016   0.157E+01    0.403E+00
DAV:  37    -0.520094238985E+03   -0.20652E-02   -0.97660E-02  7944   0.887E+00    0.337E+00
DAV:  38    -0.520100416074E+03   -0.61771E-02   -0.45937E-02  8000   0.610E+00    0.352E+00
DAV:  39    -0.519975197687E+03    0.12522E+00   -0.10543E-01  7632   0.167E+01    0.322E+00
DAV:  40    -0.519886166229E+03    0.89031E-01   -0.17551E-01  8032   0.114E+01    0.382E+00
DAV:  41    -0.519959983865E+03   -0.73818E-01   -0.91193E-02  7960   0.124E+01    0.389E+00
DAV:  42    -0.519954350887E+03    0.56330E-02   -0.79154E-02  8168   0.479E+00    0.355E+00
DAV:  43    -0.519919993668E+03    0.34357E-01   -0.19621E-02  7880   0.564E+00    0.337E+00
DAV:  44    -0.519907143756E+03    0.12850E-01   -0.22236E-02  8056   0.358E+00    0.316E+00
DAV:  45    -0.519901708904E+03    0.54349E-02   -0.13989E-02  8080   0.218E+00    0.302E+00
DAV:  46    -0.519899284331E+03    0.24246E-02   -0.14921E-02  7600   0.217E+00    0.284E+00
DAV:  47    -0.519851362358E+03    0.47922E-01   -0.68395E-02  7976   0.916E+00    0.234E+00
DAV:  48    -0.519853292635E+03   -0.19303E-02   -0.50476E-02  8000   0.218E+00    0.224E+00
DAV:  49    -0.519847443965E+03    0.58487E-02   -0.12441E-02  7928   0.410E+00    0.202E+00
DAV:  50    -0.519808482026E+03    0.38962E-01   -0.28013E-02  7784   0.145E+01    0.143E+00
DAV:  51    -0.519789724401E+03    0.18758E-01   -0.84123E-02  8000   0.144E+01    0.675E-01
DAV:  52    -0.519791475161E+03   -0.17508E-02   -0.11223E-01  8112   0.123E+01    0.459E-01
DAV:  53    -0.519793528762E+03   -0.20536E-02   -0.80072E-02  8008   0.370E+00    0.356E-01
DAV:  54    -0.519792552005E+03    0.97676E-03   -0.25109E-02  8144   0.182E+00    0.313E-01
DAV:  55    -0.519790339187E+03    0.22128E-02   -0.16647E-02  7592   0.305E+00    0.345E-01
DAV:  56    -0.519788264397E+03    0.20748E-02   -0.18787E-02  7928   0.192E+00    0.329E-01
DAV:  57    -0.519787531100E+03    0.73330E-03   -0.13875E-02  7856   0.172E+00    0.286E-01
DAV:  58    -0.519786990646E+03    0.54045E-03   -0.99902E-03  7256   0.129E+00    0.249E-01
DAV:  59    -0.519786406468E+03    0.58418E-03   -0.48270E-03  5896   0.158E+00    0.188E-01
DAV:  60    -0.519786183853E+03    0.22261E-03   -0.23963E-03  6888   0.178E+00    0.122E-01
DAV:  61    -0.519786584203E+03   -0.40035E-03   -0.20452E-03  6768   0.196E+00    0.733E-02
DAV:  62    -0.519788353415E+03   -0.17692E-02   -0.31745E-03  7192   0.947E-01    0.490E-02
DAV:  63    -0.519788946273E+03   -0.59286E-03   -0.58215E-04  5904   0.900E-01    0.562E-02
DAV:  64    -0.519789781925E+03   -0.83565E-03   -0.15499E-04  3992   0.485E-01    0.546E-02
DAV:  65    -0.519790256070E+03   -0.47415E-03   -0.77249E-05  3520   0.277E-01    0.454E-02
DAV:  66    -0.519790702294E+03   -0.44622E-03   -0.61582E-05  3528   0.355E-01    0.306E-02
DAV:  67    -0.519791252317E+03   -0.55002E-03   -0.60762E-05  3472   0.514E-01    0.206E-02
DAV:  68    -0.519791692348E+03   -0.44003E-03   -0.22793E-04  3864   0.290E-01    0.218E-02
DAV:  69    -0.519791976431E+03   -0.28408E-03   -0.44039E-04  4408   0.170E-01    0.248E-02
DAV:  70    -0.519791996700E+03   -0.20269E-04   -0.65713E-05  3248   0.140E-01
   1 F= -.51979200E+03 E0= -.51979200E+03  d E =-.601090E-50  mag=    -0.0025

  FREE ENERGIE OF THE ION-ELECTRON SYSTEM (eV)
  ---------------------------------------------------
  free  energy   TOTEN  =      -519.79199670 eV

  energy  without entropy=     -519.79199670  energy(sigma->0) =     -519.79199670

 dipolmoment           0.000000      0.000000     -0.145134 electrons x Angstroem

 POSITION                                       TOTAL-FORCE (eV/Angst)
 -----------------------------------------------------------------------------------
      1.65668      6.13864      7.51621        -0.021221     -0.041658      0.111308
     -0.56151      3.11329      7.51621         0.033439      0.032687      0.111472
      2.32718      5.16836      8.61141         0.109046      0.165363     -0.016907
      0.56549      2.76564      8.61141        -0.124565     -0.153551     -0.016747
      3.61583      5.26342     10.62488         0.069479     -0.016373      0.061317
      0.86239      1.50806     10.62488         0.036672     -0.061408      0.061381
      1.61029      0.89928     11.90559         0.025403      0.007473     -0.209354
      4.42134      4.73323     11.90559         0.000502     -0.026570     -0.209466
      5.74797      2.88248     12.75322         0.064256      0.078578      0.139167
      3.77432      0.19067     12.75322        -0.055729     -0.084883      0.139377
     -0.23197      2.23953     13.92565        -0.043274      0.016400     -0.005208
      2.58910      6.08713     13.92565        -0.028967      0.036427     -0.005231
      0.95325      2.25908     15.99756         0.047432     -0.011714     -0.005354
      2.92690      4.95090     15.99756         0.026595     -0.039993     -0.000898
      1.83017      1.61612     17.16999        -0.042839     -0.025907     -0.066595
      3.80381      4.30794     17.16999         0.015689      0.055528     -0.073549
      1.09465      6.30480     18.01762         0.054497     -0.009114      0.231948
     -0.88900      3.59933     18.01762        -0.012115     -0.037912      0.219703
      1.90714      5.78623     19.31296        -0.104112     -0.034000     -0.139343
     -0.14759      2.98272     19.30875         0.000627      0.103996     -0.119022
      3.16210      5.85069     21.25558         0.112731     -0.076785      0.113230
      0.16505      1.77275     21.25994         0.113750     -0.062938      0.121424
      1.23877      1.41410     22.41653        -0.164710     -0.083323     -0.034041
      3.89862      4.95162     22.38223         0.075973      0.227824     -0.023283
      3.04103      2.88668     23.37642        -0.068769      0.060350      0.160174
      2.35064      4.22335     23.75757         0.059115      0.015980      0.059452
      2.05495      6.13872      8.45683         0.245961      0.179472     -0.548714
     -0.44181      2.73343      8.45683        -0.096560     -0.288437     -0.548336
      1.79205      1.32220     10.99509        -0.326014     -0.107556      0.273876
      4.07266      4.43269     10.99509         0.004680      0.342953      0.273894
     -0.67043      3.11371     13.64254        -0.027754     -0.117537      0.142290
      1.62352      6.24239     13.64254         0.104046      0.061549      0.142818
      3.89247      4.79564     16.28067        -0.177302     -0.164117     -0.134795
      1.39171      1.38490     16.28067         0.122757      0.244067     -0.160749
      3.50547      0.06592     18.92812         0.073145     -0.089233     -0.187205
      5.78609      3.17641     18.92812         0.153537     -0.035936     -0.111044
      1.16310      1.76518     21.46639        -0.326816      0.015686     -0.225306
      3.46104      4.89931     21.46639        -0.085192      0.301101     -0.007141
      2.18555      3.35433     23.37574         0.122045     -0.118920      1.109085
      5.52627      0.97559      8.54880        -0.003871      0.003501      0.432922
      5.37680      3.77414      9.73932         0.094796      0.010973     -0.060216
      2.81232      0.27650      9.73932         0.018108     -0.093318     -0.061148
      2.84153      2.94404     11.09654        -0.069363      0.050921      0.005387
      0.59441      4.59164     13.50700        -0.008866      0.005966      0.333483
      2.65655      0.70468     14.96161         0.053482      0.094667     -0.014373
      4.92159      3.79393     14.96161        -0.071639     -0.077308     -0.014712
     -1.93526      6.44639     16.41622        -0.001480      0.002797     -0.560607
      4.73661      1.55457     18.82668         0.123575     -0.095174      0.164137
      4.76582      4.22211     20.18389        -0.318511      0.173684     -0.151253
      2.20134      0.72447     20.18389        -0.288308      0.220601      0.097823
      2.05187      3.52302     21.37441        -0.424519      0.086889      0.457323
     -1.32730      6.00064      8.45419        -0.221576      0.162628     -0.440954
      3.06311      2.78158      8.53092         0.311305     -0.228395     -0.671299
      5.13034      1.26589     11.10569        -0.043611      0.032168     -0.511837
      0.67025      4.53602     11.03363         0.017599     -0.013174     -0.405789
      2.75800      3.00529     13.58308        -0.020194      0.015304      0.733480
     -1.64600      6.23431     13.65728        -0.005113      0.003707      0.224267
      0.30515      4.80372     16.26594         0.056149     -0.045249     -0.204462
      4.82014      1.49332     16.34013        -0.101617      0.074898     -0.757678
     -0.00162      0.04044     18.80043         0.144613     -0.233371      1.060797
      2.47419      3.25418     19.06801         0.043623     -0.135688     -1.586876
      4.48851      1.65181     21.57644        -0.154901      0.275136      0.261325
     -0.14981      5.11870     21.33958         0.904878     -0.549733      1.046635
 -----------------------------------------------------------------------------------
    total drift:                                0.047354     -0.034996     -0.089986
```

For H₂O alone:

```
  FREE ENERGIE OF THE ION-ELECTRON SYSTEM (eV)
  ---------------------------------------------------
  free  energy   TOTEN  =       -15.06444121 eV

  energy  without entropy=      -15.06444121  energy(sigma->0) =      -15.06444121
```

So E = −519.7920 − (−504.5996) − (−15.0644) = −0.128 eV, against PET-MAD's −0.505. The largest force on the molecule's atoms is 1.12 eV/Å.

With CO₂:

```
       N       E                     dE             d eps       ncg     rms          rms(c)
DAV:   1    -0.706472247934E+03   -0.70647E+03   -0.26597E+01  7648   0.463E+02    0.114E+02
DAV:   2    -0.226307194307E+04   -0.15566E+04   -0.46521E+03  7360   0.102E+03    0.178E+02
DAV:   3    -0.685490967499E+03    0.15776E+04   -0.15239E+03  6708   0.559E+02    0.113E+02
DAV:   4    -0.608754777028E+03    0.76736E+02   -0.23778E+02  7284   0.285E+02    0.627E+01
DAV:   5    -0.583812993940E+03    0.24942E+02   -0.66711E+01  7840   0.189E+02    0.508E+01
DAV:   6    -0.565299054680E+03    0.18514E+02   -0.31100E+01  7832   0.130E+02    0.406E+01
DAV:   7    -0.540231676643E+03    0.25067E+02   -0.26419E+01  7888   0.168E+02    0.276E+01
DAV:   8    -0.528374977266E+03    0.11857E+02   -0.15879E+01  8096   0.119E+02    0.167E+01
DAV:   9    -0.526589598818E+03    0.17854E+01   -0.60025E+00  8144   0.462E+01    0.126E+01
DAV:  10    -0.528402580143E+03   -0.18130E+01   -0.26022E+00  7216   0.464E+01    0.150E+01
DAV:  11    -0.528491674942E+03   -0.89095E-01   -0.78304E-01  8240   0.980E+00    0.154E+01
DAV:  12    -0.528332137490E+03    0.15954E+00   -0.80820E-02  7840   0.533E+00    0.147E+01
DAV:  13    -0.528713657126E+03   -0.38152E+00   -0.28834E-02  7096   0.873E+00    0.147E+01
DAV:  14    -0.528155039240E+03    0.55862E+00   -0.31590E-02  6392   0.113E+01    0.148E+01
DAV:  15    -0.530028690889E+03   -0.18737E+01   -0.47697E-01  6704   0.458E+01    0.142E+01
DAV:  16    -0.529966200996E+03    0.62490E-01   -0.30012E+00  7944   0.647E+01    0.159E+01
DAV:  17    -0.529772825797E+03    0.19338E+00   -0.18554E+00  7616   0.413E+01    0.110E+01
DAV:  18    -0.529974542511E+03   -0.20172E+00   -0.82957E-01  8120   0.277E+01    0.131E+01
DAV:  19    -0.530045229148E+03   -0.70687E-01   -0.50202E-01  8224   0.181E+01    0.113E+01
DAV:  20    -0.529326652944E+03    0.71858E+00   -0.45824E-01  8144   0.233E+01    0.990E+00
DAV:  21    -0.528624755488E+03    0.70190E+00   -0.40529E-01  8288   0.248E+01    0.749E+00
DAV:  22    -0.528904551832E+03   -0.27980E+00   -0.40102E-01  8160   0.134E+01    0.915E+00
DAV:  23    -0.528889931117E+03    0.14621E-01   -0.41820E-02  8088   0.276E+00    0.909E+00
DAV:  24    -0.528917460353E+03   -0.27529E-01   -0.70357E-03  8064   0.178E+00    0.875E+00
DAV:  25    -0.529201474897E+03   -0.28401E+00   -0.57595E-01  7976   0.163E+01    0.703E+00
DAV:  26    -0.529343649748E+03   -0.14217E+00   -0.21165E-01  8168   0.111E+01    0.702E+00
DAV:  27    -0.529383173562E+03   -0.39524E-01   -0.96633E-02  8248   0.389E+00    0.675E+00
DAV:  28    -0.529490871941E+03   -0.10770E+00   -0.17054E-02  8024   0.418E+00    0.644E+00
DAV:  29    -0.529681929432E+03   -0.19106E+00   -0.81334E-02  8120   0.101E+01    0.535E+00
DAV:  30    -0.529775966185E+03   -0.94037E-01   -0.87385E-02  8232   0.108E+01    0.455E+00
DAV:  31    -0.529842549955E+03   -0.66584E-01   -0.51037E-02  8280   0.124E+01    0.405E+00
DAV:  32    -0.530021501156E+03   -0.17895E+00   -0.11091E-01  7936   0.283E+01    0.292E+00
DAV:  33    -0.530229676912E+03   -0.20818E+00   -0.38770E-01  8232   0.208E+01    0.644E+00
DAV:  34    -0.530135525140E+03    0.94152E-01   -0.15448E-01  8128   0.840E+00    0.219E+00
DAV:  35    -0.530167631901E+03   -0.32107E-01   -0.38130E-02  8072   0.567E+00    0.183E+00
DAV:  36    -0.530209069701E+03   -0.41438E-01   -0.20256E-02  8216   0.926E+00    0.164E+00
DAV:  37    -0.530231016453E+03   -0.21947E-01   -0.62150E-02  8280   0.124E+01    0.162E+00
DAV:  38    -0.530246155080E+03   -0.15139E-01   -0.73959E-02  8272   0.485E+00    0.174E+00
DAV:  39    -0.530247481910E+03   -0.13268E-02   -0.27051E-02  7712   0.164E+00    0.174E+00
DAV:  40    -0.530242728111E+03    0.47538E-02   -0.12187E-02  7176   0.114E+00    0.165E+00
DAV:  41    -0.530248658901E+03   -0.59308E-02   -0.67523E-03  7496   0.178E+00    0.199E+00
DAV:  42    -0.530294338979E+03   -0.45680E-01   -0.89457E-03  7944   0.442E+00    0.660E+00
DAV:  43    -0.530257464676E+03    0.36874E-01   -0.20651E-02  7264   0.909E-01    0.624E+00
DAV:  44    -0.530262913501E+03   -0.54488E-02   -0.33377E-03  7464   0.605E-01    0.659E+00
DAV:  45    -0.530260958646E+03    0.19549E-02   -0.29331E-03  5800   0.324E-01    0.664E+00
DAV:  46    -0.530230014585E+03    0.30944E-01   -0.25709E-03  6616   0.151E+00    0.493E+00
DAV:  47    -0.530149276005E+03    0.80739E-01   -0.80416E-02  8032   0.836E+00    0.202E+00
DAV:  48    -0.530172225098E+03   -0.22949E-01   -0.25486E-02  8184   0.407E+00    0.182E+00
DAV:  49    -0.530166068028E+03    0.61571E-02   -0.88923E-03  8144   0.255E+00    0.180E+00
DAV:  50    -0.530148779348E+03    0.17289E-01   -0.66539E-03  7872   0.379E+00    0.170E+00
DAV:  51    -0.530124233816E+03    0.24546E-01   -0.10606E-02  8064   0.383E+00    0.161E+00
DAV:  52    -0.530111206529E+03    0.13027E-01   -0.17558E-02  7824   0.623E+00    0.166E+00
DAV:  53    -0.530091012834E+03    0.20194E-01   -0.10769E-02  8136   0.503E+00    0.147E+00
DAV:  54    -0.530062438589E+03    0.28574E-01   -0.11000E-02  7936   0.757E+00    0.120E+00
DAV:  55    -0.530029583352E+03    0.32855E-01   -0.15881E-02  8040   0.915E+00    0.105E+00
DAV:  56    -0.530024015615E+03    0.55677E-02   -0.40779E-02  8144   0.299E+00    0.106E+00
DAV:  57    -0.530022115792E+03    0.18998E-02   -0.10144E-02  7624   0.127E+00    0.103E+00
DAV:  58    -0.530021031937E+03    0.10839E-02   -0.12002E-03  6448   0.714E-01    0.102E+00
DAV:  59    -0.530018807047E+03    0.22249E-02   -0.21475E-04  4424   0.655E-01    0.100E+00
DAV:  60    -0.530007638045E+03    0.11169E-01   -0.11881E-03  6104   0.407E+00    0.891E-01
DAV:  61    -0.529997494095E+03    0.10144E-01   -0.63291E-03  7648   0.433E+00    0.787E-01
DAV:  62    -0.529997796728E+03   -0.30263E-03   -0.10695E-02  7432   0.890E-01    0.778E-01
DAV:  63    -0.529998376163E+03   -0.57944E-03   -0.10311E-03  6528   0.458E-01    0.780E-01
DAV:  64    -0.529995787177E+03    0.25890E-02   -0.36867E-04  4832   0.190E+00    0.746E-01
DAV:  65    -0.529995606206E+03    0.18097E-03   -0.13785E-03  5808   0.536E-01    0.723E-01
DAV:  66    -0.529994328238E+03    0.12780E-02   -0.11723E-04  3952   0.838E-01    0.689E-01
DAV:  67    -0.529992504432E+03    0.18238E-02   -0.19275E-03  6400   0.168E+00    0.603E-01
DAV:  68    -0.529991914136E+03    0.59030E-03   -0.12835E-03  5456   0.100E+00    0.567E-01
DAV:  69    -0.529991876187E+03    0.37949E-04   -0.79782E-04  4616   0.605E-01    0.544E-01
DAV:  70    -0.529991647025E+03    0.22916E-03   -0.80739E-05  3464   0.758E-01    0.520E-01
DAV:  71    -0.529991174236E+03    0.47279E-03   -0.25051E-04  4024   0.153E+00    0.470E-01
DAV:  72    -0.529991002132E+03    0.17210E-03   -0.29305E-03  6024   0.711E-01    0.439E-01
DAV:  73    -0.529990948519E+03    0.53613E-04   -0.90480E-04  6016   0.378E-01    0.422E-01
DAV:  74    -0.529990914661E+03    0.33858E-04   -0.24044E-04  4248   0.209E-01
   1 F= -.52999091E+03 E0= -.52999091E+03  d E =-.111628E-12  mag=    -0.0337

  FREE ENERGIE OF THE ION-ELECTRON SYSTEM (eV)
  ---------------------------------------------------
  free  energy   TOTEN  =      -529.99091466 eV

  energy  without entropy=     -529.99091466  energy(sigma->0) =     -529.99091466

 dipolmoment           0.000000      0.000000      0.000654 electrons x Angstroem

 POSITION                                       TOTAL-FORCE (eV/Angst)
 -----------------------------------------------------------------------------------
      1.65668      6.13864      7.51621        -0.021203     -0.041889      0.102665
     -0.56151      3.11329      7.51621         0.032912      0.032948      0.099032
      2.32718      5.16836      8.61141         0.113338      0.157445     -0.022822
      0.56549      2.76564      8.61141        -0.113910     -0.155849     -0.022444
      3.61583      5.26342     10.62488         0.058432      0.006081      0.042946
      0.86239      1.50806     10.62488         0.012227     -0.058362      0.043310
      1.61029      0.89928     11.90559         0.022065     -0.003135     -0.198875
      4.42134      4.73323     11.90559         0.009479     -0.020612     -0.198386
      5.74797      2.88248     12.75322         0.060084      0.073954      0.119572
      3.77432      0.19067     12.75322        -0.053226     -0.079557      0.119288
     -0.23197      2.23953     13.92565        -0.038978      0.008753     -0.012680
      2.58910      6.08713     13.92565        -0.020423      0.034019     -0.012008
      0.95325      2.25908     15.99756         0.043785     -0.015741     -0.003627
      2.92690      4.95090     15.99756         0.030121     -0.035251      0.003329
      1.83017      1.61612     17.16999        -0.045660     -0.037905     -0.104613
      3.80381      4.30794     17.16999         0.053641      0.089755     -0.156034
      1.09465      6.30480     18.01762         0.041790     -0.037924      0.242487
     -0.88900      3.59933     18.01762        -0.021826     -0.026232      0.219495
      1.89126      5.77643     19.31518        -0.062554      0.038434     -0.142167
     -0.14188      3.00175     19.30955        -0.052598      0.052449     -0.136321
      3.15542      5.85171     21.27804         0.004471     -0.077494      0.149719
      0.15957      1.76038     21.30222         0.019396      0.029798      0.192781
      1.30142      1.41902     22.41288        -0.206063     -0.127722     -0.002288
      3.82853      4.90092     22.41583         0.052701      0.199942     -0.034356
      5.57980      3.07361     24.28531         0.033774     -0.073008     -0.077143
      2.05495      6.13872      8.45683         0.247128      0.182611     -0.532553
     -0.44181      2.73343      8.45683        -0.101617     -0.291793     -0.532335
      1.79205      1.32220     10.99509        -0.301368     -0.101120      0.281911
      4.07266      4.43269     10.99509         0.005815      0.317019      0.282316
     -0.67043      3.11371     13.64254        -0.039774     -0.109018      0.173292
      1.62352      6.24239     13.64254         0.090965      0.070042      0.174984
      3.89247      4.79564     16.28067        -0.087512      0.001023     -0.060498
      1.39171      1.38490     16.28067        -0.005089      0.148658     -0.024161
      3.50547      0.06592     18.92812         0.152204     -0.362568     -0.289508
      5.78609      3.17641     18.92812         0.476554     -0.134371     -0.106476
      1.16310      1.76518     21.46639         0.110969      0.127528      0.199163
      3.46104      4.89931     21.46639        -0.175293     -0.171432      0.370604
      4.68375      3.81012     24.33720        -0.092851      0.079720     -0.003161
     -0.38743      2.32998     24.25348         0.064370     -0.013346      0.032301
      5.52627      0.97559      8.54880        -0.002104     -0.000972      0.434619
      5.37680      3.77414      9.73932         0.092432      0.007414     -0.076768
      2.81232      0.27650      9.73932         0.019885     -0.093095     -0.078109
      2.84153      2.94404     11.09654        -0.065222      0.046349     -0.024901
      0.59441      4.59164     13.50700        -0.007974      0.004391      0.324881
      2.65655      0.70468     14.96161         0.035810      0.063904     -0.025650
      4.92159      3.79393     14.96161        -0.050871     -0.045588     -0.023582
     -1.93526      6.44639     16.41622         0.070698     -0.049745     -0.113096
      4.73661      1.55457     18.82668         0.056926     -0.031625     -0.002389
      4.76582      4.22211     20.18389        -0.036064      0.037938      0.242592
      2.20134      0.72447     20.18389        -0.017117     -0.007704      0.350274
      2.05187      3.52302     21.37441         0.519923     -0.392883     -0.304445
     -1.32730      6.00064      8.45419        -0.225131      0.164912     -0.422819
      3.06311      2.78158      8.53092         0.312677     -0.229602     -0.651358
      5.13034      1.26589     11.10569        -0.038957      0.028227     -0.496229
      0.67025      4.53602     11.03363         0.018831     -0.013988     -0.384476
      2.75800      3.00529     13.58308        -0.012493      0.008157      0.773694
     -1.64600      6.23431     13.65728        -0.019748      0.017040      0.269203
      0.30515      4.80372     16.26594         0.036185     -0.035287     -0.265803
      4.82014      1.49332     16.34013         0.059356     -0.042775     -0.637653
     -1.84085      6.42389     18.96631        -0.745049      0.283871     -0.201781
      2.48627      3.31672     18.86405        -0.114729     -0.242302      0.065737
      4.29291      1.72133     21.36028         0.473113      0.124147      0.949300
      0.08671      4.84112     21.60498        -0.656654      0.723368      0.122021
 -----------------------------------------------------------------------------------
    total drift:                                0.004109      0.020873      0.314255
```

For CO₂ alone:

```
  FREE ENERGIE OF THE ION-ELECTRON SYSTEM (eV)
  ---------------------------------------------------
  free  energy   TOTEN  =       -25.19075556 eV

  energy  without entropy=      -25.19075556  energy(sigma->0) =      -25.19075556
```

So E = −529.9909 − (−504.5996) − (−25.1908) = −0.201 eV, against PET-MAD's −0.439. The largest force on the molecule's atoms is 0.12 eV/Å.

### Result

| Molecule | PET-MAD (eV) | DFT at that geometry, where checked (eV) | Closest contacts (Å) |
| --- | --- | --- | --- |
| CO | −1.36 | 0.06 | C–Ni 1.73, O–Ni 2.87 |
| NH₃ | −1.13 |  | N–Ni 1.91, H–H 2.37 |
| H₂O | −0.50 | −0.13 | O–Ni 2.01, H–H 2.20 |
| CO₂ | −0.44 | −0.20 | O–H 2.37, C–H 3.15 |
| H₂O, split | 0.67 |  | H–Br 1.54, O–Ni 1.80 |

DFT differs from PET-MAD by +1.42, +0.38 and +0.24 eV. The largest in size, 1.42 eV, is taken as PET-MAD's error bar for the molecules that were checked.

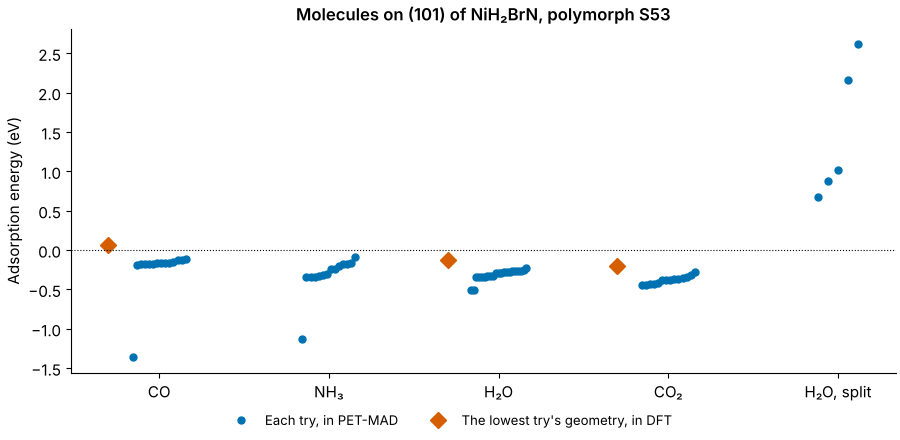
The adsorption energy at the end of each try that counts. Below zero the molecule is bound.

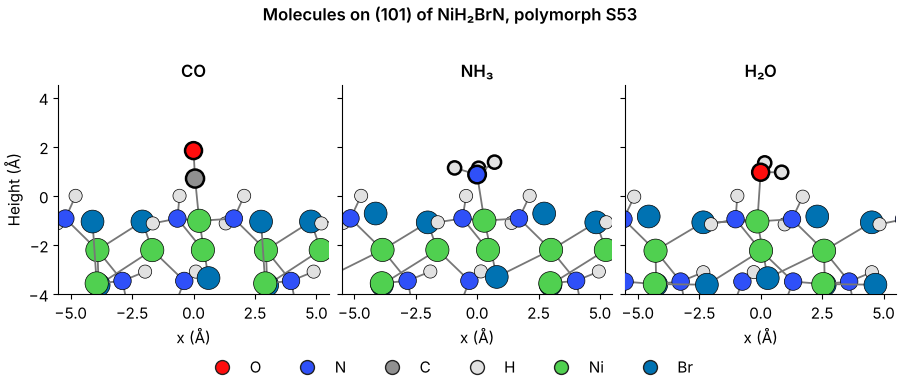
The geometries of the most strongly bound molecules in PET-MAD, seen along y, with a slice of the slab 7.2 Å deep. The molecule's atoms have heavy outlines and are drawn in front, and heights are from the face's outermost atom, which can lie outside the slice.

### Limits

These are static energies at 0 K for one molecule in each cell, with no zero-point energy or entropy. No barrier to splitting was calculated, and a search from random starts can miss the lowest site. Molecules with a spin, such as O₂, were left out, as PET-MAD has none. CO₂ was only started straight, and its lowest try stayed nearly so. Bent and bonded to the face, it might bind far more strongly. Under H₂O, split, an atom of the face moves 1.1 Å.

In DFT the net moment is 0.0 μB in size for the clean slab, but 2.0 with CO. So that energy includes a change of spin state, which may be an accident of the run rather than the molecule's doing, and the ± may include it too.
